# Simulated properties of KH2Pb2AuO4, polymorph F3 (part 2 of 2)

The nominal charges in KH2Pb2AuO4 are K +1, H +1, Pb +2, Au +1 and O -2. A structure search gave the polymorphs and their orderings their names. “The learned potential” is the interatomic potential of that search. PET-MAD and PET-OMat are open learned potentials, and are named wherever they're used. Our DFT code, like VASP, is a plane-wave DFT code. These logs supplement a report on the compound, whose other calculations supply the inputs that aren't derived here.

F3-1, one ordering of polymorph F3, as relaxed in r²SCAN+rVV10 with no U, in fractional coordinates:
P21; a 8.781, b 4.786, c 15.228, α 90.0, β 92.2, γ 90.0
K 2a 0.605 0.045 0.640
K 2a 0.080 0.042 0.091
H 2a 0.813 0.168 0.765
H 2a 0.505 0.147 0.481
H 2a 0.231 0.158 0.249
H 2a 0.990 0.031 0.865
Pb 2a 0.734 0.010 0.370
Pb 2a 0.136 0.027 0.461
Pb 2a 0.282 0.038 0.844
Pb 2a 0.645 0.036 0.977
Au 2a 0.035 0.004 0.683
Au 2a 0.477 0.026 0.185
O 2a 0.110 0.513 0.509
O 2a 0.216 0.015 0.604
O 2a 0.532 0.965 0.457
O 2a 0.717 0.476 0.751
O 2a 0.606 0.552 0.019
O 2a 0.677 0.053 0.123
O 2a 0.062 0.044 0.915
O 2a 0.138 0.482 0.233
K has 4 or 5 O at 2.67–3.05 Å; H has 1 O at 0.98–0.99 Å; Pb has 4 O at 2.21–2.58 Å; Au has 2 O at 2.01–2.04 Å.
By those neighbours, the K polyhedra share corners and edges with one another and form sheets; no two H share an anion; the Pb polyhedra share corners and edges with one another and form chains; no two Au share an anion. All the bonds between cations and anions together form a three-dimensional network.

A calculation below may use another cell or other axes, or relax the structure again.

## NMR shieldings of KH2Pb2AuO4, polymorph F3

A magnetic field drives currents in the electrons, whose own field at a nucleus is −σB. The shielding tensor σ has principal values σ₁₁ ≤ σ₂₂ ≤ σ₃₃. Their mean is the isotropic shielding, which places a line under fast spinning. The span σ₃₃ − σ₁₁ and the skew, 3(mean − σ₂₂)/span, give the shape of a powder's line at rest. A spectrum shows shifts and not shieldings, δ = σ(reference) − σ, so each reference here is calculated too.

VASP finds the currents by linear response with gauge-including projectors (GIPAW), at a cutoff of 600 eV and with scalar relativity. It has that response neither for hybrids nor with the kinetic-energy density, so the functional is r²SCAN-L, the form of r²SCAN that takes the density's Laplacian in its place, on the structures as r²SCAN+rVV10 relaxed them. Its gaps are too narrow, which tends to stretch the differences between sites. The k-meshes are moved off Γ, which makes them converge faster, and each crystal is run on two. Their difference is the error bar, which leaves out the functional's error, vibrations and spin–orbit coupling. That last omission matters at and beside Au, Pb.

VASP lists each atom's tensor without and with the field of the sample's own magnetisation. The first is used here, and that field is added for a sphere from the valence electrons' susceptibility, since spherical cores add nothing to another nucleus's isotropic shielding. VASP has two approximations to that susceptibility, and this is the one called vGv, whereas its own second column takes pGv. The tensors are then averaged over the crystal's symmetry, of which VASP may use only a part.

Ordering of polymorph F3: F3-1, P21, 40 atoms, standing for orderings with 100% of the polymorph's weight at 300 K. Taken as metals: Au.

For reference, K2H6PbO6, PbO, KPbO2 and Au are relaxed in the same way and put through the same calculation. They made up the lowest mixture of competing phases at 0 K in the learned potential of the structure search. DFT may favour another mixture, so a sample that split could hold other phases, with other spectra.

### KH2Pb2AuO4, polymorph F3, ordering F3-1

Within 0.02 Å its space group is P21, and its cell of 40 atoms has these vectors in Å, which fix x, y and z: a₁ = (0.0000, -4.7865, 0.0000); a₂ = (-8.7813, 0.0000, 0.0000); a₃ = (0.5721, 0.0000, -15.2177). Each atom's number in VASP's tables for this cell (a supercell has its own), its site and its fractional coordinates are:

```
  1 H1    0.33210 0.18686 0.23459
  2 H2    0.35261 0.49468 0.51863
  3 H1    0.83210 0.81314 0.76541
  4 H2    0.85261 0.50532 0.48137
  5 H3    0.34166 0.76910 0.75144
  6 H4    0.46909 0.01050 0.13496
  7 H3    0.84166 0.23090 0.24856
  8 H4    0.96909 0.98950 0.86505
  9 O1    0.98651 0.88988 0.49147
 10 O2    0.48499 0.78351 0.39630
 11 O1    0.48651 0.11012 0.50853
 12 O2    0.98499 0.21649 0.60370
 13 O3    0.53542 0.46794 0.54285
 14 O4    0.02384 0.28257 0.24942
 15 O3    0.03542 0.53206 0.45715
 16 O4    0.52384 0.71743 0.75058
 17 O5    0.94764 0.39447 0.98138
 18 O6    0.44722 0.32281 0.87688
 19 O5    0.44764 0.60553 0.01862
 20 O6    0.94721 0.67719 0.12312
 21 O7    0.45589 0.93792 0.08466
 22 O8    0.01847 0.86188 0.76726
 23 O7    0.95589 0.06208 0.91534
 24 O8    0.51847 0.13812 0.23274
 25 K1    0.45545 0.39473 0.35973
 26 K1    0.95545 0.60527 0.64027
 27 K2    0.45759 0.91999 0.90947
 28 K2    0.95759 0.08001 0.09053
 29 Au1   0.49633 0.96513 0.31693
 30 Au1   0.99633 0.03487 0.68307
 31 Au2   0.47444 0.52315 0.81482
 32 Au2   0.97444 0.47685 0.18518
 33 Pb1   0.49001 0.26558 0.63006
 34 Pb2   0.47288 0.86373 0.53949
 35 Pb1   0.99001 0.73442 0.36994
 36 Pb2   0.97288 0.13627 0.46051
 37 Pb3   0.46187 0.71805 0.15602
 38 Pb4   0.46391 0.35503 0.02348
 39 Pb3   0.96187 0.28195 0.84398
 40 Pb4   0.96391 0.64497 0.97652
```

| Site | Atoms in the cell | Neighbours (within 1.2 times either atom's nearest, as they are or scaled by covalent radii, with no atom but hydrogen between; a cation among anions lists only those) |
| --- | --- | --- |
| H1 | 2 | 1 O at 0.99 Å |
| H2 | 2 | 1 O at 0.98 Å |
| H3 | 2 | 1 O at 0.98 Å |
| H4 | 2 | 1 O at 0.98 Å |
| O1 | 2 | 4 Pb at 2.23–2.58 Å |
| O2 | 2 | 1 Au at 2.04 Å; 3 Pb at 2.27–2.49 Å |
| O3 | 2 | 1 H at 0.98 Å; 1 Pb at 2.27 Å; 2 K at 2.75–2.86 Å |
| O4 | 2 | 1 H at 0.98 Å; 1 Au at 2.01 Å; 2 K at 2.82–2.97 Å |
| O5 | 2 | 4 Pb at 2.21–2.58 Å; 1 K at 3.28 Å |
| O6 | 2 | 1 Au at 2.03 Å; 3 Pb at 2.24–2.54 Å |
| O7 | 2 | 1 H at 0.98 Å; 1 Pb at 2.25 Å; 3 K at 2.67–2.71 Å |
| O8 | 2 | 1 H at 0.99 Å; 1 Au at 2.03 Å; 2 K at 2.93–3.05 Å |
| K1 | 2 | 4 O at 2.75–2.93 Å |
| K2 | 2 | 6 O at 2.67–3.28 Å |
| Au1 | 2 | 2 O at 2.03–2.04 Å |
| Au2 | 2 | 2 O at 2.01–2.03 Å |
| Pb1 | 2 | 4 O at 2.26–2.49 Å |
| Pb2 | 2 | 4 O at 2.23–2.58 Å |
| Pb3 | 2 | 4 O at 2.25–2.54 Å |
| Pb4 | 2 | 4 O at 2.21–2.58 Å |

The main mesh makes the crystal repeat after at least 17.6 Å, with 16 k-points. On it r²SCAN-L's least direct gap is 2.63 eV. VASP's susceptibility, in 10⁻⁶ cm³ per mole of cells, and its tensors, in ppm, are:

```
Approximate magnetic susceptibility, vGv (10^-6 cm^3/mole)
     1       -350.725964          0.000000         -0.826158
     2          0.000000       -354.829758          0.000000
     3         -0.682222          0.000000       -360.223741

CSA tensor (J. Mason, Solid State Nucl. Magn. Reson. 2, 285 (1993))
  for chemical shielding  (including the isotropic core contribution)
  BDIR labels direction of applied magnetic field (i.e. B0)
  For BDIR==1, B0 along x-axis, etc.
  Induced field listed along cartesian directions for each BDIR
 ------------------------------------------------------------------------------------------
                 EXCLUDING G=0 CONTRIBUTION              INCLUDING G=0 CONTRIBUTION
 ------------------------------------------------------------------------------------------
  ion  BDIR            X           Y           Z                X           Y           Z
          (   iso_shield        span        skew ) (   iso_shield        span        skew )
 ------------------------------------------------------------------------------------------
    1     1      13.4161    -14.8386     -2.4999          24.8434    -14.8386     -2.4156
          2     -14.7493     27.0742     -0.4589         -14.7493     38.2894     -0.4589
          3      -2.6030      0.2771      3.1806          -2.5374      0.2771     14.7005
          (      14.5570     35.2839      0.7467 ) (      25.9444     35.0359      0.7539 )
    2     1       9.8280     -6.1375     -2.9992          21.2553     -6.1375     -2.9148
          2      -6.2982     22.4811      9.0983          -6.2982     33.6963      9.0983
          3      -2.8425      8.2941     12.8656          -2.7770      8.2941     24.3855
          (      15.0582     22.9400      0.8919 ) (      26.4457     22.8862      0.8737 )
    3     1      13.4161     14.8386     -2.4999          24.8434     14.8386     -2.4156
          2      14.7493     27.0742      0.4589          14.7493     38.2894      0.4589
          3      -2.6030     -0.2771      3.1806          -2.5374     -0.2771     14.7005
          (      14.5570     35.2839      0.7467 ) (      25.9444     35.0359      0.7539 )
    4     1       9.8280      6.1375     -2.9992          21.2553      6.1375     -2.9148
          2       6.2982     22.4811     -9.0983           6.2982     33.6963     -9.0983
          3      -2.8425     -8.2941     12.8656          -2.7770     -8.2941     24.3855
          (      15.0582     22.9400      0.8919 ) (      26.4457     22.8862      0.8737 )
    5     1      15.2834    -14.1550     -3.1613          26.7107    -14.1550     -3.0769
          2     -13.9897     27.9451      0.3294         -13.9897     39.1604      0.3294
          3      -3.2419      0.3391      3.4771          -3.1764      0.3391     14.9970
          (      15.5686     35.2715      0.6741 ) (      26.9560     35.0039      0.6829 )
    6     1      17.9989      0.9978      8.0032          29.4261      0.9978      8.0875
          2       1.2914      6.4616      1.4217           1.2914     17.6768      1.4217
          3      10.9743      1.3896     21.9331          11.0399      1.3896     33.4530
          (      15.4645     23.4765      0.6631 ) (      26.8520     23.8137      0.6533 )
    7     1      15.2834     14.1550     -3.1613          26.7107     14.1550     -3.0769
          2      13.9897     27.9451     -0.3294          13.9897     39.1604     -0.3294
          3      -3.2419     -0.3391      3.4771          -3.1764     -0.3391     14.9970
          (      15.5686     35.2715      0.6741 ) (      26.9560     35.0039      0.6829 )
    8     1      17.9989     -0.9978      8.0032          29.4261     -0.9978      8.0875
          2      -1.2914      6.4616     -1.4217          -1.2914     17.6768     -1.4217
          3      10.9743     -1.3896     21.9331          11.0399     -1.3896     33.4530
          (      15.4645     23.4765      0.6631 ) (      26.8520     23.8137      0.6533 )
    9     1     -80.3680      8.5616     24.4911         -68.9408      8.5616     24.5754
          2      -2.7026   -102.0979      3.2237          -2.7026    -90.8827      3.2237
          3      53.2994     -0.2136     30.6988          53.3650     -0.2136     42.2188
          (     -50.5890    145.6825      0.8546 ) (     -39.2016    146.0125      0.8527 )
   10     1      15.0594     -6.7205      9.8082          26.4866     -6.7205      9.8926
          2      -2.1700     69.9378     -0.4773          -2.1700     81.1531     -0.4773
          3      -2.3936      2.5545     12.3088          -2.3280      2.5545     23.8288
          (      32.4353     60.7691      0.7390 ) (      43.8228     60.5704      0.7344 )
   11     1     -80.3680     -8.5616     24.4911         -68.9408     -8.5616     24.5754
          2       2.7026   -102.0979     -3.2237           2.7026    -90.8827     -3.2237
          3      53.2994      0.2136     30.6988          53.3650      0.2136     42.2188
          (     -50.5890    145.6825      0.8546 ) (     -39.2016    146.0125      0.8527 )
   12     1      15.0594      6.7205      9.8082          26.4866      6.7205      9.8926
          2       2.1700     69.9378      0.4773           2.1700     81.1531      0.4773
          3      -2.3936     -2.5545     12.3088          -2.3280     -2.5545     23.8288
          (      32.4353     60.7691      0.7390 ) (      43.8228     60.5704      0.7344 )
   13     1     146.3340     19.9760    -56.3249         157.7613     19.9760    -56.2406
          2      21.4719     99.2283    -23.0499          21.4719    110.4435    -23.0499
          3     -65.3281    -17.8437    143.2466         -65.2626    -17.8437    154.7665
          (     129.6030    129.1399      0.8785 ) (     140.9904    128.9763      0.8833 )
   14     1     253.0695     -1.9374      9.9376         264.4967     -1.9374     10.0220
          2       4.3332    305.6842      3.8635           4.3332    316.8994      3.8635
          3       3.6454      7.8785    256.0102           3.7110      7.8785    267.5301
          (     271.5879     58.9870      0.5454 ) (     282.9754     58.8165      0.5386 )
   15     1     146.3340    -19.9760    -56.3249         157.7613    -19.9760    -56.2406
          2     -21.4719     99.2283     23.0499         -21.4719    110.4435     23.0499
          3     -65.3281     17.8437    143.2466         -65.2626     17.8437    154.7665
          (     129.6030    129.1399      0.8785 ) (     140.9904    128.9763      0.8833 )
   16     1     253.0695      1.9374      9.9376         264.4967      1.9374     10.0220
          2      -4.3332    305.6842     -3.8635          -4.3332    316.8994     -3.8635
          3       3.6454     -7.8785    256.0102           3.7110     -7.8785    267.5301
          (     271.5879     58.9870      0.5454 ) (     282.9754     58.8165      0.5386 )
   17     1     -62.2797      2.1006     -2.9322         -50.8524      2.1006     -2.8478
          2       4.4782    -61.0025     -4.6053           4.4782    -49.7873     -4.6053
          3      21.7920     -2.6061     44.5912          21.8576     -2.6061     56.1111
          (     -26.2303    111.3512      0.8661 ) (     -14.8429    111.5443      0.8672 )
   18     1      23.9925     -4.2571     -0.1759          35.4198     -4.2571     -0.0915
          2      -7.1613     88.0507      9.2673          -7.1613     99.2659      9.2673
          3       6.4680      7.8271     29.9218           6.5336      7.8271     41.4418
          (      47.3217     68.2349      0.7259 ) (      58.7092     68.0731      0.7201 )
   19     1     -62.2797     -2.1006     -2.9322         -50.8524     -2.1006     -2.8478
          2      -4.4782    -61.0025      4.6053          -4.4782    -49.7873      4.6053
          3      21.7920      2.6061     44.5912          21.8576      2.6061     56.1111
          (     -26.2303    111.3512      0.8661 ) (     -14.8429    111.5443      0.8672 )
   20     1      23.9925      4.2571     -0.1759          35.4198      4.2571     -0.0915
          2       7.1613     88.0507     -9.2673           7.1613     99.2659     -9.2673
          3       6.4680     -7.8271     29.9218           6.5336     -7.8271     41.4418
          (      47.3217     68.2349      0.7259 ) (      58.7092     68.0731      0.7201 )
   21     1     122.4886     -6.7054    -84.1929         133.9159     -6.7054    -84.1086
          2      -6.5660    156.9537     -5.3392          -6.5660    168.1689     -5.3392
          3     -76.8991     -5.4558     73.2030         -76.8335     -5.4558     84.7229
          (     117.5484    169.1215     -0.7043 ) (     128.9359    168.9508     -0.7020 )
   22     1     248.5425     -2.5660     25.2302         259.9698     -2.5660     25.3146
          2       0.9705    272.7231      1.2135           0.9705    283.9384      1.2135
          3      21.4975      4.2630    247.7342          21.5631      4.2630    259.2542
          (     256.3333     49.0482     -0.8770 ) (     267.7208     48.9666     -0.8821 )
   23     1     122.4886      6.7054    -84.1929         133.9159      6.7054    -84.1086
          2       6.5660    156.9537      5.3392           6.5660    168.1689      5.3392
          3     -76.8991      5.4558     73.2030         -76.8335      5.4558     84.7229
          (     117.5484    169.1215     -0.7043 ) (     128.9359    168.9508     -0.7020 )
   24     1     248.5425      2.5660     25.2302         259.9698      2.5660     25.3146
          2      -0.9705    272.7231     -1.2135          -0.9705    283.9384     -1.2135
          3      21.4975     -4.2630    247.7342          21.5631     -4.2630    259.2542
          (     256.3333     49.0482     -0.8770 ) (     267.7208     48.9666     -0.8821 )
   25     1    1198.5211     -4.7553     15.6854        1209.9483     -4.7553     15.7698
          2      -5.2093   1196.8256     -2.4453          -5.2093   1208.0408     -2.4453
          3      19.7724     -6.6412   1224.0014          19.8379     -6.6412   1235.5213
          (    1206.4493     45.5023      0.6546 ) (    1217.8368     45.6843      0.6617 )
   26     1    1198.5211      4.7553     15.6854        1209.9483      4.7553     15.7698
          2       5.2093   1196.8256      2.4453           5.2093   1208.0408      2.4453
          3      19.7724      6.6412   1224.0014          19.8379      6.6412   1235.5213
          (    1206.4493     45.5023      0.6546 ) (    1217.8368     45.6843      0.6617 )
   27     1    1163.8500      2.3677     10.2393        1175.2773      2.3677     10.3236
          2       2.3863   1193.7529     -0.0649           2.3863   1204.9682     -0.0649
          3      14.6638      0.3704   1169.4916          14.7293      0.3704   1181.0115
          (    1175.6982     40.1808     -0.2661 ) (    1187.0857     40.0106     -0.2796 )
   28     1    1163.8500     -2.3677     10.2393        1175.2773     -2.3677     10.3236
          2      -2.3863   1193.7529      0.0649          -2.3863   1204.9682      0.0649
          3      14.6638     -0.3704   1169.4916          14.7293     -0.3704   1181.0115
          (    1175.6982     40.1808     -0.2661 ) (    1187.0857     40.0106     -0.2796 )
   29     1    7704.9740    126.6265  -2181.8347        7716.4013    126.6265  -2181.7503
          2     109.9745   4861.7714    -17.1382         109.9745   4872.9866    -17.1382
          3   -2189.4872    -24.6848   6537.5362       -2189.4217    -24.6848   6549.0561
          (    6368.0939   4582.3595      0.9516 ) (    6379.4813   4582.3624      0.9516 )
   30     1    7704.9740   -126.6265  -2181.8347        7716.4013   -126.6265  -2181.7503
          2    -109.9745   4861.7714     17.1382        -109.9745   4872.9866     17.1382
          3   -2189.4872     24.6848   6537.5362       -2189.4217     24.6848   6549.0561
          (    6368.0939   4582.3595      0.9516 ) (    6379.4813   4582.3624      0.9516 )
   31     1    8402.9851    352.0005  -1922.3450        8414.4123    352.0005  -1922.2606
          2     320.0213   4801.8240   -122.6438         320.0213   4813.0393   -122.6438
          3   -1941.4370   -144.0469   5825.9330       -1941.3714   -144.0469   5837.4529
          (    6343.5807   4722.9057      0.9646 ) (    6354.9682   4722.9388      0.9646 )
   32     1    8402.9851   -352.0005  -1922.3450        8414.4123   -352.0005  -1922.2606
          2    -320.0213   4801.8240    122.6438        -320.0213   4813.0393    122.6438
          3   -1941.4370    144.0469   5825.9330       -1941.3714    144.0469   5837.4529
          (    6343.5807   4722.9057      0.9646 ) (    6354.9682   4722.9388      0.9646 )
   33     1    7351.1655     41.3717    238.5141        7362.5927     41.3717    238.5985
          2     -45.8899   6971.2832    -17.7666         -45.8899   6982.4985    -17.7666
          3     137.8737    -59.8055   7965.6624         137.9393    -59.8055   7977.1824
          (    7429.3704   1050.3918      0.3743 ) (    7440.7579   1050.7279      0.3741 )
   34     1    7375.7036    -45.0804   -501.7242        7387.1309    -45.0804   -501.6398
          2     -24.2319   6720.5605     44.2713         -24.2319   6731.7758     44.2713
          3    -363.3176     58.8845   7393.2817        -363.2520     58.8845   7404.8016
          (    7163.1820   1103.8752      0.5728 ) (    7174.5694   1104.0574      0.5722 )
   35     1    7351.1655    -41.3717    238.5141        7362.5927    -41.3717    238.5985
          2      45.8899   6971.2832     17.7666          45.8899   6982.4985     17.7666
          3     137.8737     59.8055   7965.6624         137.9393     59.8055   7977.1824
          (    7429.3704   1050.3918      0.3743 ) (    7440.7579   1050.7279      0.3741 )
   36     1    7375.7036     45.0804   -501.7242        7387.1309     45.0804   -501.6398
          2      24.2319   6720.5605    -44.2713          24.2319   6731.7758    -44.2713
          3    -363.3176    -58.8845   7393.2817        -363.2520    -58.8845   7404.8016
          (    7163.1820   1103.8752      0.5728 ) (    7174.5694   1104.0574      0.5722 )
   37     1    7386.0781     30.8565     -0.3608        7397.5053     30.8565     -0.2765
          2       5.0217   7151.3633    -46.5341           5.0217   7162.5785    -46.5341
          3     -70.0556    -45.6838   7866.8785         -69.9900    -45.6838   7878.3984
          (    7468.1066    725.1753      0.3463 ) (    7479.4941    725.4656      0.3459 )
   38     1    7472.0031     40.3287   -505.7297        7483.4304     40.3287   -505.6454
          2      20.5816   6553.2106    -24.7241          20.5816   6564.4259    -24.7241
          3    -367.1418    -20.0394   7108.2565        -367.0763    -20.0394   7119.7764
          (    7044.4901   1212.0999      0.5622 ) (    7055.8775   1212.2709      0.5617 )
   39     1    7386.0781    -30.8565     -0.3608        7397.5053    -30.8565     -0.2765
          2      -5.0217   7151.3633     46.5341          -5.0217   7162.5785     46.5341
          3     -70.0556     45.6838   7866.8785         -69.9900     45.6838   7878.3984
          (    7468.1066    725.1753      0.3463 ) (    7479.4941    725.4656      0.3459 )
   40     1    7472.0031    -40.3287   -505.7297        7483.4304    -40.3287   -505.6454
          2     -20.5816   6553.2106     24.7241         -20.5816   6564.4259     24.7241
          3    -367.1418     20.0394   7108.2565        -367.0763     20.0394   7119.7764
          (    7044.4901   1212.0999      0.5622 ) (    7055.8775   1212.2709      0.5617 )
```

The susceptibility's mean is -355.3. For a cell of 639.6 Å³ that is -0.922×10⁻⁶ by volume, so the sample's own field adds −(8π/3) × (-0.922) = 7.73 ppm. Atom 1's tensor without that term has the diagonal 13.42, 27.07, 3.18, whose mean is 14.56. With the term, and averaged over like atoms, H1 has 22.28 ppm. Like atoms differ by at most 0.00 ppm before they are averaged.

| Site | σ₁₁ | σ₂₂ | σ₃₃ | Isotropic |
| --- | --- | --- | --- | --- |
| H1 | 9.1 | 13.5 | 44.3 | 22.3 |
| H2 | 14.7 | 16.0 | 37.7 | 22.8 |
| H3 | 9.7 | 15.3 | 44.9 | 23.3 |
| H4 | 14.0 | 18.0 | 37.6 | 23.2 |
| O1 | -95.0 | -84.4 | 50.8 | -42.9 |
| O2 | 17.3 | 25.2 | 78.0 | 40.2 |
| O3 | 91.7 | 99.5 | 220.8 | 137.3 |
| O4 | 255.2 | 268.6 | 314.2 | 279.3 |
| O5 | -58.2 | -50.7 | 53.4 | -18.5 |
| O6 | 29.1 | 38.6 | 97.4 | 55.0 |
| O7 | 20.9 | 165.0 | 189.9 | 125.3 |
| O8 | 232.4 | 278.4 | 281.4 | 264.1 |
| K1 | 1196.3 | 1204.2 | 1242.0 | 1214.2 |
| K2 | 1161.5 | 1187.0 | 1201.7 | 1183.4 |
| Au1 | 4811.4 | 4922.3 | 9393.7 | 6375.8 |
| Au2 | 4749.1 | 4832.8 | 9472.0 | 6351.3 |
| Pb1 | 6977.4 | 7306.0 | 8027.9 | 7437.1 |
| Pb2 | 6724.3 | 6960.2 | 7828.2 | 7170.9 |
| Pb3 | 7155.1 | 7392.0 | 7880.4 | 7475.8 |
| Pb4 | 6559.7 | 6825.1 | 7771.8 | 7052.2 |

The coarser mesh makes the crystal repeat after at least 14.4 Å, with 6 k-points. On it r²SCAN-L's least direct gap is 2.63 eV. VASP's susceptibility, in 10⁻⁶ cm³ per mole of cells, and its tensors, in ppm, are:

```
Approximate magnetic susceptibility, vGv (10^-6 cm^3/mole)
     1       -343.726370          0.000000         23.555544
     2          0.000000       -362.280420          0.000000
     3         23.186256          0.000000       -359.667438

CSA tensor (J. Mason, Solid State Nucl. Magn. Reson. 2, 285 (1993))
  for chemical shielding  (including the isotropic core contribution)
  BDIR labels direction of applied magnetic field (i.e. B0)
  For BDIR==1, B0 along x-axis, etc.
  Induced field listed along cartesian directions for each BDIR
 ------------------------------------------------------------------------------------------
                 EXCLUDING G=0 CONTRIBUTION              INCLUDING G=0 CONTRIBUTION
 ------------------------------------------------------------------------------------------
  ion  BDIR            X           Y           Z                X           Y           Z
          (   iso_shield        span        skew ) (   iso_shield        span        skew )
 ------------------------------------------------------------------------------------------
    1     1      13.6060    -14.7672     -2.4513          24.5762    -14.7672     -2.7717
          2     -14.6273     27.1703     -0.3370         -14.6273     38.3679     -0.3370
          3      -2.8233      0.3502      3.0020          -3.2975      0.3502     14.2137
          (      14.5928     35.3679      0.7395 ) (      25.7192     35.7144      0.7073 )
    2     1       9.5314     -5.8858     -2.8780          20.5016     -5.8858     -3.1984
          2      -6.2451     22.4570      9.1977          -6.2451     33.6545      9.1977
          3      -3.0157      8.3931     12.2652          -3.4899      8.3931     23.4769
          (      14.7512     22.9726      0.9209 ) (      25.8777     22.9460      0.9699 )
    3     1      13.6060     14.7672     -2.4513          24.5762     14.7672     -2.7717
          2      14.6273     27.1703      0.3370          14.6273     38.3679      0.3370
          3      -2.8233     -0.3502      3.0020          -3.2975     -0.3502     14.2137
          (      14.5928     35.3679      0.7395 ) (      25.7192     35.7144      0.7073 )
    4     1       9.5314      5.8858     -2.8780          20.5016      5.8858     -3.1984
          2       6.2451     22.4570     -9.1977           6.2451     33.6545     -9.1977
          3      -3.0157     -8.3931     12.2652          -3.4899     -8.3931     23.4769
          (      14.7512     22.9726      0.9209 ) (      25.8777     22.9460      0.9699 )
    5     1      15.4323    -14.0476     -3.1061          26.4024    -14.0476     -3.4265
          2     -13.8874     28.0003      0.4522         -13.8874     39.1978      0.4522
          3      -3.4705      0.3087      3.2978          -3.9447      0.3087     14.5095
          (      15.5768     35.3996      0.6589 ) (      26.7033     35.7038      0.6331 )
    6     1      18.2402      1.0319      8.6328          29.2104      1.0319      8.3125
          2       1.2993      6.5262      1.4069           1.2993     17.7238      1.4069
          3      10.7601      1.3574     21.4686          10.2859      1.3574     32.6803
          (      15.4117     23.4386      0.6895 ) (      26.5381     22.9676      0.6599 )
    7     1      15.4323     14.0476     -3.1061          26.4024     14.0476     -3.4265
          2      13.8874     28.0003     -0.4522          13.8874     39.1978     -0.4522
          3      -3.4705     -0.3087      3.2978          -3.9447     -0.3087     14.5095
          (      15.5768     35.3996      0.6589 ) (      26.7033     35.7038      0.6331 )
    8     1      18.2402     -1.0319      8.6328          29.2104     -1.0319      8.3125
          2      -1.2993      6.5262     -1.4069          -1.2993     17.7238     -1.4069
          3      10.7601     -1.3574     21.4686          10.2859     -1.3574     32.6803
          (      15.4117     23.4386      0.6895 ) (      26.5381     22.9676      0.6599 )
    9     1     -27.6150      9.3390    -25.0767         -16.6448      9.3390    -25.3971
          2      -3.5400   -116.0399      3.2028          -3.5400   -104.8424      3.2028
          3      12.2613     -0.7736     56.0431          11.7871     -0.7736     67.2548
          (     -29.2040    172.6834     -0.0209 ) (     -18.0775    172.7583     -0.0171 )
   10     1      90.6685     -6.1203    -46.1628         101.6386     -6.1203    -46.4832
          2      -1.9505     89.1316     -0.8102          -1.9505    100.3291     -0.8102
          3      21.6178      2.4435     66.6364          21.1436      2.4435     77.8481
          (      82.1455     36.2748     -0.4227 ) (      93.2720     36.6597     -0.4262 )
   11     1     -27.6150     -9.3390    -25.0767         -16.6448     -9.3390    -25.3971
          2       3.5400   -116.0399     -3.2028           3.5400   -104.8424     -3.2028
          3      12.2613      0.7736     56.0431          11.7871      0.7736     67.2548
          (     -29.2040    172.6834     -0.0209 ) (     -18.0775    172.7583     -0.0171 )
   12     1      90.6685      6.1203    -46.1628         101.6386      6.1203    -46.4832
          2       1.9505     89.1316      0.8102           1.9505    100.3291      0.8102
          3      21.6178     -2.4435     66.6364          21.1436     -2.4435     77.8481
          (      82.1455     36.2748     -0.4227 ) (      93.2720     36.6597     -0.4262 )
   13     1     147.7003     24.1238    -44.3413         158.6704     24.1238    -44.6617
          2      21.8569     98.1954    -22.3695          21.8569    109.3930    -22.3695
          3     -72.8654    -15.2294    147.4160         -73.3396    -15.2294    158.6277
          (     131.1039    126.8919      0.9067 ) (     142.2304    127.5182      0.9037 )
   14     1     243.5866     -3.2124     10.4903         254.5568     -3.2124     10.1700
          2       4.6146    305.7366      4.0109           4.6146    316.9341      4.0109
          3      -0.1771      9.7832    257.1300          -0.6513      9.7832    268.3417
          (     268.8177     64.9198      0.5037 ) (     279.9442     64.8811      0.5122 )
   15     1     147.7003    -24.1238    -44.3413         158.6704    -24.1238    -44.6617
          2     -21.8569     98.1954     22.3695         -21.8569    109.3930     22.3695
          3     -72.8654     15.2294    147.4160         -73.3396     15.2294    158.6277
          (     131.1039    126.8919      0.9067 ) (     142.2304    127.5182      0.9037 )
   16     1     243.5866      3.2124     10.4903         254.5568      3.2124     10.1700
          2      -4.6146    305.7366     -4.0109          -4.6146    316.9341     -4.0109
          3      -0.1771     -9.7832    257.1300          -0.6513     -9.7832    268.3417
          (     268.8177     64.9198      0.5037 ) (     279.9442     64.8811      0.5122 )
   17     1      -4.7774     -1.0873    -27.7743           6.1927     -1.0873    -28.0946
          2       6.8115    -56.9321     -4.8893           6.8115    -45.7346     -4.8893
          3      -1.4864     -0.0267     60.9794          -1.9606     -0.0267     72.1911
          (      -0.2434    121.2747      0.1864 ) (      10.8831    121.4417      0.1938 )
   18     1     114.9944      0.2785    -43.6500         125.9645      0.2785    -43.9704
          2     -10.6704    104.9836     10.0421         -10.6704    116.1811     10.0421
          3      30.0994      4.4574     78.1723          29.6252      4.4574     89.3840
          (      99.3834     43.6565     -0.2688 ) (     110.5099     43.7411     -0.2666 )
   19     1      -4.7774      1.0873    -27.7743           6.1927      1.0873    -28.0946
          2      -6.8115    -56.9321      4.8893          -6.8115    -45.7346      4.8893
          3      -1.4864      0.0267     60.9794          -1.9606      0.0267     72.1911
          (      -0.2434    121.2747      0.1864 ) (      10.8831    121.4417      0.1938 )
   20     1     114.9944     -0.2785    -43.6500         125.9645     -0.2785    -43.9704
          2      10.6704    104.9836    -10.0421          10.6704    116.1811    -10.0421
          3      30.0994     -4.4574     78.1723          29.6252     -4.4574     89.3840
          (      99.3834     43.6565     -0.2688 ) (     110.5099     43.7411     -0.2666 )
   21     1     131.9515     -5.8651    -72.5142         142.9217     -5.8651    -72.8346
          2      -6.8935    156.5878     -5.6055          -6.8935    167.7853     -5.6055
          3     -85.5552     -6.0350     72.6343         -86.0295     -6.0350     83.8460
          (     120.3912    169.4665     -0.6476 ) (     131.5177    170.1225     -0.6464 )
   22     1     240.4992     -2.2253     23.8675         251.4693     -2.2253     23.5471
          2       1.9457    273.4433      1.0928           1.9457    284.6409      1.0928
          3      18.7834      3.4941    249.5715          18.3092      3.4941    260.7832
          (     254.5047     50.7128     -0.7056 ) (     265.6311     50.4354     -0.6870 )
   23     1     131.9515      5.8651    -72.5142         142.9217      5.8651    -72.8346
          2       6.8935    156.5878      5.6055           6.8935    167.7853      5.6055
          3     -85.5552      6.0350     72.6343         -86.0295      6.0350     83.8460
          (     120.3912    169.4665     -0.6476 ) (     131.5177    170.1225     -0.6464 )
   24     1     240.4992      2.2253     23.8675         251.4693      2.2253     23.5471
          2      -1.9457    273.4433     -1.0928          -1.9457    284.6409     -1.0928
          3      18.7834     -3.4941    249.5715          18.3092     -3.4941    260.7832
          (     254.5047     50.7128     -0.7056 ) (     265.6311     50.4354     -0.6870 )
   25     1    1197.9667     -5.4081     14.0767        1208.9369     -5.4081     13.7563
          2      -5.5298   1196.3754     -2.7879          -5.5298   1207.5729     -2.7879
          3      18.5658     -6.4641   1223.9740          18.0916     -6.4641   1235.1857
          (    1206.1054     44.2062      0.6521 ) (    1217.2318     43.8055      0.6491 )
   26     1    1197.9667      5.4081     14.0767        1208.9369      5.4081     13.7563
          2       5.5298   1196.3754      2.7879           5.5298   1207.5729      2.7879
          3      18.5658      6.4641   1223.9740          18.0916      6.4641   1235.1857
          (    1206.1054     44.2062      0.6521 ) (    1217.2318     43.8055      0.6491 )
   27     1    1164.8071      2.7667      7.4584        1175.7772      2.7667      7.1380
          2       2.3113   1194.3513     -0.3845           2.3113   1205.5489     -0.3845
          3      14.0906      0.6962   1166.2053          13.6164      0.6962   1177.4170
          (    1175.1212     39.9827     -0.0747 ) (    1186.2477     39.6978     -0.0438 )
   28     1    1164.8071     -2.7667      7.4584        1175.7772     -2.7667      7.1380
          2      -2.3113   1194.3513      0.3845          -2.3113   1205.5489      0.3845
          3      14.0906     -0.6962   1166.2053          13.6164     -0.6962   1177.4170
          (    1175.1212     39.9827     -0.0747 ) (    1186.2477     39.6978     -0.0438 )
   29     1    7693.1879    133.6510  -2064.2653        7704.1580    133.6510  -2064.5857
          2     112.5984   4916.9102     -4.7509         112.5984   4928.1077     -4.7509
          3   -2224.4465    -24.7125   6639.3344       -2224.9208    -24.7125   6650.5461
          (    6416.4775   4508.6426      0.9397 ) (    6427.6039   4509.0549      0.9398 )
   30     1    7693.1879   -133.6510  -2064.2653        7704.1580   -133.6510  -2064.5857
          2    -112.5984   4916.9102      4.7509        -112.5984   4928.1077      4.7509
          3   -2224.4465     24.7125   6639.3344       -2224.9208     24.7125   6650.5461
          (    6416.4775   4508.6426      0.9397 ) (    6427.6039   4509.0549      0.9398 )
   31     1    8374.0645    321.6044  -1851.2606        8385.0347    321.6044  -1851.5810
          2     316.7747   4867.5297   -120.5848         316.7747   4878.7272   -120.5848
          3   -1987.9784   -143.4119   5958.2296       -1988.4526   -143.4119   5969.4413
          (    6399.9413   4637.6434      0.9588 ) (    6411.0677   4637.9037      0.9589 )
   32     1    8374.0645   -321.6044  -1851.2606        8385.0347   -321.6044  -1851.5810
          2    -316.7747   4867.5297    120.5848        -316.7747   4878.7272    120.5848
          3   -1987.9784    143.4119   5958.2296       -1988.4526    143.4119   5969.4413
          (    6399.9413   4637.6434      0.9588 ) (    6411.0677   4637.9037      0.9589 )
   33     1    7402.8401     46.0961    137.6147        7413.8103     46.0961    137.2943
          2     -46.3692   6957.4449    -19.6363         -46.3692   6968.6425    -19.6363
          3     125.2039    -57.0438   7990.3704         124.7297    -57.0438   8001.5821
          (    7450.2185   1063.7764      0.2123 ) (    7461.3449   1063.6183      0.2123 )
   34     1    7394.2446    -32.6263   -642.1024        7405.2148    -32.6263   -642.4228
          2     -24.3067   6738.8934     42.8491         -24.3067   6750.0909     42.8491
          3    -406.0731     55.5890   7327.6547        -406.5473     55.5890   7338.8664
          (    7153.5976   1154.9870      0.8186 ) (    7164.7240   1155.2786      0.8195 )
   35     1    7402.8401    -46.0961    137.6147        7413.8103    -46.0961    137.2943
          2      46.3692   6957.4449     19.6363          46.3692   6968.6425     19.6363
          3     125.2039     57.0438   7990.3704         124.7297     57.0438   8001.5821
          (    7450.2185   1063.7764      0.2123 ) (    7461.3449   1063.6183      0.2123 )
   36     1    7394.2446     32.6263   -642.1024        7405.2148     32.6263   -642.4228
          2      24.3067   6738.8934    -42.8491          24.3067   6750.0909    -42.8491
          3    -406.0731    -55.5890   7327.6547        -406.5473    -55.5890   7338.8664
          (    7153.5976   1154.9870      0.8186 ) (    7164.7240   1155.2786      0.8195 )
   37     1    7430.9651     19.2590    -70.7724        7441.9353     19.2590    -71.0928
          2       6.0606   7147.8202    -51.0289           6.0606   7159.0178    -51.0289
          3     -74.1688    -42.4478   7838.9572         -74.6430    -42.4478   7850.1688
          (    7472.5808    710.2778      0.2282 ) (    7483.7073    710.4168      0.2294 )
   38     1    7472.6023     26.6658   -626.5497        7483.5725     26.6658   -626.8700
          2      18.5582   6555.1393    -25.7607          18.5582   6566.3369    -25.7607
          3    -404.7713    -22.5181   7022.5722        -405.2455    -22.5181   7033.7839
          (    7016.7713   1257.1746      0.7907 ) (    7027.8978   1257.3844      0.7914 )
   39     1    7430.9651    -19.2590    -70.7724        7441.9353    -19.2590    -71.0928
          2      -6.0606   7147.8202     51.0289          -6.0606   7159.0178     51.0289
          3     -74.1688     42.4478   7838.9572         -74.6430     42.4478   7850.1688
          (    7472.5808    710.2778      0.2282 ) (    7483.7073    710.4168      0.2294 )
   40     1    7472.6023    -26.6658   -626.5497        7483.5725    -26.6658   -626.8700
          2     -18.5582   6555.1393     25.7607         -18.5582   6566.3369     25.7607
          3    -404.7713     22.5181   7022.5722        -405.2455     22.5181   7033.7839
          (    7016.7713   1257.1746      0.7907 ) (    7027.8978   1257.3844      0.7914 )
```

The susceptibility's mean is -355.2. For a cell of 639.6 Å³ that is -0.922×10⁻⁶ by volume, so the sample's own field adds −(8π/3) × (-0.922) = 7.73 ppm. Atom 1's tensor without that term has the diagonal 13.61, 27.17, 3.00, whose mean is 14.59. With the term, and averaged over like atoms, H1 has 22.32 ppm. Like atoms differ by at most 0.00 ppm before they are averaged.

| Site | σ₁₁ | σ₂₂ | σ₃₃ | Isotropic |
| --- | --- | --- | --- | --- |
| H1 | 8.6 | 14.0 | 44.4 | 22.3 |
| H2 | 14.7 | 15.0 | 37.7 | 22.5 |
| H3 | 9.1 | 15.8 | 45.0 | 23.3 |
| H4 | 14.3 | 18.1 | 37.0 | 23.1 |
| O1 | -108.3 | -20.6 | 64.4 | -21.5 |
| O2 | 68.9 | 95.2 | 105.6 | 89.9 |
| O3 | 94.2 | 100.4 | 221.9 | 138.8 |
| O4 | 249.6 | 265.4 | 314.6 | 276.5 |
| O5 | -49.2 | -0.5 | 72.2 | 7.5 |
| O6 | 83.3 | 111.0 | 127.0 | 107.1 |
| O7 | 24.6 | 164.9 | 194.9 | 128.1 |
| O8 | 231.3 | 273.7 | 281.7 | 262.2 |
| K1 | 1196.7 | 1204.4 | 1240.4 | 1213.8 |
| K2 | 1162.8 | 1183.3 | 1202.5 | 1182.8 |
| Au1 | 4875.9 | 5011.7 | 9385.0 | 6424.2 |
| Au2 | 4829.9 | 4925.2 | 9467.8 | 6407.7 |
| Pb1 | 6963.9 | 7382.6 | 8027.3 | 7457.9 |
| Pb2 | 6741.5 | 6845.6 | 7896.8 | 7161.3 |
| Pb3 | 7152.3 | 7425.9 | 7862.7 | 7480.3 |
| Pb4 | 6561.7 | 6692.7 | 7819.1 | 7024.5 |

| Site | Atoms | Isotropic shielding (ppm) | Span (ppm) | Skew |
| --- | --- | --- | --- | --- |
| H1 | 2 | 22.3 ± <0.1 | 35.2 ± 0.7 | +0.75 |
| H2 | 2 | 22.8 ± 0.3 | 23.0 ± 0.1 | +0.88 |
| H3 | 2 | 23.3 ± <0.1 | 35.2 ± 0.7 | +0.68 |
| H4 | 2 | 23.2 ± 0.1 | 23.5 ± 0.8 | +0.67 |
| O1 | 2 | -42.9 ± 21.4 | 145.8 ± 26.9 | +0.86 |
| O2 | 2 | 40.2 ± 49.7 | 60.7 ± 24.0 | +0.74 |
| O3 | 2 | 137.3 ± 1.5 | 129.1 ± 1.4 | +0.88 |
| O4 | 2 | 279.3 ± 2.8 | 59.0 ± 6.0 | +0.54 |
| O5 | 2 | -18.5 ± 26.0 | 111.5 ± 9.9 | +0.87 |
| O6 | 2 | 55.0 ± 52.1 | 68.3 ± 24.5 | +0.72 |
| O7 | 2 | 125.3 ± 2.8 | 169.0 ± 1.3 | -0.70 |
| O8 | 2 | 264.1 ± 1.8 | 49.1 ± 1.4 | -0.88 |
| K1 | 2 | 1214.2 ± 0.3 | 45.6 ± 1.9 | +0.65 |
| K2 | 2 | 1183.4 ± 0.6 | 40.2 ± 0.5 | -0.27 |
| Au1 | 2 | 6375.8 ± 48.4 | 4582.3 ± 73.2 | +0.95 |
| Au2 | 2 | 6351.3 ± 56.4 | 4722.8 ± 84.9 | +0.96 |
| Pb1 | 2 | 7437.1 ± 20.8 | 1050.5 ± 13.0 | +0.37 |
| Pb2 | 2 | 7170.9 ± 9.6 | 1103.9 ± 51.4 | +0.57 |
| Pb3 | 2 | 7475.8 ± 4.5 | 725.3 ± 14.9 | +0.35 |
| Pb4 | 2 | 7052.2 ± 27.7 | 1212.1 ± 45.3 | +0.56 |

### K2H6PbO6, a competing phase

Within 0.02 Å its space group is R-3, and its cell of 15 atoms has these vectors in Å, which fix x, y and z: a₁ = (3.2885, 1.8986, 4.2522); a₂ = (-3.2885, 1.8986, 4.2522); a₃ = (0.0000, -3.7972, 4.2522). Each atom's number in VASP's tables for this cell (a supercell has its own), its site and its fractional coordinates are:

```
  1 H1    0.19794 0.64035 0.74494
  2 H1    0.74494 0.19794 0.64035
  3 H1    0.64035 0.74494 0.19794
  4 H1    0.80206 0.35965 0.25506
  5 H1    0.25506 0.80207 0.35965
  6 H1    0.35965 0.25506 0.80206
  7 O1    0.20999 0.81992 0.68201
  8 O1    0.68201 0.20999 0.81992
  9 O1    0.81992 0.68201 0.20999
 10 O1    0.79001 0.18008 0.31799
 11 O1    0.31799 0.79001 0.18008
 12 O1    0.18008 0.31799 0.79001
 13 K1    0.71306 0.71306 0.71306
 14 K1    0.28694 0.28694 0.28694
 15 Pb1   0.00000 0.00000 0.00000
```

| Site | Atoms in the cell | Neighbours (within 1.2 times either atom's nearest, as they are or scaled by covalent radii, with no atom but hydrogen between; a cation among anions lists only those) |
| --- | --- | --- |
| H1 | 6 | 1 O at 0.98 Å |
| O1 | 6 | 1 H at 0.98 Å; 1 Pb at 2.18 Å; 3 K at 2.78–3.03 Å |
| K1 | 2 | 9 O at 2.78–3.03 Å |
| Pb1 | 1 | 6 O at 2.18 Å |

The main mesh makes the crystal repeat after at least 25.5 Å, with 96 k-points. On it r²SCAN-L's least direct gap is 2.77 eV. VASP's susceptibility, in 10⁻⁶ cm³ per mole of cells, and its tensors, in ppm, are:

```
Approximate magnetic susceptibility, vGv (10^-6 cm^3/mole)
     1        -97.841189          0.053420          0.445155
     2          0.047067        -97.907609         -0.093989
     3          0.324862          0.028386        -99.050352

CSA tensor (J. Mason, Solid State Nucl. Magn. Reson. 2, 285 (1993))
  for chemical shielding  (including the isotropic core contribution)
  BDIR labels direction of applied magnetic field (i.e. B0)
  For BDIR==1, B0 along x-axis, etc.
  Induced field listed along cartesian directions for each BDIR
 ------------------------------------------------------------------------------------------
                 EXCLUDING G=0 CONTRIBUTION              INCLUDING G=0 CONTRIBUTION
 ------------------------------------------------------------------------------------------
  ion  BDIR            X           Y           Z                X           Y           Z
          (   iso_shield        span        skew ) (   iso_shield        span        skew )
 ------------------------------------------------------------------------------------------
    1     1      15.3092     -5.2779     -9.9186          25.0085     -5.2772     -9.9377
          2      -7.1184     11.2194      7.3946          -7.1301     20.9290      7.4221
          3     -10.2323      5.9573     16.4572         -10.2399      5.9576     26.2621
          (      14.3286     24.5328      0.9109 ) (      24.0665     24.5638      0.9134 )
    2     1       6.8724      2.2485     -1.4497          16.5717      2.2492     -1.4688
          2       0.4063     19.6545    -12.2854           0.3947     29.3641    -12.2579
          3      -0.0418    -11.8411     16.4557          -0.0494    -11.8408     26.2607
          (      14.3275     24.5314      0.9112 ) (      24.0655     24.4929      0.9173 )
    3     1      17.6100      5.7918     11.3684          27.3092      5.7925     11.3493
          2       3.9499      8.9210      4.8895           3.9383     18.6305      4.9170
          3      10.2748      5.8842     16.4553          10.2671      5.8845     26.2603
          (      14.3287     24.5349      0.9109 ) (      24.0667     24.5242      0.9125 )
    4     1      15.3092     -5.2779     -9.9186          25.0085     -5.2772     -9.9377
          2      -7.1184     11.2194      7.3946          -7.1301     20.9290      7.4221
          3     -10.2323      5.9573     16.4572         -10.2399      5.9576     26.2621
          (      14.3286     24.5328      0.9109 ) (      24.0665     24.5638      0.9134 )
    5     1       6.8724      2.2485     -1.4497          16.5717      2.2492     -1.4688
          2       0.4063     19.6545    -12.2854           0.3947     29.3641    -12.2579
          3      -0.0418    -11.8411     16.4557          -0.0494    -11.8408     26.2607
          (      14.3275     24.5314      0.9112 ) (      24.0655     24.4929      0.9173 )
    6     1      17.6100      5.7918     11.3684          27.3092      5.7925     11.3493
          2       3.9499      8.9210      4.8895           3.9383     18.6305      4.9170
          3      10.2748      5.8842     16.4553          10.2671      5.8845     26.2603
          (      14.3287     24.5349      0.9109 ) (      24.0667     24.5242      0.9125 )
    7     1     139.9759     75.6582    -16.8162         149.6752     75.6589    -16.8353
          2      71.9271    119.8888    -75.4600          71.9154    129.5984    -75.4324
          3     -21.9693    -72.2369    145.1650         -21.9770    -72.2366    154.9700
          (     135.0099    213.0556      0.1667 ) (     144.7478    213.0424      0.1667 )
    8     1     188.9193    -43.5994     73.8066         198.6186    -43.5987     73.7876
          2     -47.4061     70.9860     23.2013         -47.4178     80.6955     23.2288
          3      73.5315     17.1640    145.2401          73.5238     17.1642    155.0451
          (     135.0484    213.1160      0.1668 ) (     144.7864    213.1179      0.1663 )
    9     1      61.1946    -26.3605    -56.9621          70.8939    -26.3598    -56.9812
          2     -30.1276    198.7282     52.3582         -30.1392    208.4377     52.3857
          3     -51.6478     55.1381    145.2081         -51.6555     55.1384    155.0131
          (     135.0436    212.9388      0.1677 ) (     144.7816    212.9873      0.1675 )
   10     1     139.9759     75.6582    -16.8162         149.6752     75.6589    -16.8353
          2      71.9271    119.8888    -75.4600          71.9154    129.5984    -75.4324
          3     -21.9693    -72.2369    145.1650         -21.9770    -72.2366    154.9700
          (     135.0099    213.0556      0.1667 ) (     144.7478    213.0424      0.1667 )
   11     1     188.9193    -43.5994     73.8066         198.6186    -43.5987     73.7876
          2     -47.4061     70.9860     23.2013         -47.4178     80.6955     23.2288
          3      73.5315     17.1640    145.2401          73.5238     17.1642    155.0451
          (     135.0484    213.1160      0.1668 ) (     144.7864    213.1179      0.1663 )
   12     1      61.1946    -26.3605    -56.9621          70.8939    -26.3598    -56.9812
          2     -30.1276    198.7282     52.3582         -30.1392    208.4377     52.3857
          3     -51.6478     55.1381    145.2081         -51.6555     55.1384    155.0131
          (     135.0436    212.9388      0.1677 ) (     144.7816    212.9873      0.1675 )
   13     1    1177.7869     -1.9992     -0.0033        1187.4861     -1.9985     -0.0223
          2       2.0002   1177.7325      0.0113           1.9886   1187.4420      0.0388
          3      -0.0005      0.0167   1190.9146          -0.0082      0.0170   1200.7196
          (    1182.1447     13.1822      0.9917 ) (    1191.8826     13.2783      0.9932 )
   14     1    1177.7869     -1.9992     -0.0033        1187.4861     -1.9985     -0.0223
          2       2.0002   1177.7325      0.0113           1.9886   1187.4420      0.0388
          3      -0.0005      0.0167   1190.9146          -0.0082      0.0170   1200.7196
          (    1182.1447     13.1822      0.9917 ) (    1191.8826     13.2783      0.9932 )
   15     1    7340.7352     44.7491     -0.0039        7350.4345     44.7499     -0.0229
          2     -44.7512   7340.4996     -0.0741         -44.7628   7350.2091     -0.0466
          3      -0.0035      0.0287   7440.1861          -0.0111      0.0290   7449.9911
          (    7373.8070     99.6866      0.9953 ) (    7383.5449     99.7822      0.9955 )
```

The susceptibility's mean is -98.3. For a cell of 159.3 Å³ that is -1.024×10⁻⁶ by volume, so the sample's own field adds −(8π/3) × (-1.024) = 8.58 ppm. Atom 1's tensor without that term has the diagonal 15.31, 11.22, 16.46, whose mean is 14.33. With the term, and averaged over like atoms, H1 has 22.91 ppm. Like atoms differ by at most 0.04 ppm before they are averaged.

| Site | σ₁₁ | σ₂₂ | σ₃₃ | Isotropic |
| --- | --- | --- | --- | --- |
| H1 | 14.4 | 15.4 | 38.9 | 22.9 |
| O1 | 43.0 | 131.8 | 256.1 | 143.6 |
| K1 | 1186.3 | 1186.3 | 1199.6 | 1190.7 |
| Pb1 | 7349.2 | 7349.2 | 7448.8 | 7382.4 |

The coarser mesh makes the crystal repeat after at least 19.7 Å, with 54 k-points. On it r²SCAN-L's least direct gap is 2.85 eV. VASP's susceptibility, in 10⁻⁶ cm³ per mole of cells, and its tensors, in ppm, are:

```
Approximate magnetic susceptibility, vGv (10^-6 cm^3/mole)
     1        -97.760225         -0.114188          0.307578
     2         -0.033741        -98.372886          0.064596
     3          0.120055          0.187822        -98.100937

CSA tensor (J. Mason, Solid State Nucl. Magn. Reson. 2, 285 (1993))
  for chemical shielding  (including the isotropic core contribution)
  BDIR labels direction of applied magnetic field (i.e. B0)
  For BDIR==1, B0 along x-axis, etc.
  Induced field listed along cartesian directions for each BDIR
 ------------------------------------------------------------------------------------------
                 EXCLUDING G=0 CONTRIBUTION              INCLUDING G=0 CONTRIBUTION
 ------------------------------------------------------------------------------------------
  ion  BDIR            X           Y           Z                X           Y           Z
          (   iso_shield        span        skew ) (   iso_shield        span        skew )
 ------------------------------------------------------------------------------------------
    1     1      15.2901     -5.2894     -9.9431          24.9555     -5.2729     -9.9525
          2      -7.1180     11.2264      7.3766          -7.1205     20.9784      7.3843
          3     -10.2351      5.9704     16.4671         -10.2213      5.9566     26.1573
          (      14.3279     24.5614      0.9092 ) (      24.0304     24.5666      0.9041 )
    2     1       6.8486      2.2609     -1.4618          16.5140      2.2774     -1.4711
          2       0.4017     19.6530    -12.2728           0.3992     29.4050    -12.2650
          3      -0.0382    -11.8741     16.4362          -0.0244    -11.8878     26.1264
          (      14.3126     24.5542      0.9115 ) (      24.0151     24.5759      0.9144 )
    3     1      17.6107      5.7959     11.4061          27.2761      5.8124     11.3968
          2       3.9534      8.9366      4.8802           3.9509     18.6885      4.8879
          3      10.2843      5.8888     16.4553          10.2981      5.8751     26.1455
          (      14.3342     24.5635      0.9109 ) (      24.0367     24.5434      0.9107 )
    4     1      15.2901     -5.2894     -9.9431          24.9555     -5.2729     -9.9525
          2      -7.1180     11.2264      7.3766          -7.1205     20.9784      7.3843
          3     -10.2351      5.9704     16.4671         -10.2213      5.9566     26.1573
          (      14.3279     24.5614      0.9092 ) (      24.0304     24.5666      0.9041 )
    5     1       6.8486      2.2609     -1.4618          16.5140      2.2774     -1.4711
          2       0.4017     19.6530    -12.2728           0.3992     29.4050    -12.2650
          3      -0.0382    -11.8741     16.4362          -0.0244    -11.8878     26.1264
          (      14.3126     24.5542      0.9115 ) (      24.0151     24.5759      0.9144 )
    6     1      17.6107      5.7959     11.4061          27.2761      5.8124     11.3968
          2       3.9534      8.9366      4.8802           3.9509     18.6885      4.8879
          3      10.2843      5.8888     16.4553          10.2981      5.8751     26.1455
          (      14.3342     24.5635      0.9109 ) (      24.0367     24.5434      0.9107 )
    7     1     140.9160     75.7791    -16.7074         150.5814     75.7956    -16.7167
          2      72.2361    119.4186    -75.1158          72.2336    129.1706    -75.1081
          3     -22.2007    -71.9082    145.5636         -22.1869    -71.9219    155.2538
          (     135.2994    213.1193      0.1619 ) (     145.0019    213.1183      0.1622 )
    8     1     189.9395    -43.3349     73.7826         199.6049    -43.3184     73.7733
          2     -47.5095     70.6908     23.4831         -47.5120     80.4428     23.4908
          3      73.2324     17.3733    146.3502          73.2462     17.3596    156.0404
          (     135.6602    213.7617      0.1629 ) (     145.3627    213.7074      0.1630 )
    9     1      62.3661    -26.2586    -57.0182          72.0314    -26.2421    -57.0275
          2     -30.1979    198.1254     52.7362         -30.2004    207.8774     52.7440
          3     -51.6733     55.2269    145.9243         -51.6595     55.2132    155.6145
          (     135.4719    212.0479      0.1735 ) (     145.1745    212.0949      0.1733 )
   10     1     140.9160     75.7791    -16.7074         150.5814     75.7956    -16.7167
          2      72.2361    119.4186    -75.1158          72.2336    129.1706    -75.1081
          3     -22.2007    -71.9082    145.5636         -22.1869    -71.9219    155.2538
          (     135.2994    213.1193      0.1619 ) (     145.0019    213.1183      0.1622 )
   11     1     189.9395    -43.3349     73.7826         199.6049    -43.3184     73.7733
          2     -47.5095     70.6908     23.4831         -47.5120     80.4428     23.4908
          3      73.2324     17.3733    146.3502          73.2462     17.3596    156.0404
          (     135.6602    213.7617      0.1629 ) (     145.3627    213.7074      0.1630 )
   12     1      62.3661    -26.2586    -57.0182          72.0314    -26.2421    -57.0275
          2     -30.1979    198.1254     52.7362         -30.2004    207.8774     52.7440
          3     -51.6733     55.2269    145.9243         -51.6595     55.2132    155.6145
          (     135.4719    212.0479      0.1735 ) (     145.1745    212.0949      0.1733 )
   13     1    1178.2005     -1.9732     -0.0192        1187.8659     -1.9567     -0.0285
          2       2.0097   1177.5874      0.0684           2.0072   1187.3394      0.0761
          3       0.0231      0.1324   1191.1010           0.0369      0.1187   1200.7912
          (    1182.2963     13.5156      0.9090 ) (    1191.9988     13.4544      0.9213 )
   14     1    1178.2005     -1.9732     -0.0192        1187.8659     -1.9567     -0.0285
          2       2.0097   1177.5874      0.0684           2.0072   1187.3394      0.0761
          3       0.0231      0.1324   1191.1010           0.0369      0.1187   1200.7912
          (    1182.2963     13.5156      0.9090 ) (    1191.9988     13.4544      0.9213 )
   15     1    7342.4729     44.9573     -0.1416        7352.1383     44.9738     -0.1509
          2     -44.7125   7339.7802     -0.6663         -44.7150   7349.5322     -0.6586
          3      -0.1426      0.2703   7440.7103          -0.1288      0.2566   7450.4005
          (    7374.3211    100.9366      0.9464 ) (    7384.0237    100.8757      0.9481 )
```

The susceptibility's mean is -98.1. For a cell of 159.3 Å³ that is -1.022×10⁻⁶ by volume, so the sample's own field adds −(8π/3) × (-1.022) = 8.57 ppm. Atom 1's tensor without that term has the diagonal 15.29, 11.23, 16.47, whose mean is 14.33. With the term, and averaged over like atoms, H1 has 22.89 ppm. Like atoms differ by at most 0.36 ppm before they are averaged.

| Site | σ₁₁ | σ₂₂ | σ₃₃ | Isotropic |
| --- | --- | --- | --- | --- |
| H1 | 14.3 | 15.4 | 38.9 | 22.9 |
| O1 | 43.5 | 132.3 | 256.4 | 144.0 |
| K1 | 1186.5 | 1186.5 | 1199.7 | 1190.9 |
| Pb1 | 7349.7 | 7349.7 | 7449.3 | 7382.9 |

| Site | Atoms | Isotropic shielding (ppm) | Span (ppm) | Skew |
| --- | --- | --- | --- | --- |
| H1 | 6 | 22.9 ± <0.1 | 24.5 ± <0.1 | +0.91 |
| O1 | 6 | 143.6 ± 0.4 | 213.0 ± 0.1 | +0.17 |
| K1 | 2 | 1190.7 ± 0.1 | 13.3 ± <0.1 | +1.00 |
| Pb1 | 1 | 7382.4 ± 0.5 | 99.7 ± 0.1 | +1.00 |

### PbO, a competing phase

Within 0.02 Å its space group is Pbcm, and its cell of 64 atoms has these vectors in Å, which fix x, y and z: a₁ = (5.0201, 0.0000, 0.0000); a₂ = (0.0000, 5.6371, 0.0000); a₃ = (0.0000, 0.0000, 45.0623). Each atom's number in VASP's tables for this cell (a supercell has its own), its site and its fractional coordinates are:

```
  1 O1    0.49703 0.97580 0.90624
  2 O2    0.49282 0.48058 0.28126
  3 O2    0.49282 0.01942 0.71874
  4 O2    0.50718 0.98058 0.21874
  5 O2    0.50718 0.51942 0.78126
  6 O1    0.50297 0.47580 0.59376
  7 O2    0.49282 0.48058 0.21874
  8 O3    0.48781 0.00506 0.15626
  9 O4    0.48901 0.98600 0.53124
 10 O2    0.49282 0.01942 0.78126
 11 O4    0.51099 0.01400 0.46876
 12 O4    0.51099 0.48600 0.53124
 13 O3    0.48781 0.49494 0.65626
 14 O4    0.48901 0.51400 0.46876
 15 O4    0.51099 0.01400 0.03124
 16 O3    0.51219 0.99494 0.65626
 17 O4    0.51099 0.48600 0.96876
 18 O3    0.48781 0.00506 0.34374
 19 O1    0.50297 0.47580 0.90624
 20 O2    0.50718 0.98058 0.28126
 21 O4    0.48901 0.98600 0.96876
 22 O3    0.48781 0.49494 0.84374
 23 O1    0.49703 0.52420 0.40624
 24 O1    0.49703 0.97580 0.59376
 25 O4    0.48901 0.51400 0.03124
 26 O3    0.51219 0.99494 0.84374
 27 O3    0.51219 0.50506 0.15626
 28 O1    0.49703 0.52420 0.09376
 29 O1    0.50297 0.02420 0.40624
 30 O1    0.50297 0.02420 0.09376
 31 O2    0.50718 0.51942 0.71874
 32 O3    0.51219 0.50506 0.34374
 33 Pb1   0.73620 0.76612 0.12503
 34 Pb2   0.73626 0.22840 0.93751
 35 Pb1   0.26380 0.23388 0.87497
 36 Pb3   0.26381 0.74194 0.18749
 37 Pb4   0.26372 0.22805 0.25000
 38 Pb2   0.26374 0.72840 0.56249
 39 Pb2   0.26374 0.77160 0.06249
 40 Pb3   0.73619 0.25806 0.81251
 41 Pb4   0.26372 0.27195 0.75000
 42 Pb4   0.73628 0.72805 0.25000
 43 Pb4   0.73628 0.77195 0.75000
 44 Pb3   0.26381 0.75806 0.81251
 45 Pb2   0.73626 0.27160 0.43751
 46 Pb1   0.26380 0.26612 0.37497
 47 Pb1   0.73620 0.73388 0.87497
 48 Pb1   0.73620 0.76612 0.37497
 49 Pb5   0.26389 0.25000 0.50000
 50 Pb1   0.73620 0.73388 0.62503
 51 Pb5   0.73611 0.75000 0.00000
 52 Pb5   0.73611 0.75000 0.50000
 53 Pb3   0.73619 0.25806 0.68749
 54 Pb5   0.26389 0.25000 0.00000
 55 Pb2   0.26374 0.72840 0.93751
 56 Pb2   0.26374 0.77160 0.43751
 57 Pb3   0.26381 0.74194 0.31251
 58 Pb1   0.26380 0.23388 0.62503
 59 Pb1   0.26380 0.26612 0.12503
 60 Pb2   0.73626 0.22840 0.56249
 61 Pb3   0.73619 0.24194 0.18749
 62 Pb2   0.73626 0.27160 0.06249
 63 Pb3   0.26381 0.75806 0.68749
 64 Pb3   0.73619 0.24194 0.31251
```

| Site | Atoms in the cell | Neighbours (within 1.2 times either atom's nearest, as they are or scaled by covalent radii, with no atom but hydrogen between; a cation among anions lists only those) |
| --- | --- | --- |
| O1 | 8 | 4 Pb at 2.30–2.34 Å |
| O2 | 8 | 4 Pb at 2.30–2.34 Å |
| O3 | 8 | 4 Pb at 2.31–2.33 Å |
| O4 | 8 | 4 Pb at 2.30–2.34 Å |
| Pb1 | 8 | 4 O at 2.30–2.34 Å |
| Pb2 | 8 | 4 O at 2.30–2.34 Å |
| Pb3 | 8 | 4 O at 2.30–2.34 Å |
| Pb4 | 4 | 4 O at 2.31–2.33 Å |
| Pb5 | 4 | 4 O at 2.30–2.34 Å |

The main mesh makes the crystal repeat after at least 15.1 Å, with 9 k-points. On it r²SCAN-L's least direct gap is 2.29 eV. VASP's susceptibility, in 10⁻⁶ cm³ per mole of cells, and its tensors, in ppm, are:

```
Approximate magnetic susceptibility, vGv (10^-6 cm^3/mole)
     1       -392.395971          0.000000          0.000000
     2          0.000000       -623.493886          0.000000
     3          0.000000          0.000000       -614.582104

CSA tensor (J. Mason, Solid State Nucl. Magn. Reson. 2, 285 (1993))
  for chemical shielding  (including the isotropic core contribution)
  BDIR labels direction of applied magnetic field (i.e. B0)
  For BDIR==1, B0 along x-axis, etc.
  Induced field listed along cartesian directions for each BDIR
 ------------------------------------------------------------------------------------------
                 EXCLUDING G=0 CONTRIBUTION              INCLUDING G=0 CONTRIBUTION
 ------------------------------------------------------------------------------------------
  ion  BDIR            X           Y           Z                X           Y           Z
          (   iso_shield        span        skew ) (   iso_shield        span        skew )
 ------------------------------------------------------------------------------------------
    1     1     -96.6652     -0.0922     -0.8103         -87.1712     -0.0922     -0.8103
          2       0.0273    -90.8807      0.8076           0.0273    -79.1943      0.8076
          3      -1.3867     -2.6640    -55.4234          -1.3867     -2.6640    -43.9139
          (     -80.9898     41.3251      0.7197 ) (     -70.0931     43.3377      0.6317 )
    2     1     -96.0361     -0.2047      0.6917         -86.5421     -0.2047      0.6917
          2       0.1811    -91.0775     -0.9674           0.1811    -79.3911     -0.9674
          3       1.1038      6.1922    -55.0995           1.1038      6.1922    -43.5900
          (     -80.7377     41.1654      0.7672 ) (     -69.8411     43.1796      0.6766 )
    3     1     -96.0361      0.2047     -0.6917         -86.5421      0.2047     -0.6917
          2      -0.1811    -91.0775     -0.9674          -0.1811    -79.3911     -0.9674
          3      -1.1038      6.1922    -55.0995          -1.1038      6.1922    -43.5900
          (     -80.7377     41.1654      0.7672 ) (     -69.8411     43.1796      0.6766 )
    4     1     -96.0361      0.2047      0.6917         -86.5421      0.2047      0.6917
          2      -0.1811    -91.0775      0.9674          -0.1811    -79.3911      0.9674
          3       1.1038     -6.1922    -55.0995           1.1038     -6.1922    -43.5900
          (     -80.7377     41.1654      0.7672 ) (     -69.8411     43.1796      0.6766 )
    5     1     -96.0361     -0.2047     -0.6917         -86.5421     -0.2047     -0.6917
          2       0.1811    -91.0775      0.9674           0.1811    -79.3911      0.9674
          3      -1.1038     -6.1922    -55.0995          -1.1038     -6.1922    -43.5900
          (     -80.7377     41.1654      0.7672 ) (     -69.8411     43.1796      0.6766 )
    6     1     -96.6652      0.0922     -0.8103         -87.1712      0.0922     -0.8103
          2      -0.0273    -90.8807     -0.8076          -0.0273    -79.1943     -0.8076
          3      -1.3867      2.6640    -55.4234          -1.3867      2.6640    -43.9139
          (     -80.9898     41.3251      0.7197 ) (     -70.0931     43.3377      0.6317 )
    7     1     -96.0361     -0.2047     -0.6917         -86.5421     -0.2047     -0.6917
          2       0.1811    -91.0775      0.9674           0.1811    -79.3911      0.9674
          3      -1.1038     -6.1922    -55.0995          -1.1038     -6.1922    -43.5900
          (     -80.7377     41.1654      0.7672 ) (     -69.8411     43.1796      0.6766 )
    8     1     -94.5354      0.0862      0.1262         -85.0413      0.0862      0.1262
          2      -0.0869    -91.3583      0.9716          -0.0869    -79.6719      0.9716
          3       0.2428    -10.2342    -54.4258           0.2428    -10.2342    -42.9163
          (     -80.1065     40.6833      0.8719 ) (     -69.2099     42.7013      0.7754 )
    9     1     -94.9803     -0.1940     -0.5975         -85.4862     -0.1940     -0.5975
          2       0.2082    -91.0740      1.2857           0.2082    -79.3876      1.2857
          3      -0.7598     -9.4562    -54.7223          -0.7598     -9.4562    -43.2128
          (     -80.2589     40.7351      0.8298 ) (     -69.3622     42.7512      0.7354 )
   10     1     -96.0361      0.2047      0.6917         -86.5421      0.2047      0.6917
          2      -0.1811    -91.0775      0.9674          -0.1811    -79.3911      0.9674
          3       1.1038     -6.1922    -55.0995           1.1038     -6.1922    -43.5900
          (     -80.7377     41.1654      0.7672 ) (     -69.8411     43.1796      0.6766 )
   11     1     -94.9803     -0.1940     -0.5975         -85.4862     -0.1940     -0.5975
          2       0.2082    -91.0740      1.2857           0.2082    -79.3876      1.2857
          3      -0.7598     -9.4562    -54.7223          -0.7598     -9.4562    -43.2128
          (     -80.2589     40.7351      0.8298 ) (     -69.3622     42.7512      0.7354 )
   12     1     -94.9803      0.1940      0.5975         -85.4862      0.1940      0.5975
          2      -0.2082    -91.0740      1.2857          -0.2082    -79.3876      1.2857
          3       0.7598     -9.4562    -54.7223           0.7598     -9.4562    -43.2128
          (     -80.2589     40.7351      0.8298 ) (     -69.3622     42.7512      0.7354 )
   13     1     -94.5354     -0.0862      0.1262         -85.0413     -0.0862      0.1262
          2       0.0869    -91.3583     -0.9716           0.0869    -79.6719     -0.9716
          3       0.2428     10.2342    -54.4258           0.2428     10.2342    -42.9163
          (     -80.1065     40.6833      0.8719 ) (     -69.2099     42.7013      0.7754 )
   14     1     -94.9803      0.1940      0.5975         -85.4862      0.1940      0.5975
          2      -0.2082    -91.0740      1.2857          -0.2082    -79.3876      1.2857
          3       0.7598     -9.4562    -54.7223           0.7598     -9.4562    -43.2128
          (     -80.2589     40.7351      0.8298 ) (     -69.3622     42.7512      0.7354 )
   15     1     -94.9803     -0.1940      0.5975         -85.4862     -0.1940      0.5975
          2       0.2082    -91.0740     -1.2857           0.2082    -79.3876     -1.2857
          3       0.7598      9.4562    -54.7223           0.7598      9.4562    -43.2128
          (     -80.2589     40.7351      0.8298 ) (     -69.3622     42.7512      0.7354 )
   16     1     -94.5354      0.0862     -0.1262         -85.0413      0.0862     -0.1262
          2      -0.0869    -91.3583     -0.9716          -0.0869    -79.6719     -0.9716
          3      -0.2428     10.2342    -54.4258          -0.2428     10.2342    -42.9163
          (     -80.1065     40.6833      0.8719 ) (     -69.2099     42.7013      0.7754 )
   17     1     -94.9803      0.1940     -0.5975         -85.4862      0.1940     -0.5975
          2      -0.2082    -91.0740     -1.2857          -0.2082    -79.3876     -1.2857
          3      -0.7598      9.4562    -54.7223          -0.7598      9.4562    -43.2128
          (     -80.2589     40.7351      0.8298 ) (     -69.3622     42.7512      0.7354 )
   18     1     -94.5354      0.0862     -0.1262         -85.0413      0.0862     -0.1262
          2      -0.0869    -91.3583     -0.9716          -0.0869    -79.6719     -0.9716
          3      -0.2428     10.2342    -54.4258          -0.2428     10.2342    -42.9163
          (     -80.1065     40.6833      0.8719 ) (     -69.2099     42.7013      0.7754 )
   19     1     -96.6652      0.0922      0.8103         -87.1712      0.0922      0.8103
          2      -0.0273    -90.8807      0.8076          -0.0273    -79.1943      0.8076
          3       1.3867     -2.6640    -55.4234           1.3867     -2.6640    -43.9139
          (     -80.9898     41.3251      0.7197 ) (     -70.0931     43.3377      0.6317 )
   20     1     -96.0361      0.2047     -0.6917         -86.5421      0.2047     -0.6917
          2      -0.1811    -91.0775     -0.9674          -0.1811    -79.3911     -0.9674
          3      -1.1038      6.1922    -55.0995          -1.1038      6.1922    -43.5900
          (     -80.7377     41.1654      0.7672 ) (     -69.8411     43.1796      0.6766 )
   21     1     -94.9803     -0.1940      0.5975         -85.4862     -0.1940      0.5975
          2       0.2082    -91.0740     -1.2857           0.2082    -79.3876     -1.2857
          3       0.7598      9.4562    -54.7223           0.7598      9.4562    -43.2128
          (     -80.2589     40.7351      0.8298 ) (     -69.3622     42.7512      0.7354 )
   22     1     -94.5354     -0.0862     -0.1262         -85.0413     -0.0862     -0.1262
          2       0.0869    -91.3583      0.9716           0.0869    -79.6719      0.9716
          3      -0.2428    -10.2342    -54.4258          -0.2428    -10.2342    -42.9163
          (     -80.1065     40.6833      0.8719 ) (     -69.2099     42.7013      0.7754 )
   23     1     -96.6652      0.0922     -0.8103         -87.1712      0.0922     -0.8103
          2      -0.0273    -90.8807     -0.8076          -0.0273    -79.1943     -0.8076
          3      -1.3867      2.6640    -55.4234          -1.3867      2.6640    -43.9139
          (     -80.9898     41.3251      0.7197 ) (     -70.0931     43.3377      0.6317 )
   24     1     -96.6652     -0.0922      0.8103         -87.1712     -0.0922      0.8103
          2       0.0273    -90.8807     -0.8076           0.0273    -79.1943     -0.8076
          3       1.3867      2.6640    -55.4234           1.3867      2.6640    -43.9139
          (     -80.9898     41.3251      0.7197 ) (     -70.0931     43.3377      0.6317 )
   25     1     -94.9803      0.1940     -0.5975         -85.4862      0.1940     -0.5975
          2      -0.2082    -91.0740     -1.2857          -0.2082    -79.3876     -1.2857
          3      -0.7598      9.4562    -54.7223          -0.7598      9.4562    -43.2128
          (     -80.2589     40.7351      0.8298 ) (     -69.3622     42.7512      0.7354 )
   26     1     -94.5354      0.0862      0.1262         -85.0413      0.0862      0.1262
          2      -0.0869    -91.3583      0.9716          -0.0869    -79.6719      0.9716
          3       0.2428    -10.2342    -54.4258           0.2428    -10.2342    -42.9163
          (     -80.1065     40.6833      0.8719 ) (     -69.2099     42.7013      0.7754 )
   27     1     -94.5354     -0.0862     -0.1262         -85.0413     -0.0862     -0.1262
          2       0.0869    -91.3583      0.9716           0.0869    -79.6719      0.9716
          3      -0.2428    -10.2342    -54.4258          -0.2428    -10.2342    -42.9163
          (     -80.1065     40.6833      0.8719 ) (     -69.2099     42.7013      0.7754 )
   28     1     -96.6652      0.0922      0.8103         -87.1712      0.0922      0.8103
          2      -0.0273    -90.8807      0.8076          -0.0273    -79.1943      0.8076
          3       1.3867     -2.6640    -55.4234           1.3867     -2.6640    -43.9139
          (     -80.9898     41.3251      0.7197 ) (     -70.0931     43.3377      0.6317 )
   29     1     -96.6652     -0.0922      0.8103         -87.1712     -0.0922      0.8103
          2       0.0273    -90.8807     -0.8076           0.0273    -79.1943     -0.8076
          3       1.3867      2.6640    -55.4234           1.3867      2.6640    -43.9139
          (     -80.9898     41.3251      0.7197 ) (     -70.0931     43.3377      0.6317 )
   30     1     -96.6652     -0.0922     -0.8103         -87.1712     -0.0922     -0.8103
          2       0.0273    -90.8807      0.8076           0.0273    -79.1943      0.8076
          3      -1.3867     -2.6640    -55.4234          -1.3867     -2.6640    -43.9139
          (     -80.9898     41.3251      0.7197 ) (     -70.0931     43.3377      0.6317 )
   31     1     -96.0361     -0.2047      0.6917         -86.5421     -0.2047      0.6917
          2       0.1811    -91.0775     -0.9674           0.1811    -79.3911     -0.9674
          3       1.1038      6.1922    -55.0995           1.1038      6.1922    -43.5900
          (     -80.7377     41.1654      0.7672 ) (     -69.8411     43.1796      0.6766 )
   32     1     -94.5354     -0.0862      0.1262         -85.0413     -0.0862      0.1262
          2       0.0869    -91.3583     -0.9716           0.0869    -79.6719     -0.9716
          3       0.2428     10.2342    -54.4258           0.2428     10.2342    -42.9163
          (     -80.1065     40.6833      0.8719 ) (     -69.2099     42.7013      0.7754 )
   33     1    7705.4885     14.3237     -2.3409        7714.9825     14.3237     -2.3409
          2      31.2994   6755.3560     33.9634          31.2994   6767.0423     33.9634
          3       1.5363     42.0093   6742.0141           1.5363     42.0093   6753.5236
          (    7067.6195    996.1449      0.8453 ) (    7078.5162    994.0576      0.8449 )
   34     1    7704.3958    -19.4871     -1.9895        7713.8898    -19.4871     -1.9895
          2     -46.2426   6758.5058    -18.2028         -46.2426   6770.1921    -18.2028
          3       1.0762    -22.3053   6740.3362           1.0762    -22.3053   6751.8457
          (    7067.7459    978.6600      0.9102 ) (    7078.6425    976.5939      0.9099 )
   35     1    7705.4885     14.3237     -2.3409        7714.9825     14.3237     -2.3409
          2      31.2994   6755.3560     33.9634          31.2994   6767.0423     33.9634
          3       1.5363     42.0093   6742.0141           1.5363     42.0093   6753.5236
          (    7067.6195    996.1449      0.8453 ) (    7078.5162    994.0576      0.8449 )
   36     1    7706.3155      7.4591     -1.7464        7715.8095      7.4591     -1.7464
          2      16.6198   6753.5730     43.0465          16.6198   6765.2593     43.0465
          3       0.9173     53.1565   6743.3037           0.9173     53.1565   6754.8132
          (    7067.7307   1006.4735      0.8078 ) (    7078.6274   1004.3795      0.8073 )
   37     1    7704.3547     20.1134      0.0000        7713.8487     20.1134      0.0000
          2      47.7785   6759.2634      0.0000          47.7785   6770.9498      0.0000
          3      -0.0000     -0.0000   6739.6691          -0.0000     -0.0000   6751.1785
          (    7067.7624    965.9033      0.9619 ) (    7078.6590    963.8907      0.9615 )
   38     1    7704.3958     19.4871     -1.9895        7713.8898     19.4871     -1.9895
          2      46.2426   6758.5058     18.2028          46.2426   6770.1921     18.2028
          3       1.0762     22.3053   6740.3362           1.0762     22.3053   6751.8457
          (    7067.7459    978.6600      0.9102 ) (    7078.6425    976.5939      0.9099 )
   39     1    7704.3958    -19.4871     -1.9895        7713.8898    -19.4871     -1.9895
          2     -46.2426   6758.5058    -18.2028         -46.2426   6770.1921    -18.2028
          3       1.0762    -22.3053   6740.3362           1.0762    -22.3053   6751.8457
          (    7067.7459    978.6600      0.9102 ) (    7078.6425    976.5939      0.9099 )
   40     1    7706.3155      7.4591     -1.7464        7715.8095      7.4591     -1.7464
          2      16.6198   6753.5730     43.0465          16.6198   6765.2593     43.0465
          3       0.9173     53.1565   6743.3037           0.9173     53.1565   6754.8132
          (    7067.7307   1006.4735      0.8078 ) (    7078.6274   1004.3795      0.8073 )
   41     1    7704.3547    -20.1134      0.0000        7713.8487    -20.1134      0.0000
          2     -47.7785   6759.2634      0.0000         -47.7785   6770.9498      0.0000
          3      -0.0000      0.0000   6739.6691          -0.0000      0.0000   6751.1785
          (    7067.7624    965.9033      0.9619 ) (    7078.6590    963.8907      0.9615 )
   42     1    7704.3547    -20.1134      0.0000        7713.8487    -20.1134      0.0000
          2     -47.7785   6759.2634      0.0000         -47.7785   6770.9498      0.0000
          3      -0.0000      0.0000   6739.6691          -0.0000      0.0000   6751.1785
          (    7067.7624    965.9033      0.9619 ) (    7078.6590    963.8907      0.9615 )
   43     1    7704.3547     20.1134      0.0000        7713.8487     20.1134      0.0000
          2      47.7785   6759.2634      0.0000          47.7785   6770.9498      0.0000
          3      -0.0000     -0.0000   6739.6691          -0.0000     -0.0000   6751.1785
          (    7067.7624    965.9033      0.9619 ) (    7078.6590    963.8907      0.9615 )
   44     1    7706.3155     -7.4591      1.7464        7715.8095     -7.4591      1.7464
          2     -16.6198   6753.5730     43.0465         -16.6198   6765.2593     43.0465
          3      -0.9173     53.1565   6743.3037          -0.9173     53.1565   6754.8132
          (    7067.7307   1006.4735      0.8078 ) (    7078.6274   1004.3795      0.8073 )
   45     1    7704.3958     19.4871     -1.9895        7713.8898     19.4871     -1.9895
          2      46.2426   6758.5058     18.2028          46.2426   6770.1921     18.2028
          3       1.0762     22.3053   6740.3362           1.0762     22.3053   6751.8457
          (    7067.7459    978.6600      0.9102 ) (    7078.6425    976.5939      0.9099 )
   46     1    7705.4885    -14.3237     -2.3409        7714.9825    -14.3237     -2.3409
          2     -31.2994   6755.3560    -33.9634         -31.2994   6767.0423    -33.9634
          3       1.5363    -42.0093   6742.0141           1.5363    -42.0093   6753.5236
          (    7067.6195    996.1449      0.8453 ) (    7078.5162    994.0576      0.8449 )
   47     1    7705.4885    -14.3237      2.3409        7714.9825    -14.3237      2.3409
          2     -31.2994   6755.3560     33.9634         -31.2994   6767.0423     33.9634
          3      -1.5363     42.0093   6742.0141          -1.5363     42.0093   6753.5236
          (    7067.6195    996.1449      0.8453 ) (    7078.5162    994.0576      0.8449 )
   48     1    7705.4885     14.3237      2.3409        7714.9825     14.3237      2.3409
          2      31.2994   6755.3560    -33.9634          31.2994   6767.0423    -33.9634
          3      -1.5363    -42.0093   6742.0141          -1.5363    -42.0093   6753.5236
          (    7067.6195    996.1449      0.8453 ) (    7078.5162    994.0576      0.8449 )
   49     1    7706.9192      0.0000      0.0000        7716.4133      0.0000      0.0000
          2       0.0000   6752.0507     48.9458           0.0000   6763.7370     48.9458
          3       0.0000     60.6939   6744.3258           0.0000     60.6939   6755.8353
          (    7067.7652   1013.6867      0.7831 ) (    7078.6619   1011.5891      0.7827 )
   50     1    7705.4885    -14.3237     -2.3409        7714.9825    -14.3237     -2.3409
          2     -31.2994   6755.3560    -33.9634         -31.2994   6767.0423    -33.9634
          3       1.5363    -42.0093   6742.0141           1.5363    -42.0093   6753.5236
          (    7067.6195    996.1449      0.8453 ) (    7078.5162    994.0576      0.8449 )
   51     1    7706.9192      0.0000     -0.0000        7716.4133      0.0000     -0.0000
          2       0.0000   6752.0507    -48.9458           0.0000   6763.7370    -48.9458
          3      -0.0000    -60.6939   6744.3258          -0.0000    -60.6939   6755.8353
          (    7067.7652   1013.6867      0.7831 ) (    7078.6619   1011.5891      0.7827 )
   52     1    7706.9192      0.0000      0.0000        7716.4133      0.0000      0.0000
          2       0.0000   6752.0507     48.9458           0.0000   6763.7370     48.9458
          3       0.0000     60.6939   6744.3258           0.0000     60.6939   6755.8353
          (    7067.7652   1013.6867      0.7831 ) (    7078.6619   1011.5891      0.7827 )
   53     1    7706.3155      7.4591      1.7464        7715.8095      7.4591      1.7464
          2      16.6198   6753.5730    -43.0465          16.6198   6765.2593    -43.0465
          3      -0.9173    -53.1565   6743.3037          -0.9173    -53.1565   6754.8132
          (    7067.7307   1006.4735      0.8078 ) (    7078.6274   1004.3795      0.8073 )
   54     1    7706.9192      0.0000     -0.0000        7716.4133      0.0000     -0.0000
          2       0.0000   6752.0507    -48.9458           0.0000   6763.7370    -48.9458
          3      -0.0000    -60.6939   6744.3258          -0.0000    -60.6939   6755.8353
          (    7067.7652   1013.6867      0.7831 ) (    7078.6619   1011.5891      0.7827 )
   55     1    7704.3958     19.4871      1.9895        7713.8898     19.4871      1.9895
          2      46.2426   6758.5058    -18.2028          46.2426   6770.1921    -18.2028
          3      -1.0762    -22.3053   6740.3362          -1.0762    -22.3053   6751.8457
          (    7067.7459    978.6600      0.9102 ) (    7078.6425    976.5939      0.9099 )
   56     1    7704.3958    -19.4871      1.9895        7713.8898    -19.4871      1.9895
          2     -46.2426   6758.5058     18.2028         -46.2426   6770.1921     18.2028
          3      -1.0762     22.3053   6740.3362          -1.0762     22.3053   6751.8457
          (    7067.7459    978.6600      0.9102 ) (    7078.6425    976.5939      0.9099 )
   57     1    7706.3155      7.4591      1.7464        7715.8095      7.4591      1.7464
          2      16.6198   6753.5730    -43.0465          16.6198   6765.2593    -43.0465
          3      -0.9173    -53.1565   6743.3037          -0.9173    -53.1565   6754.8132
          (    7067.7307   1006.4735      0.8078 ) (    7078.6274   1004.3795      0.8073 )
   58     1    7705.4885     14.3237      2.3409        7714.9825     14.3237      2.3409
          2      31.2994   6755.3560    -33.9634          31.2994   6767.0423    -33.9634
          3      -1.5363    -42.0093   6742.0141          -1.5363    -42.0093   6753.5236
          (    7067.6195    996.1449      0.8453 ) (    7078.5162    994.0576      0.8449 )
   59     1    7705.4885    -14.3237      2.3409        7714.9825    -14.3237      2.3409
          2     -31.2994   6755.3560     33.9634         -31.2994   6767.0423     33.9634
          3      -1.5363     42.0093   6742.0141          -1.5363     42.0093   6753.5236
          (    7067.6195    996.1449      0.8453 ) (    7078.5162    994.0576      0.8449 )
   60     1    7704.3958    -19.4871      1.9895        7713.8898    -19.4871      1.9895
          2     -46.2426   6758.5058     18.2028         -46.2426   6770.1921     18.2028
          3      -1.0762     22.3053   6740.3362          -1.0762     22.3053   6751.8457
          (    7067.7459    978.6600      0.9102 ) (    7078.6425    976.5939      0.9099 )
   61     1    7706.3155     -7.4591      1.7464        7715.8095     -7.4591      1.7464
          2     -16.6198   6753.5730     43.0465         -16.6198   6765.2593     43.0465
          3      -0.9173     53.1565   6743.3037          -0.9173     53.1565   6754.8132
          (    7067.7307   1006.4735      0.8078 ) (    7078.6274   1004.3795      0.8073 )
   62     1    7704.3958     19.4871      1.9895        7713.8898     19.4871      1.9895
          2      46.2426   6758.5058    -18.2028          46.2426   6770.1921    -18.2028
          3      -1.0762    -22.3053   6740.3362          -1.0762    -22.3053   6751.8457
          (    7067.7459    978.6600      0.9102 ) (    7078.6425    976.5939      0.9099 )
   63     1    7706.3155     -7.4591     -1.7464        7715.8095     -7.4591     -1.7464
          2     -16.6198   6753.5730    -43.0465         -16.6198   6765.2593    -43.0465
          3       0.9173    -53.1565   6743.3037           0.9173    -53.1565   6754.8132
          (    7067.7307   1006.4735      0.8078 ) (    7078.6274   1004.3795      0.8073 )
   64     1    7706.3155     -7.4591     -1.7464        7715.8095     -7.4591     -1.7464
          2     -16.6198   6753.5730    -43.0465         -16.6198   6765.2593    -43.0465
          3       0.9173    -53.1565   6743.3037           0.9173    -53.1565   6754.8132
          (    7067.7307   1006.4735      0.8078 ) (    7078.6274   1004.3795      0.8073 )
```

The susceptibility's mean is -543.5. For a cell of 1275.2 Å³ that is -0.708×10⁻⁶ by volume, so the sample's own field adds −(8π/3) × (-0.708) = 5.93 ppm. Atom 1's tensor without that term has the diagonal -96.67, -90.88, -55.42, whose mean is -80.99. With the term, and averaged over like atoms, O1 has -75.06 ppm. Like atoms differ by at most 0.00 ppm before they are averaged.

| Site | σ₁₁ | σ₂₂ | σ₃₃ | Isotropic |
| --- | --- | --- | --- | --- |
| O1 | -92.4 | -84.1 | -48.7 | -75.1 |
| O2 | -91.8 | -84.5 | -48.2 | -74.8 |
| O3 | -90.3 | -85.1 | -47.1 | -74.2 |
| O4 | -90.7 | -84.7 | -47.6 | -74.3 |
| Pb1 | 6716.6 | 6793.7 | 7710.3 | 7073.5 |
| Pb2 | 6733.6 | 6777.6 | 7709.8 | 7073.7 |
| Pb3 | 6706.7 | 6803.5 | 7710.7 | 7073.7 |
| Pb4 | 6746.4 | 6764.8 | 7709.9 | 7073.7 |
| Pb5 | 6700.0 | 6809.9 | 7711.2 | 7073.7 |

The coarser mesh makes the crystal repeat after at least 10 Å, with 4 k-points. On it r²SCAN-L's least direct gap is 3.01 eV. VASP's susceptibility, in 10⁻⁶ cm³ per mole of cells, and its tensors, in ppm, are:

```
Approximate magnetic susceptibility, vGv (10^-6 cm^3/mole)
     1       -347.967099          0.000000          0.000000
     2         -0.000000       -588.107201          0.000000
     3          0.000000          0.000000       -687.169400

CSA tensor (J. Mason, Solid State Nucl. Magn. Reson. 2, 285 (1993))
  for chemical shielding  (including the isotropic core contribution)
  BDIR labels direction of applied magnetic field (i.e. B0)
  For BDIR==1, B0 along x-axis, etc.
  Induced field listed along cartesian directions for each BDIR
 ------------------------------------------------------------------------------------------
                 EXCLUDING G=0 CONTRIBUTION              INCLUDING G=0 CONTRIBUTION
 ------------------------------------------------------------------------------------------
  ion  BDIR            X           Y           Z                X           Y           Z
          (   iso_shield        span        skew ) (   iso_shield        span        skew )
 ------------------------------------------------------------------------------------------
    1     1    -128.5773      0.4072      5.9830        -119.2447      0.4072      5.9830
          2       0.0643   -148.7212      0.0017           0.0643   -137.2591      0.0017
          3      -0.6110     -3.4334     31.7386          -0.6110     -3.4334     44.1342
          (     -81.8533    180.5407      0.7771 ) (     -70.7899    181.4736      0.8017 )
    2     1    -128.8857      1.1461     -4.9631        -119.5531      1.1461     -4.9631
          2       0.1047   -149.0479      0.8392           0.1047   -137.5858      0.8392
          3       0.4345      7.7463     31.9635           0.4345      7.7463     44.3591
          (     -81.9900    181.2690      0.7763 ) (     -70.9266    182.2036      0.8007 )
    3     1    -128.8857     -1.1461      4.9631        -119.5531     -1.1461      4.9631
          2      -0.1047   -149.0479      0.8392          -0.1047   -137.5858      0.8392
          3      -0.4345      7.7463     31.9635          -0.4345      7.7463     44.3591
          (     -81.9900    181.2690      0.7763 ) (     -70.9266    182.2036      0.8007 )
    4     1    -128.8857     -1.1461     -4.9631        -119.5531     -1.1461     -4.9631
          2      -0.1047   -149.0479     -0.8392          -0.1047   -137.5858     -0.8392
          3       0.4345     -7.7463     31.9635           0.4345     -7.7463     44.3591
          (     -81.9900    181.2690      0.7763 ) (     -70.9266    182.2036      0.8007 )
    5     1    -128.8857      1.1461      4.9631        -119.5531      1.1461      4.9631
          2       0.1047   -149.0479     -0.8392           0.1047   -137.5858     -0.8392
          3      -0.4345     -7.7463     31.9635          -0.4345     -7.7463     44.3591
          (     -81.9900    181.2690      0.7763 ) (     -70.9266    182.2036      0.8007 )
    6     1    -128.5773     -0.4072      5.9830        -119.2447     -0.4072      5.9830
          2      -0.0643   -148.7212     -0.0017          -0.0643   -137.2591     -0.0017
          3      -0.6110      3.4334     31.7386          -0.6110      3.4334     44.1342
          (     -81.8533    180.5407      0.7771 ) (     -70.7899    181.4736      0.8017 )
    7     1    -128.8857      1.1461      4.9631        -119.5531      1.1461      4.9631
          2       0.1047   -149.0479     -0.8392           0.1047   -137.5858     -0.8392
          3      -0.4345     -7.7463     31.9635          -0.4345     -7.7463     44.3591
          (     -81.9900    181.2690      0.7763 ) (     -70.9266    182.2036      0.8007 )
    8     1    -129.2819     -0.4472     -1.1679        -119.9494     -0.4472     -1.1679
          2      -0.1015   -149.5685     -1.8245          -0.1015   -138.1065     -1.8245
          3       0.0720    -12.7806     32.3539           0.0720    -12.7806     44.7494
          (     -82.1655    182.5137      0.7744 ) (     -71.1021    183.4447      0.7988 )
    9     1    -128.8341      1.3555      3.5298        -119.5015      1.3555      3.5298
          2       0.1126   -149.0370     -1.4248           0.1126   -137.5750     -1.4248
          3      -0.5667    -11.9134     32.1509          -0.5667    -11.9134     44.5465
          (     -81.9067    181.7217      0.7744 ) (     -70.8433    182.6560      0.7988 )
   10     1    -128.8857     -1.1461     -4.9631        -119.5531     -1.1461     -4.9631
          2      -0.1047   -149.0479     -0.8392          -0.1047   -137.5858     -0.8392
          3       0.4345     -7.7463     31.9635           0.4345     -7.7463     44.3591
          (     -81.9900    181.2690      0.7763 ) (     -70.9266    182.2036      0.8007 )
   11     1    -128.8341      1.3555      3.5298        -119.5015      1.3555      3.5298
          2       0.1126   -149.0370     -1.4248           0.1126   -137.5750     -1.4248
          3      -0.5667    -11.9134     32.1509          -0.5667    -11.9134     44.5465
          (     -81.9067    181.7217      0.7744 ) (     -70.8433    182.6560      0.7988 )
   12     1    -128.8341     -1.3555     -3.5298        -119.5015     -1.3555     -3.5298
          2      -0.1126   -149.0370     -1.4248          -0.1126   -137.5750     -1.4248
          3       0.5667    -11.9134     32.1509           0.5667    -11.9134     44.5465
          (     -81.9067    181.7217      0.7744 ) (     -70.8433    182.6560      0.7988 )
   13     1    -129.2819      0.4472     -1.1679        -119.9494      0.4472     -1.1679
          2       0.1015   -149.5685      1.8245           0.1015   -138.1065      1.8245
          3       0.0720     12.7806     32.3539           0.0720     12.7806     44.7494
          (     -82.1655    182.5137      0.7744 ) (     -71.1021    183.4447      0.7988 )
   14     1    -128.8341     -1.3555     -3.5298        -119.5015     -1.3555     -3.5298
          2      -0.1126   -149.0370     -1.4248          -0.1126   -137.5750     -1.4248
          3       0.5667    -11.9134     32.1509           0.5667    -11.9134     44.5465
          (     -81.9067    181.7217      0.7744 ) (     -70.8433    182.6560      0.7988 )
   15     1    -128.8341      1.3555     -3.5298        -119.5015      1.3555     -3.5298
          2       0.1126   -149.0370      1.4248           0.1126   -137.5750      1.4248
          3       0.5667     11.9134     32.1509           0.5667     11.9134     44.5465
          (     -81.9067    181.7217      0.7744 ) (     -70.8433    182.6560      0.7988 )
   16     1    -129.2819     -0.4472      1.1679        -119.9494     -0.4472      1.1679
          2      -0.1015   -149.5685      1.8245          -0.1015   -138.1065      1.8245
          3      -0.0720     12.7806     32.3539          -0.0720     12.7806     44.7494
          (     -82.1655    182.5137      0.7744 ) (     -71.1021    183.4447      0.7988 )
   17     1    -128.8341     -1.3555      3.5298        -119.5015     -1.3555      3.5298
          2      -0.1126   -149.0370      1.4248          -0.1126   -137.5750      1.4248
          3      -0.5667     11.9134     32.1509          -0.5667     11.9134     44.5465
          (     -81.9067    181.7217      0.7744 ) (     -70.8433    182.6560      0.7988 )
   18     1    -129.2819     -0.4472      1.1679        -119.9494     -0.4472      1.1679
          2      -0.1015   -149.5685      1.8245          -0.1015   -138.1065      1.8245
          3      -0.0720     12.7806     32.3539          -0.0720     12.7806     44.7494
          (     -82.1655    182.5137      0.7744 ) (     -71.1021    183.4447      0.7988 )
   19     1    -128.5773     -0.4072     -5.9830        -119.2447     -0.4072     -5.9830
          2      -0.0643   -148.7212      0.0017          -0.0643   -137.2591      0.0017
          3       0.6110     -3.4334     31.7386           0.6110     -3.4334     44.1342
          (     -81.8533    180.5407      0.7771 ) (     -70.7899    181.4736      0.8017 )
   20     1    -128.8857     -1.1461      4.9631        -119.5531     -1.1461      4.9631
          2      -0.1047   -149.0479      0.8392          -0.1047   -137.5858      0.8392
          3      -0.4345      7.7463     31.9635          -0.4345      7.7463     44.3591
          (     -81.9900    181.2690      0.7763 ) (     -70.9266    182.2036      0.8007 )
   21     1    -128.8341      1.3555     -3.5298        -119.5015      1.3555     -3.5298
          2       0.1126   -149.0370      1.4248           0.1126   -137.5750      1.4248
          3       0.5667     11.9134     32.1509           0.5667     11.9134     44.5465
          (     -81.9067    181.7217      0.7744 ) (     -70.8433    182.6560      0.7988 )
   22     1    -129.2819      0.4472      1.1679        -119.9494      0.4472      1.1679
          2       0.1015   -149.5685     -1.8245           0.1015   -138.1065     -1.8245
          3      -0.0720    -12.7806     32.3539          -0.0720    -12.7806     44.7494
          (     -82.1655    182.5137      0.7744 ) (     -71.1021    183.4447      0.7988 )
   23     1    -128.5773     -0.4072      5.9830        -119.2447     -0.4072      5.9830
          2      -0.0643   -148.7212     -0.0017          -0.0643   -137.2591     -0.0017
          3      -0.6110      3.4334     31.7386          -0.6110      3.4334     44.1342
          (     -81.8533    180.5407      0.7771 ) (     -70.7899    181.4736      0.8017 )
   24     1    -128.5773      0.4072     -5.9830        -119.2447      0.4072     -5.9830
          2       0.0643   -148.7212     -0.0017           0.0643   -137.2591     -0.0017
          3       0.6110      3.4334     31.7386           0.6110      3.4334     44.1342
          (     -81.8533    180.5407      0.7771 ) (     -70.7899    181.4736      0.8017 )
   25     1    -128.8341     -1.3555      3.5298        -119.5015     -1.3555      3.5298
          2      -0.1126   -149.0370      1.4248          -0.1126   -137.5750      1.4248
          3      -0.5667     11.9134     32.1509          -0.5667     11.9134     44.5465
          (     -81.9067    181.7217      0.7744 ) (     -70.8433    182.6560      0.7988 )
   26     1    -129.2819     -0.4472     -1.1679        -119.9494     -0.4472     -1.1679
          2      -0.1015   -149.5685     -1.8245          -0.1015   -138.1065     -1.8245
          3       0.0720    -12.7806     32.3539           0.0720    -12.7806     44.7494
          (     -82.1655    182.5137      0.7744 ) (     -71.1021    183.4447      0.7988 )
   27     1    -129.2819      0.4472      1.1679        -119.9494      0.4472      1.1679
          2       0.1015   -149.5685     -1.8245           0.1015   -138.1065     -1.8245
          3      -0.0720    -12.7806     32.3539          -0.0720    -12.7806     44.7494
          (     -82.1655    182.5137      0.7744 ) (     -71.1021    183.4447      0.7988 )
   28     1    -128.5773     -0.4072     -5.9830        -119.2447     -0.4072     -5.9830
          2      -0.0643   -148.7212      0.0017          -0.0643   -137.2591      0.0017
          3       0.6110     -3.4334     31.7386           0.6110     -3.4334     44.1342
          (     -81.8533    180.5407      0.7771 ) (     -70.7899    181.4736      0.8017 )
   29     1    -128.5773      0.4072     -5.9830        -119.2447      0.4072     -5.9830
          2       0.0643   -148.7212     -0.0017           0.0643   -137.2591     -0.0017
          3       0.6110      3.4334     31.7386           0.6110      3.4334     44.1342
          (     -81.8533    180.5407      0.7771 ) (     -70.7899    181.4736      0.8017 )
   30     1    -128.5773      0.4072      5.9830        -119.2447      0.4072      5.9830
          2       0.0643   -148.7212      0.0017           0.0643   -137.2591      0.0017
          3      -0.6110     -3.4334     31.7386          -0.6110     -3.4334     44.1342
          (     -81.8533    180.5407      0.7771 ) (     -70.7899    181.4736      0.8017 )
   31     1    -128.8857      1.1461     -4.9631        -119.5531      1.1461     -4.9631
          2       0.1047   -149.0479      0.8392           0.1047   -137.5858      0.8392
          3       0.4345      7.7463     31.9635           0.4345      7.7463     44.3591
          (     -81.9900    181.2690      0.7763 ) (     -70.9266    182.2036      0.8007 )
   32     1    -129.2819      0.4472     -1.1679        -119.9494      0.4472     -1.1679
          2       0.1015   -149.5685      1.8245           0.1015   -138.1065      1.8245
          3       0.0720     12.7806     32.3539           0.0720     12.7806     44.7494
          (     -82.1655    182.5137      0.7744 ) (     -71.1021    183.4447      0.7988 )
   33     1    7791.8559     15.4186     -6.2534        7801.1885     15.4186     -6.2534
          2      35.2911   6718.0338     31.8747          35.2911   6729.4959     31.8747
          3       0.0946     56.9932   6633.1800           0.0946     56.9932   6645.5756
          (    7047.6899   1178.4269      0.7920 ) (    7058.7533   1175.5121      0.7926 )
   34     1    7790.1805    -20.4670     -5.0446        7799.5131    -20.4670     -5.0446
          2     -52.1814   6720.7764    -16.7551         -52.1814   6732.2384    -16.7551
          3      -0.0463    -30.3173   6629.7278          -0.0463    -30.3173   6642.1234
          (    7046.8949   1167.5179      0.8262 ) (    7057.9583   1164.5116      0.8271 )
   35     1    7791.8559     15.4186     -6.2534        7801.1885     15.4186     -6.2534
          2      35.2911   6718.0338     31.8747          35.2911   6729.4959     31.8747
          3       0.0946     56.9932   6633.1800           0.0946     56.9932   6645.5756
          (    7047.6899   1178.4269      0.7920 ) (    7058.7533   1175.5121      0.7926 )
   36     1    7793.0210      8.0585     -4.4338        7802.3536      8.0585     -4.4338
          2      18.6934   6716.7490     40.1980          18.6934   6728.2110     40.1980
          3      -0.0636     72.0498   6636.2246          -0.0636     72.0498   6648.6202
          (    7048.6649   1185.8299      0.7671 ) (    7059.7282   1182.9636      0.7675 )
   37     1    7790.1541     21.2705      0.0000        7799.4867     21.2705      0.0000
          2      53.8947   6721.1895      0.0000          53.8947   6732.6516      0.0000
          3       0.0000      0.0000   6627.9221           0.0000      0.0000   6640.3177
          (    7046.4219   1163.5517      0.8420 ) (    7057.4853   1160.4913      0.8432 )
   38     1    7790.1805     20.4670     -5.0446        7799.5131     20.4670     -5.0446
          2      52.1814   6720.7764     16.7551          52.1814   6732.2384     16.7551
          3      -0.0463     30.3173   6629.7278          -0.0463     30.3173   6642.1234
          (    7046.8949   1167.5179      0.8262 ) (    7057.9583   1164.5116      0.8271 )
   39     1    7790.1805    -20.4670     -5.0446        7799.5131    -20.4670     -5.0446
          2     -52.1814   6720.7764    -16.7551         -52.1814   6732.2384    -16.7551
          3      -0.0463    -30.3173   6629.7278          -0.0463    -30.3173   6642.1234
          (    7046.8949   1167.5179      0.8262 ) (    7057.9583   1164.5116      0.8271 )
   40     1    7793.0210      8.0585     -4.4338        7802.3536      8.0585     -4.4338
          2      18.6934   6716.7490     40.1980          18.6934   6728.2110     40.1980
          3      -0.0636     72.0498   6636.2246          -0.0636     72.0498   6648.6202
          (    7048.6649   1185.8299      0.7671 ) (    7059.7282   1182.9636      0.7675 )
   41     1    7790.1541    -21.2705      0.0000        7799.4867    -21.2705      0.0000
          2     -53.8947   6721.1895      0.0000         -53.8947   6732.6516      0.0000
          3       0.0000      0.0000   6627.9221           0.0000      0.0000   6640.3177
          (    7046.4219   1163.5517      0.8420 ) (    7057.4853   1160.4913      0.8432 )
   42     1    7790.1541    -21.2705      0.0000        7799.4867    -21.2705      0.0000
          2     -53.8947   6721.1895      0.0000         -53.8947   6732.6516      0.0000
          3       0.0000      0.0000   6627.9221           0.0000      0.0000   6640.3177
          (    7046.4219   1163.5517      0.8420 ) (    7057.4853   1160.4913      0.8432 )
   43     1    7790.1541     21.2705      0.0000        7799.4867     21.2705      0.0000
          2      53.8947   6721.1895      0.0000          53.8947   6732.6516      0.0000
          3       0.0000      0.0000   6627.9221           0.0000      0.0000   6640.3177
          (    7046.4219   1163.5517      0.8420 ) (    7057.4853   1160.4913      0.8432 )
   44     1    7793.0210     -8.0585      4.4338        7802.3536     -8.0585      4.4338
          2     -18.6934   6716.7490     40.1980         -18.6934   6728.2110     40.1980
          3       0.0636     72.0498   6636.2246           0.0636     72.0498   6648.6202
          (    7048.6649   1185.8299      0.7671 ) (    7059.7282   1182.9636      0.7675 )
   45     1    7790.1805     20.4670     -5.0446        7799.5131     20.4670     -5.0446
          2      52.1814   6720.7764     16.7551          52.1814   6732.2384     16.7551
          3      -0.0463     30.3173   6629.7278          -0.0463     30.3173   6642.1234
          (    7046.8949   1167.5179      0.8262 ) (    7057.9583   1164.5116      0.8271 )
   46     1    7791.8559    -15.4186     -6.2534        7801.1885    -15.4186     -6.2534
          2     -35.2911   6718.0338    -31.8747         -35.2911   6729.4959    -31.8747
          3       0.0946    -56.9932   6633.1800           0.0946    -56.9932   6645.5756
          (    7047.6899   1178.4269      0.7920 ) (    7058.7533   1175.5121      0.7926 )
   47     1    7791.8559    -15.4186      6.2534        7801.1885    -15.4186      6.2534
          2     -35.2911   6718.0338     31.8747         -35.2911   6729.4959     31.8747
          3      -0.0946     56.9932   6633.1800          -0.0946     56.9932   6645.5756
          (    7047.6899   1178.4269      0.7920 ) (    7058.7533   1175.5121      0.7926 )
   48     1    7791.8559     15.4186      6.2534        7801.1885     15.4186      6.2534
          2      35.2911   6718.0338    -31.8747          35.2911   6729.4959    -31.8747
          3      -0.0946    -56.9932   6633.1800          -0.0946    -56.9932   6645.5756
          (    7047.6899   1178.4269      0.7920 ) (    7058.7533   1175.5121      0.7926 )
   49     1    7793.6531      0.0000      0.0000        7802.9857     -0.0000      0.0000
          2       0.0000   6715.8405     46.0169           0.0000   6727.3025     46.0169
          3      -0.0000     82.2479   6638.8132          -0.0000     82.2479   6651.2088
          (    7049.4356   1191.1344      0.7488 ) (    7060.4990   1188.2990      0.7490 )
   50     1    7791.8559    -15.4186     -6.2534        7801.1885    -15.4186     -6.2534
          2     -35.2911   6718.0338    -31.8747         -35.2911   6729.4959    -31.8747
          3       0.0946    -56.9932   6633.1800           0.0946    -56.9932   6645.5756
          (    7047.6899   1178.4269      0.7920 ) (    7058.7533   1175.5121      0.7926 )
   51     1    7793.6531      0.0000      0.0000        7802.9857     -0.0000      0.0000
          2      -0.0000   6715.8405    -46.0169          -0.0000   6727.3025    -46.0169
          3       0.0000    -82.2479   6638.8132           0.0000    -82.2479   6651.2088
          (    7049.4356   1191.1344      0.7488 ) (    7060.4990   1188.2990      0.7490 )
   52     1    7793.6531      0.0000     -0.0000        7802.9857     -0.0000     -0.0000
          2       0.0000   6715.8405     46.0169           0.0000   6727.3025     46.0169
          3       0.0000     82.2479   6638.8132           0.0000     82.2479   6651.2088
          (    7049.4356   1191.1344      0.7488 ) (    7060.4990   1188.2990      0.7490 )
   53     1    7793.0210      8.0585      4.4338        7802.3536      8.0585      4.4338
          2      18.6934   6716.7490    -40.1980          18.6934   6728.2110    -40.1980
          3       0.0636    -72.0498   6636.2246           0.0636    -72.0498   6648.6202
          (    7048.6649   1185.8299      0.7671 ) (    7059.7282   1182.9636      0.7675 )
   54     1    7793.6531      0.0000      0.0000        7802.9857     -0.0000      0.0000
          2      -0.0000   6715.8405    -46.0169          -0.0000   6727.3025    -46.0169
          3       0.0000    -82.2479   6638.8132           0.0000    -82.2479   6651.2088
          (    7049.4356   1191.1344      0.7488 ) (    7060.4990   1188.2990      0.7490 )
   55     1    7790.1805     20.4670      5.0446        7799.5131     20.4670      5.0446
          2      52.1814   6720.7764    -16.7551          52.1814   6732.2384    -16.7551
          3       0.0463    -30.3173   6629.7278           0.0463    -30.3173   6642.1234
          (    7046.8949   1167.5179      0.8262 ) (    7057.9583   1164.5116      0.8271 )
   56     1    7790.1805    -20.4670      5.0446        7799.5131    -20.4670      5.0446
          2     -52.1814   6720.7764     16.7551         -52.1814   6732.2384     16.7551
          3       0.0463     30.3173   6629.7278           0.0463     30.3173   6642.1234
          (    7046.8949   1167.5179      0.8262 ) (    7057.9583   1164.5116      0.8271 )
   57     1    7793.0210      8.0585      4.4338        7802.3536      8.0585      4.4338
          2      18.6934   6716.7490    -40.1980          18.6934   6728.2110    -40.1980
          3       0.0636    -72.0498   6636.2246           0.0636    -72.0498   6648.6202
          (    7048.6649   1185.8299      0.7671 ) (    7059.7282   1182.9636      0.7675 )
   58     1    7791.8559     15.4186      6.2534        7801.1885     15.4186      6.2534
          2      35.2911   6718.0338    -31.8747          35.2911   6729.4959    -31.8747
          3      -0.0946    -56.9932   6633.1800          -0.0946    -56.9932   6645.5756
          (    7047.6899   1178.4269      0.7920 ) (    7058.7533   1175.5121      0.7926 )
   59     1    7791.8559    -15.4186      6.2534        7801.1885    -15.4186      6.2534
          2     -35.2911   6718.0338     31.8747         -35.2911   6729.4959     31.8747
          3      -0.0946     56.9932   6633.1800          -0.0946     56.9932   6645.5756
          (    7047.6899   1178.4269      0.7920 ) (    7058.7533   1175.5121      0.7926 )
   60     1    7790.1805    -20.4670      5.0446        7799.5131    -20.4670      5.0446
          2     -52.1814   6720.7764     16.7551         -52.1814   6732.2384     16.7551
          3       0.0463     30.3173   6629.7278           0.0463     30.3173   6642.1234
          (    7046.8949   1167.5179      0.8262 ) (    7057.9583   1164.5116      0.8271 )
   61     1    7793.0210     -8.0585      4.4338        7802.3536     -8.0585      4.4338
          2     -18.6934   6716.7490     40.1980         -18.6934   6728.2110     40.1980
          3       0.0636     72.0498   6636.2246           0.0636     72.0498   6648.6202
          (    7048.6649   1185.8299      0.7671 ) (    7059.7282   1182.9636      0.7675 )
   62     1    7790.1805     20.4670      5.0446        7799.5131     20.4670      5.0446
          2      52.1814   6720.7764    -16.7551          52.1814   6732.2384    -16.7551
          3       0.0463    -30.3173   6629.7278           0.0463    -30.3173   6642.1234
          (    7046.8949   1167.5179      0.8262 ) (    7057.9583   1164.5116      0.8271 )
   63     1    7793.0210     -8.0585     -4.4338        7802.3536     -8.0585     -4.4338
          2     -18.6934   6716.7490    -40.1980         -18.6934   6728.2110    -40.1980
          3      -0.0636    -72.0498   6636.2246          -0.0636    -72.0498   6648.6202
          (    7048.6649   1185.8299      0.7671 ) (    7059.7282   1182.9636      0.7675 )
   64     1    7793.0210     -8.0585     -4.4338        7802.3536     -8.0585     -4.4338
          2     -18.6934   6716.7490    -40.1980         -18.6934   6728.2110    -40.1980
          3      -0.0636    -72.0498   6636.2246          -0.0636    -72.0498   6648.6202
          (    7048.6649   1185.8299      0.7671 ) (    7059.7282   1182.9636      0.7675 )
```

The susceptibility's mean is -541.1. For a cell of 1275.2 Å³ that is -0.705×10⁻⁶ by volume, so the sample's own field adds −(8π/3) × (-0.705) = 5.90 ppm. Atom 1's tensor without that term has the diagonal -128.58, -148.72, 31.74, whose mean is -81.85. With the term, and averaged over like atoms, O1 has -75.95 ppm. Like atoms differ by at most 0.00 ppm before they are averaged.

| Site | σ₁₁ | σ₂₂ | σ₃₃ | Isotropic |
| --- | --- | --- | --- | --- |
| O1 | -142.3 | -124.8 | 39.3 | -76.0 |
| O2 | -142.8 | -125.1 | 39.6 | -76.1 |
| O3 | -143.4 | -125.5 | 40.1 | -76.3 |
| O4 | -142.9 | -125.0 | 39.9 | -76.0 |
| Pb1 | 6621.4 | 6743.2 | 7796.3 | 7053.6 |
| Pb2 | 6631.3 | 6731.8 | 7795.2 | 7052.8 |
| Pb3 | 6614.6 | 6752.1 | 7797.0 | 7054.6 |
| Pb4 | 6635.4 | 6726.3 | 7795.3 | 7052.3 |
| Pb5 | 6609.8 | 6758.8 | 7797.4 | 7055.3 |

| Site | Atoms | Isotropic shielding (ppm) | Span (ppm) | Skew |
| --- | --- | --- | --- | --- |
| O1 | 8 | -75.1 ± 0.9 | 43.7 ± 137.9 | +0.62 |
| O2 | 8 | -74.8 ± 1.3 | 43.6 ± 138.8 | +0.66 |
| O3 | 8 | -74.2 ± 2.1 | 43.1 ± 140.5 | +0.76 |
| O4 | 8 | -74.3 ± 1.7 | 43.2 ± 139.6 | +0.72 |
| Pb1 | 8 | 7073.5 ± 20.0 | 993.7 ± 181.2 | +0.84 |
| Pb2 | 8 | 7073.7 ± 20.9 | 976.2 ± 187.7 | +0.91 |
| Pb3 | 8 | 7073.7 ± 19.1 | 1004.0 ± 178.4 | +0.81 |
| Pb4 | 4 | 7073.7 ± 21.4 | 963.5 ± 196.4 | +0.96 |
| Pb5 | 4 | 7073.7 ± 18.4 | 1011.2 ± 176.5 | +0.78 |

### KPbO2, a competing phase

Within 0.02 Å its space group is P-1, and its cell of 16 atoms has these vectors in Å, which fix x, y and z: a₁ = (6.3521, 0.0000, 0.0000); a₂ = (-1.8704, 6.7161, 0.0000); a₃ = (-0.5082, -3.7046, 6.4427). Each atom's number in VASP's tables for this cell (a supercell has its own), its site and its fractional coordinates are:

```
  1 O1    0.69314 0.49398 0.40270
  2 O1    0.30686 0.50602 0.59730
  3 O2    0.27353 0.02401 0.19312
  4 O2    0.72647 0.97599 0.80688
  5 O3    0.28157 0.97599 0.56780
  6 O3    0.71843 0.02401 0.43220
  7 O4    0.71561 0.43468 0.79595
  8 O4    0.28439 0.56532 0.20405
  9 K1    0.47106 0.24971 0.99498
 10 K2    0.02829 0.75279 0.75243
 11 K1    0.52894 0.75029 0.00502
 12 K2    0.97171 0.24721 0.24757
 13 Pb1   0.95116 0.23852 0.74638
 14 Pb1   0.04884 0.76148 0.25362
 15 Pb2   0.50843 0.74172 0.50157
 16 Pb2   0.49156 0.25828 0.49844
```

| Site | Atoms in the cell | Neighbours (within 1.2 times either atom's nearest, as they are or scaled by covalent radii, with no atom but hydrogen between; a cation among anions lists only those) |
| --- | --- | --- |
| O1 | 2 | 2 Pb at 2.22 Å; 3 K at 2.72–2.74 Å |
| O2 | 2 | 2 Pb at 2.17–2.24 Å; 4 K at 2.72–2.96 Å |
| O3 | 2 | 3 Pb at 2.24–2.37 Å; 2 K at 2.80–2.80 Å |
| O4 | 2 | 2 Pb at 2.14–2.23 Å; 3 K at 2.68–2.71 Å |
| K1 | 2 | 6 O at 2.68–2.80 Å |
| K2 | 2 | 6 O at 2.71–2.96 Å |
| Pb1 | 2 | 3 O at 2.23–2.24 Å |
| Pb2 | 2 | 6 O at 2.14–2.37 Å |

The main mesh makes the crystal repeat after at least 27.9 Å, with 80 k-points. On it r²SCAN-L's least direct gap is 1.85 eV. VASP's susceptibility, in 10⁻⁶ cm³ per mole of cells, and its tensors, in ppm, are:

```
Approximate magnetic susceptibility, vGv (10^-6 cm^3/mole)
     1       -160.697941         -1.439822         -0.017882
     2         -1.302839       -158.463210          0.130878
     3          0.299469          0.406213       -160.067007

CSA tensor (J. Mason, Solid State Nucl. Magn. Reson. 2, 285 (1993))
  for chemical shielding  (including the isotropic core contribution)
  BDIR labels direction of applied magnetic field (i.e. B0)
  For BDIR==1, B0 along x-axis, etc.
  Induced field listed along cartesian directions for each BDIR
 ------------------------------------------------------------------------------------------
                 EXCLUDING G=0 CONTRIBUTION              INCLUDING G=0 CONTRIBUTION
 ------------------------------------------------------------------------------------------
  ion  BDIR            X           Y           Z                X           Y           Z
          (   iso_shield        span        skew ) (   iso_shield        span        skew )
 ------------------------------------------------------------------------------------------
    1     1    -180.7839     -5.2977    -79.4352        -169.6510     -5.2812    -79.4951
          2     -13.7679   -119.2558    -40.1055         -13.7561   -108.2595    -40.0829
          3     -78.2388    -19.0697   -329.6922         -78.3029    -19.1012   -318.6232
          (    -209.9106    252.4060     -0.7469 ) (    -198.8446    252.3733     -0.7481 )
    2     1    -180.7839     -5.2977    -79.4352        -169.6510     -5.2812    -79.4951
          2     -13.7679   -119.2558    -40.1055         -13.7561   -108.2595    -40.0829
          3     -78.2388    -19.0697   -329.6922         -78.3029    -19.1012   -318.6232
          (    -209.9106    252.4060     -0.7469 ) (    -198.8446    252.3733     -0.7481 )
    3     1    -303.7153    105.1317    108.2243        -292.5824    105.1482    108.1645
          2      91.1542   -201.9919     52.8658          91.1660   -190.9957     52.8885
          3     125.5093      6.4907    -38.7535         125.4451      6.4591    -27.6845
          (    -181.4869    410.0541      0.0090 ) (    -170.4209    409.9647      0.0091 )
    4     1    -303.7153    105.1317    108.2243        -292.5824    105.1482    108.1645
          2      91.1542   -201.9919     52.8658          91.1660   -190.9957     52.8885
          3     125.5093      6.4907    -38.7535         125.4451      6.4591    -27.6845
          (    -181.4869    410.0541      0.0090 ) (    -170.4209    409.9647      0.0091 )
    5     1    -326.0495     27.2001    100.1689        -314.9166     27.2166    100.1090
          2      20.4364   -274.2236     12.5310          20.4481   -263.2274     12.5536
          3      62.0649      2.2093   -394.5175          62.0008      2.1777   -383.4485
          (    -331.5969    199.4477     -0.5203 ) (    -320.5308    199.3417     -0.5198 )
    6     1    -326.0495     27.2001    100.1689        -314.9166     27.2166    100.1090
          2      20.4364   -274.2236     12.5310          20.4481   -263.2274     12.5536
          3      62.0649      2.2093   -394.5175          62.0008      2.1777   -383.4485
          (    -331.5969    199.4477     -0.5203 ) (    -320.5308    199.3417     -0.5198 )
    7     1    -223.6155    -61.7468    127.8151        -212.4826    -61.7303    127.7553
          2     -37.8780   -311.9316      0.3201         -37.8662   -300.9354      0.3427
          3     128.4316     64.3519    -76.5483         128.3675     64.3203    -65.4793
          (    -204.0318    362.2873      0.3405 ) (    -192.9658    362.2313      0.3405 )
    8     1    -223.6155    -61.7468    127.8151        -212.4826    -61.7303    127.7553
          2     -37.8780   -311.9316      0.3201         -37.8662   -300.9354      0.3427
          3     128.4316     64.3519    -76.5483         128.3675     64.3203    -65.4793
          (    -204.0318    362.2873      0.3405 ) (    -192.9658    362.2313      0.3405 )
    9     1    1105.7353      4.2477    -22.3477        1116.8681      4.2642    -22.4075
          2       2.1610   1109.3123    -11.2037           2.1728   1120.3085    -11.1810
          3     -30.5984    -13.1400   1138.9461         -30.6625    -13.1715   1150.0151
          (    1117.9979     66.2288      0.5098 ) (    1129.0639     66.2980      0.5121 )
   10     1    1132.0487      0.6140      1.9581        1143.1816      0.6305      1.8983
          2      -0.6806   1113.5014     -2.8122          -0.6688   1124.4977     -2.7895
          3       0.0128     -3.0515   1108.8597          -0.0513     -3.0831   1119.9287
          (    1118.1366     24.6815      0.3925 ) (    1129.2027     24.7536      0.3975 )
   11     1    1105.7353      4.2477    -22.3477        1116.8681      4.2642    -22.4075
          2       2.1610   1109.3123    -11.2037           2.1728   1120.3085    -11.1810
          3     -30.5984    -13.1400   1138.9461         -30.6625    -13.1715   1150.0151
          (    1117.9979     66.2288      0.5098 ) (    1129.0639     66.2980      0.5121 )
   12     1    1132.0487      0.6140      1.9581        1143.1816      0.6305      1.8983
          2      -0.6806   1113.5014     -2.8122          -0.6688   1124.4977     -2.7895
          3       0.0128     -3.0515   1108.8597          -0.0513     -3.0831   1119.9287
          (    1118.1366     24.6815      0.3925 ) (    1129.2027     24.7536      0.3975 )
   13     1    7182.1395    171.8375    123.7382        7193.2723    171.8539    123.6783
          2     183.4355   6747.1138     -8.2630         183.4473   6758.1100     -8.2403
          3     123.3213    -41.0932   6645.8559         123.2572    -41.1248   6656.9250
          (    6858.3697    679.0298      0.5891 ) (    6869.4358    679.0515      0.5894 )
   14     1    7182.1395    171.8375    123.7382        7193.2723    171.8539    123.6783
          2     183.4355   6747.1138     -8.2630         183.4473   6758.1100     -8.2403
          3     123.3213    -41.0932   6645.8559         123.2572    -41.1248   6656.9250
          (    6858.3697    679.0298      0.5891 ) (    6869.4358    679.0515      0.5894 )
   15     1    7128.4626     -1.5514     86.0712        7139.5955     -1.5349     86.0114
          2       9.5216   7139.6035     33.0152           9.5334   7150.5997     33.0378
          3      98.1248     37.0523   7320.9852          98.0607     37.0207   7332.0542
          (    7196.3504    273.5364      0.6582 ) (    7207.4165    273.4042      0.6593 )
   16     1    7128.4626     -1.5514     86.0712        7139.5955     -1.5349     86.0114
          2       9.5216   7139.6035     33.0152           9.5334   7150.5997     33.0378
          3      98.1248     37.0523   7320.9852          98.0607     37.0207   7332.0542
          (    7196.3504    273.5364      0.6582 ) (    7207.4165    273.4042      0.6593 )
```

The susceptibility's mean is -159.7. For a cell of 274.9 Å³ that is -0.965×10⁻⁶ by volume, so the sample's own field adds −(8π/3) × (-0.965) = 8.09 ppm. Atom 1's tensor without that term has the diagonal -180.78, -119.26, -329.69, whose mean is -209.91. With the term, and averaged over like atoms, O1 has -201.83 ppm. Like atoms differ by at most 0.00 ppm before they are averaged.

| Site | σ₁₁ | σ₂₂ | σ₃₃ | Isotropic |
| --- | --- | --- | --- | --- |
| O1 | -359.4 | -139.0 | -107.1 | -201.8 |
| O2 | -377.8 | -174.6 | 32.3 | -173.4 |
| O3 | -440.5 | -289.0 | -241.0 | -323.5 |
| O4 | -356.5 | -237.1 | 5.8 | -195.9 |
| K1 | 1098.6 | 1114.7 | 1164.9 | 1126.1 |
| K2 | 1115.5 | 1123.0 | 1140.2 | 1126.2 |
| Pb1 | 6593.6 | 6733.1 | 7272.7 | 6866.5 |
| Pb2 | 7097.7 | 7144.3 | 7371.2 | 7204.4 |

The coarser mesh makes the crystal repeat after at least 20.9 Å, with 36 k-points. On it r²SCAN-L's least direct gap is 1.93 eV. VASP's susceptibility, in 10⁻⁶ cm³ per mole of cells, and its tensors, in ppm, are:

```
Approximate magnetic susceptibility, vGv (10^-6 cm^3/mole)
     1       -161.129902         -2.332850          0.572681
     2         -2.240614       -158.620540          0.712659
     3          0.254663          1.121786       -161.519498

CSA tensor (J. Mason, Solid State Nucl. Magn. Reson. 2, 285 (1993))
  for chemical shielding  (including the isotropic core contribution)
  BDIR labels direction of applied magnetic field (i.e. B0)
  For BDIR==1, B0 along x-axis, etc.
  Induced field listed along cartesian directions for each BDIR
 ------------------------------------------------------------------------------------------
                 EXCLUDING G=0 CONTRIBUTION              INCLUDING G=0 CONTRIBUTION
 ------------------------------------------------------------------------------------------
  ion  BDIR            X           Y           Z                X           Y           Z
          (   iso_shield        span        skew ) (   iso_shield        span        skew )
 ------------------------------------------------------------------------------------------
    1     1    -181.6481     -4.6026    -80.3417        -170.4517     -4.5337    -80.4357
          2     -13.7664   -119.8589    -39.9299         -13.6986   -108.8171    -39.9269
          3     -78.6374    -18.7678   -330.1595         -78.7079    -18.8414   -318.9591
          (    -210.5555    252.6810     -0.7491 ) (    -199.4093    252.6080     -0.7504 )
    2     1    -181.6481     -4.6026    -80.3417        -170.4517     -4.5337    -80.4357
          2     -13.7664   -119.8589    -39.9299         -13.6986   -108.8171    -39.9269
          3     -78.6374    -18.7678   -330.1595         -78.7079    -18.8414   -318.9591
          (    -210.5555    252.6810     -0.7491 ) (    -199.4093    252.6080     -0.7504 )
    3     1    -305.9273    107.3943    107.5044        -294.7309    107.4632    107.4104
          2      92.8979   -202.6567     52.2191          92.9657   -191.6148     52.2222
          3     125.6953      5.2587    -40.7752         125.6247      5.1852    -29.5747
          (    -183.1197    411.3996     -0.0082 ) (    -171.9735    411.3805     -0.0084 )
    4     1    -305.9273    107.3943    107.5044        -294.7309    107.4632    107.4104
          2      92.8979   -202.6567     52.2191          92.9657   -191.6148     52.2222
          3     125.6953      5.2587    -40.7752         125.6247      5.1852    -29.5747
          (    -183.1197    411.3996     -0.0082 ) (    -171.9735    411.3805     -0.0084 )
    5     1    -326.4793     27.0540     99.7922        -315.2829     27.1229     99.6983
          2      20.0430   -275.8842     13.9277          20.1108   -264.8423     13.9308
          3      62.4077      2.8297   -395.7931          62.3371      2.7562   -384.5926
          (    -332.7188    199.5256     -0.5130 ) (    -321.5726    199.3802     -0.5118 )
    6     1    -326.4793     27.0540     99.7922        -315.2829     27.1229     99.6983
          2      20.0430   -275.8842     13.9277          20.1108   -264.8423     13.9308
          3      62.4077      2.8297   -395.7931          62.3371      2.7562   -384.5926
          (    -332.7188    199.5256     -0.5130 ) (    -321.5726    199.3802     -0.5118 )
    7     1    -223.9289    -62.1520    127.8636        -212.7325    -62.0831    127.7696
          2     -38.1005   -313.6534      0.4106         -38.0327   -302.6116      0.4137
          3     128.7512     64.8244    -77.2901         128.6807     64.7508    -66.0896
          (    -204.9575    363.4475      0.3373 ) (    -193.8112    363.3585      0.3379 )
    8     1    -223.9289    -62.1520    127.8636        -212.7325    -62.0831    127.7696
          2     -38.1005   -313.6534      0.4106         -38.0327   -302.6116      0.4137
          3     128.7512     64.8244    -77.2901         128.6807     64.7508    -66.0896
          (    -204.9575    363.4475      0.3373 ) (    -193.8112    363.3585      0.3379 )
    9     1    1105.4995      4.6933    -22.0970        1116.6960      4.7622    -22.1910
          2       2.6641   1109.7550    -11.2691           2.7319   1120.7968    -11.2660
          3     -30.4936    -13.3559   1139.1278         -30.5642    -13.4295   1150.3283
          (    1118.1274     66.2169      0.5118 ) (    1129.2737     66.3651      0.5164 )
   10     1    1131.9347      0.3948      1.9807        1143.1311      0.4637      1.8868
          2      -0.6856   1113.4673     -2.6415          -0.6178   1124.5092     -2.6384
          3       0.0046     -3.0893   1108.8258          -0.0659     -3.1629   1120.0262
          (    1118.0759     24.5504      0.3984 ) (    1129.2222     24.5920      0.4027 )
   11     1    1105.4995      4.6933    -22.0970        1116.6960      4.7622    -22.1910
          2       2.6641   1109.7550    -11.2691           2.7319   1120.7968    -11.2660
          3     -30.4936    -13.3559   1139.1278         -30.5642    -13.4295   1150.3283
          (    1118.1274     66.2169      0.5118 ) (    1129.2737     66.3651      0.5164 )
   12     1    1131.9347      0.3948      1.9807        1143.1311      0.4637      1.8868
          2      -0.6856   1113.4673     -2.6415          -0.6178   1124.5092     -2.6384
          3       0.0046     -3.0893   1108.8258          -0.0659     -3.1629   1120.0262
          (    1118.0759     24.5504      0.3984 ) (    1129.2222     24.5920      0.4027 )
   13     1    7181.3784    170.6375    121.8198        7192.5748    170.7064    121.7258
          2     182.2475   6745.9585     -7.8024         182.3153   6757.0003     -7.7993
          3     124.3159    -40.3265   6646.9007         124.2454    -40.4001   6658.1011
          (    6858.0792    676.0590      0.5940 ) (    6869.2254    676.0898      0.5942 )
   14     1    7181.3784    170.6375    121.8198        7192.5748    170.7064    121.7258
          2     182.2475   6745.9585     -7.8024         182.3153   6757.0003     -7.7993
          3     124.3159    -40.3265   6646.9007         124.2454    -40.4001   6658.1011
          (    6858.0792    676.0590      0.5940 ) (    6869.2254    676.0898      0.5942 )
   15     1    7128.4706     -2.0665     85.6301        7139.6671     -1.9976     85.5362
          2       8.6664   7138.6014     33.4038           8.7342   7149.6433     33.4068
          3      98.8242     38.5200   7322.0125          98.7536     38.4464   7333.2130
          (    7196.3615    275.0388      0.6623 ) (    7207.5078    274.8981      0.6640 )
   16     1    7128.4706     -2.0665     85.6301        7139.6671     -1.9976     85.5362
          2       8.6664   7138.6014     33.4038           8.7342   7149.6433     33.4068
          3      98.8242     38.5200   7322.0125          98.7536     38.4464   7333.2130
          (    7196.3615    275.0388      0.6623 ) (    7207.5078    274.8981      0.6640 )
```

The susceptibility's mean is -160.4. For a cell of 274.9 Å³ that is -0.969×10⁻⁶ by volume, so the sample's own field adds −(8π/3) × (-0.969) = 8.12 ppm. Atom 1's tensor without that term has the diagonal -181.65, -119.86, -330.16, whose mean is -210.56. With the term, and averaged over like atoms, O1 has -202.44 ppm. Like atoms differ by at most 0.00 ppm before they are averaged.

| Site | σ₁₁ | σ₂₂ | σ₃₃ | Isotropic |
| --- | --- | --- | --- | --- |
| O1 | -360.3 | -139.3 | -107.7 | -202.4 |
| O2 | -381.3 | -173.8 | 30.2 | -175.0 |
| O3 | -441.4 | -290.6 | -241.9 | -324.6 |
| O4 | -358.0 | -237.8 | 5.4 | -196.8 |
| K1 | 1098.8 | 1114.8 | 1165.1 | 1126.2 |
| K2 | 1115.5 | 1122.9 | 1140.1 | 1126.2 |
| Pb1 | 6595.1 | 6732.3 | 7271.2 | 6866.2 |
| Pb2 | 7097.4 | 7143.6 | 7372.4 | 7204.5 |

| Site | Atoms | Isotropic shielding (ppm) | Span (ppm) | Skew |
| --- | --- | --- | --- | --- |
| O1 | 2 | -201.8 ± 0.6 | 252.3 ± 0.2 | -0.75 |
| O2 | 2 | -173.4 ± 1.6 | 410.1 ± 1.4 | +0.01 |
| O3 | 2 | -323.5 ± 1.1 | 199.5 ± <0.1 | -0.52 |
| O4 | 2 | -195.9 ± 0.9 | 362.3 ± 1.1 | +0.34 |
| K1 | 2 | 1126.1 ± 0.2 | 66.2 ± 0.1 | +0.51 |
| K2 | 2 | 1126.2 ± <0.1 | 24.7 ± 0.1 | +0.40 |
| Pb1 | 2 | 6866.5 ± 0.3 | 679.1 ± 3.0 | +0.59 |
| Pb2 | 2 | 7204.4 ± <0.1 | 273.5 ± 1.5 | +0.66 |

### Au, a competing phase

It has no shieldings, since it has next to no gap in r²SCAN.

### Shifts

H's mean shielding in K2H6PbO6 is 22.9 ppm, so H1 has a shift of 22.9 − (22.3) = +0.6 ppm. The others follow in the same way.

| Element | Reference | Its mean shielding (ppm) |
| --- | --- | --- |
| H | K2H6PbO6 | 22.9 |
| O | K2H6PbO6 | 143.6 |
| K | K2H6PbO6 | 1190.7 |
| Pb | K2H6PbO6 | 7382.4 |

| Phase | Site | Reference | Shift (ppm) |
| --- | --- | --- | --- |
| F3-1 | H1 | K2H6PbO6 | +0.6 ± 0.1 |
| F3-1 | H2 | K2H6PbO6 | +0.1 ± 0.3 |
| F3-1 | H3 | K2H6PbO6 | -0.4 ± <0.1 |
| F3-1 | H4 | K2H6PbO6 | -0.3 ± <0.1 |
| F3-1 | O1 | K2H6PbO6 | +186.5 ± 21.0 |
| F3-1 | O2 | K2H6PbO6 | +103.5 ± 49.3 |
| F3-1 | O3 | K2H6PbO6 | +6.3 ± 1.1 |
| F3-1 | O4 | K2H6PbO6 | -135.7 ± 3.2 |
| F3-1 | O5 | K2H6PbO6 | +162.1 ± 25.6 |
| F3-1 | O6 | K2H6PbO6 | +88.6 ± 51.6 |
| F3-1 | O7 | K2H6PbO6 | +18.3 ± 2.4 |
| F3-1 | O8 | K2H6PbO6 | -120.4 ± 2.3 |
| PbO | O1 | K2H6PbO6 | +218.7 ± 1.3 |
| PbO | O2 | K2H6PbO6 | +218.4 ± 1.7 |
| PbO | O3 | K2H6PbO6 | +217.8 ± 2.5 |
| PbO | O4 | K2H6PbO6 | +217.9 ± 2.1 |
| KPbO2 | O1 | K2H6PbO6 | +345.4 ± 1.0 |
| KPbO2 | O2 | K2H6PbO6 | +317.0 ± 2.0 |
| KPbO2 | O3 | K2H6PbO6 | +467.1 ± 1.5 |
| KPbO2 | O4 | K2H6PbO6 | +339.6 ± 1.3 |
| F3-1 | K1 | K2H6PbO6 | -23.4 ± 0.5 |
| F3-1 | K2 | K2H6PbO6 | +7.3 ± 0.7 |
| KPbO2 | K1 | K2H6PbO6 | +64.6 ± <0.1 |
| KPbO2 | K2 | K2H6PbO6 | +64.5 ± 0.2 |
| F3-1 | Pb1 | K2H6PbO6 | -54.7 ± 20.3 |
| F3-1 | Pb2 | K2H6PbO6 | +211.5 ± 10.1 |
| F3-1 | Pb3 | K2H6PbO6 | -93.4 ± 4.0 |
| F3-1 | Pb4 | K2H6PbO6 | +330.2 ± 28.2 |
| PbO | Pb1 | K2H6PbO6 | +308.8 ± 20.5 |
| PbO | Pb2 | K2H6PbO6 | +308.7 ± 21.4 |
| PbO | Pb3 | K2H6PbO6 | +308.7 ± 19.6 |
| PbO | Pb4 | K2H6PbO6 | +308.7 ± 21.9 |
| PbO | Pb5 | K2H6PbO6 | +308.7 ± 18.9 |
| KPbO2 | Pb1 | K2H6PbO6 | +515.9 ± 0.8 |
| KPbO2 | Pb2 | K2H6PbO6 | +178.0 ± 0.5 |

### Pictures

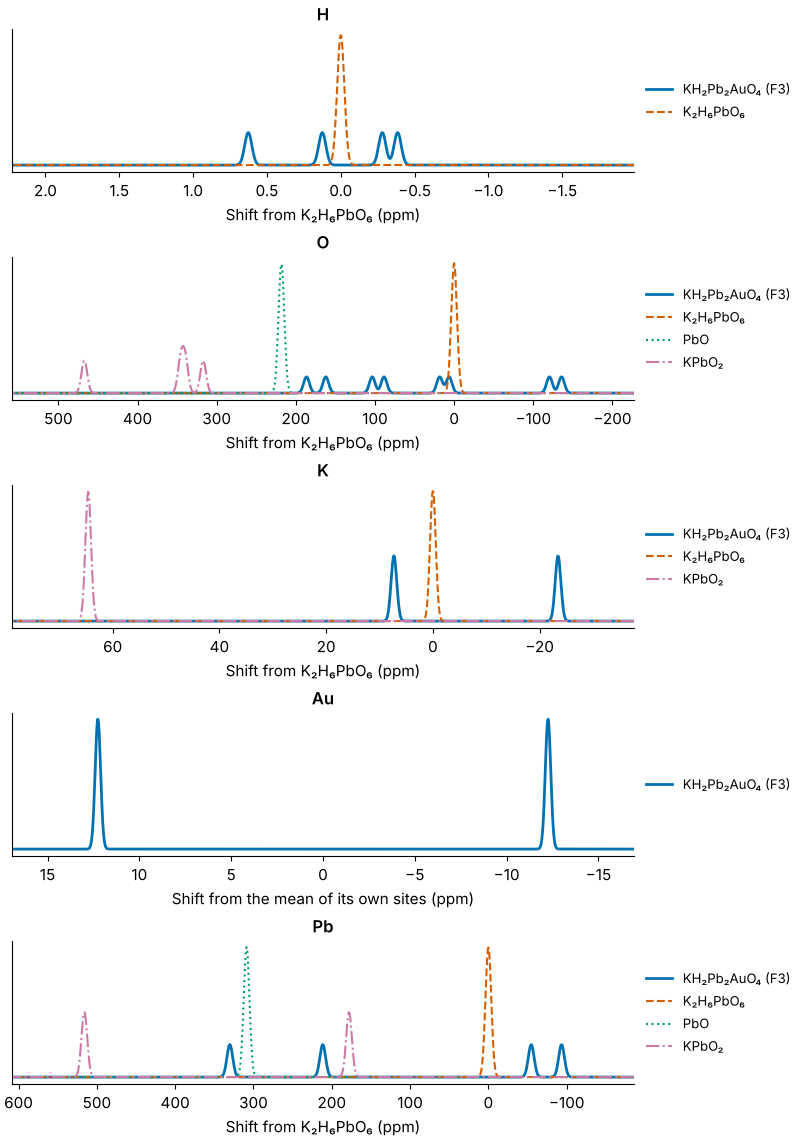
The isotropic NMR lines of KH2Pb2AuO4 (F3) and of its competing phases, as fast spinning would leave them, in r²SCAN-L. Areas follow the numbers of atoms. The widths are only for drawing, and quadrupolar shifts and broadening are left out.

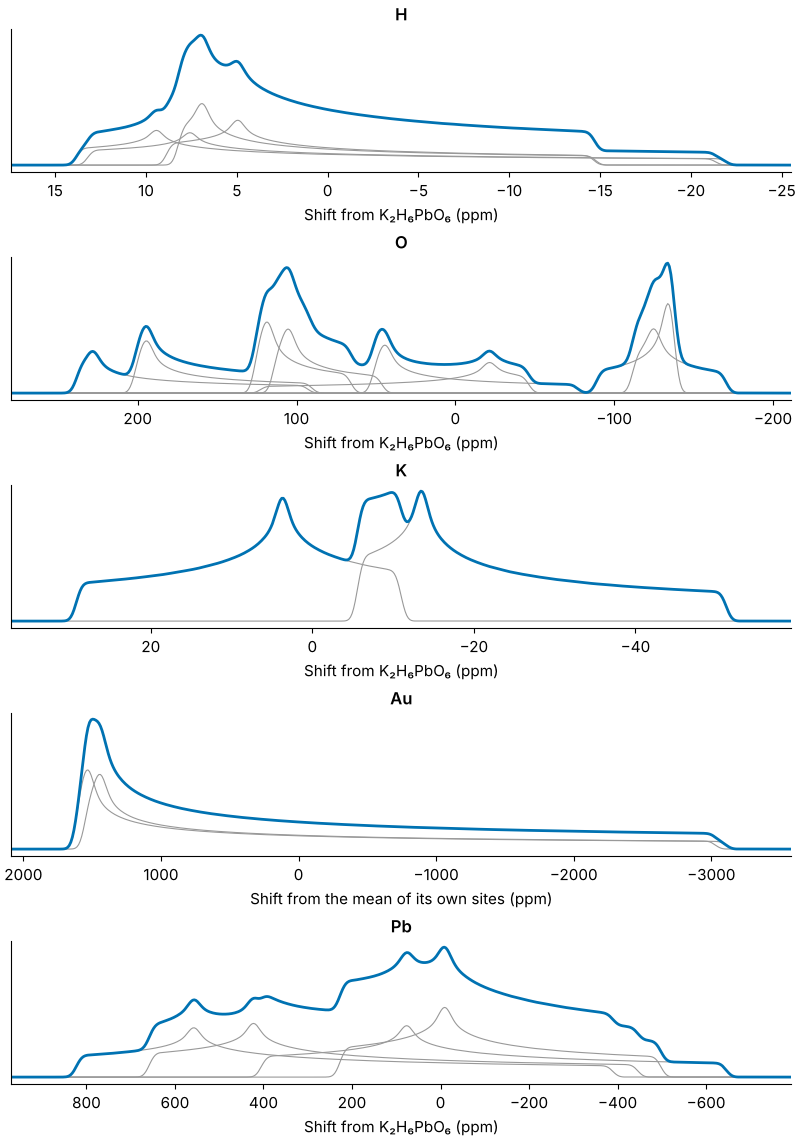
The lines of a powder of KH2Pb2AuO4 (F3-1) at rest, from the shieldings' anisotropy alone. Thick lines are the sums, and thin ones single sites. Quadrupolar and dipolar broadening are left out.

### Wall times

Each is the whole time from the start to the converged result. Like runs can differ several times over from one machine to another.

```
VASP, r²SCAN-L, NMR shieldings, KH2Pb2AuO4 (F3-1), 40 atoms, 600 eV, 16 k-points: 166.2 min on 16 virtual CPU cores (Intel(R) Xeon(R) Processor)
VASP, r²SCAN-L, NMR shieldings, KH2Pb2AuO4 (F3-1), 40 atoms, 600 eV, 6 k-points: 100.4 min on 16 virtual CPU cores (Intel(R) Xeon(R) Processor)
VASP, r²SCAN-L, NMR shieldings, K2H6PbO6, 15 atoms, 600 eV, 96 k-points: 46.6 min on 16 virtual CPU cores (AMD EPYC)
VASP, r²SCAN-L, NMR shieldings, K2H6PbO6, 15 atoms, 600 eV, 54 k-points: 15.4 min on 16 virtual CPU cores (Intel(R) Xeon(R) Processor)
VASP, r²SCAN-L, NMR shieldings, PbO, 64 atoms, 600 eV, 9 k-points: 375.9 min on 60 virtual CPU cores (AMD EPYC)
VASP, r²SCAN-L, NMR shieldings, PbO, 64 atoms, 600 eV, 4 k-points: 111.6 min on 16 virtual CPU cores (AMD EPYC)
VASP, r²SCAN-L, NMR shieldings, KPbO2, 16 atoms, 600 eV, 80 k-points: 104.0 min on 16 virtual CPU cores (AMD EPYC)
VASP, r²SCAN-L, NMR shieldings, KPbO2, 16 atoms, 600 eV, 36 k-points: 49.3 min on 16 virtual CPU cores (AMD EPYC)
```

## Core-level photoemission of KH2Pb2AuO4, polymorph F3

A core electron's binding energy is the cost of taking it out, and has two parts. The first is the depth of its level in the ground state, which follows the electrostatic potential at the atom. The second is the energy that the other electrons gain as they screen the hole. The second's change between crystals can outweigh the first's, so both are calculated. What the hole adds to the depth is E(hole) − E(ground) + the level in that supercell + the images' correction, or in a metal less the Fermi level in place of that correction. Softer PAW files move the zero of all levels, so a supercell's level differs from that in the crystal's own cell.

The depths come from the crystal's own cell, in r²SCAN at a cutoff of 500 eV, on the structure that r²SCAN+rVV10 relaxed. They are repeated in LAK, a meta-GGA of another design, for an error bar. A level includes exchange and correlation, and feels the potential over its own shell, so its shifts differ from shell to shell, and from those of the electrostatic potential at the core. The holes are made one at a time in supercells, in the same functional at 450 eV with the atoms held, and with softer PAW files for the atoms that only screen. They are made on sites that are picked to differ in depth and in neighbours, and each other site takes the screening of the one that is most like it in both.

Every energy with a hole holds a constant of that atom's PAW file, so the sums below aren't binding energies, and only their differences between crystals or sites have meaning. Each crystal's energies are counted from its own valence top, or from its Fermi level if it has no gap. A spectrometer counts from the Fermi level, whose place in a gap depends on the sample, so a measurement would shift all of one insulator's lines together, and their spacings are the safer test. Spin–orbit partners, multiplets and satellites aren't calculated.

Ordering of polymorph F3: F3-1, P21, 40 atoms, standing for orderings with 100% of the polymorph's weight at 300 K. Taken as metals: Au.

For reference, K2H6PbO6, PbO, KPbO2 and Au are relaxed in the same way and put through the same calculation. They made up the lowest mixture of competing phases at 0 K in the learned potential of the structure search. DFT may favour another mixture, so a sample that split could hold other phases, with other spectra.

### KH2Pb2AuO4, polymorph F3, ordering F3-1

Within 0.02 Å its space group is P21, and its cell of 40 atoms has these vectors in Å, which fix x, y and z: a₁ = (0.0000, -4.7865, 0.0000); a₂ = (-8.7812, 0.0000, -0.0356); a₃ = (0.6338, 0.0000, -15.2152). Each atom's number in VASP's tables for this cell (a supercell has its own), its site and its fractional coordinates are:

(This output is printed above, under “NMR shieldings of KH2Pb2AuO4, polymorph F3”.)

(This table is printed above, under “NMR shieldings of KH2Pb2AuO4, polymorph F3”.)

The ground state in r²SCAN, on a 5×3×2 mesh, where the highest filled level is at 2.3725 and the lowest empty one at 4.7649 eV. Its core levels, by atom, are:

```
       N       E                     dE             d eps       ncg     rms          rms(c)
DAV:  14    -0.849537225202E+03    0.35857E-05   -0.31651E-05  4560   0.385E-02
   1 F= -.84953723E+03 E0= -.84953723E+03  d E =-.150966E-22

the core state eigenenergies are
   1-
   2-
   3-
   4-
   5-
   6-
   7-
   8-
   9-  1s   -515.2637
  10-  1s   -515.7855
  11-  1s   -515.2637
  12-  1s   -515.7855
  13-  1s   -515.4866
  14-  1s   -516.2468
  15-  1s   -515.4866
  16-  1s   -516.2468
  17-  1s   -515.3712
  18-  1s   -515.7650
  19-  1s   -515.3712
  20-  1s   -515.7650
  21-  1s   -515.5258
  22-  1s   -516.3220
  23-  1s   -515.5258
  24-  1s   -516.3220
  25-  1s  -3552.3479  2s   -356.8424  2p   -283.7973
  26-  1s  -3552.3479  2s   -356.8424  2p   -283.7973
  27-  1s  -3551.8966  2s   -356.4048  2p   -283.3583
  28-  1s  -3551.8966  2s   -356.4048  2p   -283.3583
  29-  1s -80956.9756  2s -14323.0355  2p -12389.8517  3s  -3396.9339  3p  -2834.6359
       3d  -2235.8855  4s   -745.3853  4p   -559.9566  4d   -337.0665  4f    -89.3090
  30-  1s -80956.9756  2s -14323.0355  2p -12389.8517  3s  -3396.9339  3p  -2834.6359
       3d  -2235.8855  4s   -745.3853  4p   -559.9566  4d   -337.0665  4f    -89.3090
  31-  1s -80957.0024  2s -14323.0648  2p -12389.8810  3s  -3396.9623  3p  -2834.6643
       3d  -2235.9141  4s   -745.4124  4p   -559.9837  4d   -337.0936  4f    -89.3359
  32-  1s -80957.0024  2s -14323.0648  2p -12389.8810  3s  -3396.9623  3p  -2834.6643
       3d  -2235.9141  4s   -745.4124  4p   -559.9837  4d   -337.0936  4f    -89.3359
  33-  1s -88307.5350  2s -15832.7926  2p -13587.5661  3s  -3815.7424  3p  -3170.3028
       3d  -2514.1530  4s   -870.4758  4p   -657.8791  4d   -411.6526  4f   -139.7833
       5p    -84.3898  5p    -84.3898
  34-  1s -88307.5456  2s -15832.8021  2p -13587.5757  3s  -3815.7499  3p  -3170.3102
       3d  -2514.1607  4s   -870.4798  4p   -657.8827  4d   -411.6559  4f   -139.7862
       5p    -84.3835  5p    -84.3835
  35-  1s -88307.5350  2s -15832.7926  2p -13587.5661  3s  -3815.7424  3p  -3170.3028
       3d  -2514.1530  4s   -870.4758  4p   -657.8791  4d   -411.6526  4f   -139.7833
       5p    -84.3898  5p    -84.3898
  36-  1s -88307.5456  2s -15832.8021  2p -13587.5757  3s  -3815.7499  3p  -3170.3102
       3d  -2514.1607  4s   -870.4798  4p   -657.8827  4d   -411.6559  4f   -139.7862
       5p    -84.3835  5p    -84.3835
  37-  1s -88307.5249  2s -15832.7823  2p -13587.5557  3s  -3815.7331  3p  -3170.2934
       3d  -2514.1436  4s   -870.4676  4p   -657.8711  4d   -411.6446  4f   -139.7755
       5p    -84.3846  5p    -84.3846
  38-  1s -88307.6445  2s -15832.9015  2p -13587.6749  3s  -3815.8511  3p  -3170.4114
       3d  -2514.2619  4s   -870.5830  4p   -657.9861  4d   -411.7594  4f   -139.8899
       5p    -84.4893  5p    -84.4893
  39-  1s -88307.5249  2s -15832.7823  2p -13587.5557  3s  -3815.7331  3p  -3170.2934
       3d  -2514.1436  4s   -870.4676  4p   -657.8711  4d   -411.6446  4f   -139.7755
       5p    -84.3846  5p    -84.3846
  40-  1s -88307.6445  2s -15832.9015  2p -13587.6749  3s  -3815.8511  3p  -3170.4114
       3d  -2514.2619  4s   -870.5830  4p   -657.9861  4d   -411.7594  4f   -139.8899
       5p    -84.4893  5p    -84.4893
```

The ground state in LAK, on a 5×3×2 mesh, where the highest filled level is at 2.5895 and the lowest empty one at 5.0613 eV. Its core levels, by atom, are:

```
       N       E                     dE             d eps       ncg     rms          rms(c)
DAV:  11     0.508737338531E+03    0.50641E-05   -0.59110E-06  3640   0.221E-02
   1 F= 0.50873734E+03 E0= 0.50873734E+03  d E =-.200851E-24

the core state eigenenergies are
   1-
   2-
   3-
   4-
   5-
   6-
   7-
   8-
   9-  1s   -515.5772
  10-  1s   -516.1197
  11-  1s   -515.5772
  12-  1s   -516.1197
  13-  1s   -516.0187
  14-  1s   -516.8042
  15-  1s   -516.0187
  16-  1s   -516.8042
  17-  1s   -515.7015
  18-  1s   -516.1160
  19-  1s   -515.7015
  20-  1s   -516.1160
  21-  1s   -516.0981
  22-  1s   -516.8387
  23-  1s   -516.0981
  24-  1s   -516.8387
  25-  1s  -3558.3455  2s   -359.7965  2p   -286.7936
  26-  1s  -3558.3455  2s   -359.7965  2p   -286.7936
  27-  1s  -3557.8694  2s   -359.3336  2p   -286.3293
  28-  1s  -3557.8694  2s   -359.3336  2p   -286.3293
  29-  1s -80990.9351  2s -14344.4584  2p -12413.3572  3s  -3406.4617  3p  -2844.7108
       3d  -2247.2843  4s   -749.8561  4p   -564.3687  4d   -341.5221  4f    -93.1221
  30-  1s -80990.9351  2s -14344.4584  2p -12413.3572  3s  -3406.4617  3p  -2844.7108
       3d  -2247.2843  4s   -749.8561  4p   -564.3687  4d   -341.5221  4f    -93.1221
  31-  1s -80990.9869  2s -14344.5130  2p -12413.4119  3s  -3406.5148  3p  -2844.7639
       3d  -2247.3377  4s   -749.9072  4p   -564.4198  4d   -341.5733  4f    -93.1729
  32-  1s -80990.9869  2s -14344.5130  2p -12413.4119  3s  -3406.5148  3p  -2844.7639
       3d  -2247.3377  4s   -749.9072  4p   -564.4198  4d   -341.5733  4f    -93.1729
  33-  1s -88342.0831  2s -15855.1003  2p -13612.1124  3s  -3825.8682  3p  -3181.0257
       3d  -2526.2117  4s   -875.2427  4p   -662.5803  4d   -416.4666  4f   -144.1188
       5p    -85.8905  5p    -85.8905
  34-  1s -88342.0778  2s -15855.0932  2p -13612.1054  3s  -3825.8591  3p  -3181.0166
       3d  -2526.2028  4s   -875.2305  4p   -662.5676  4d   -416.4536  4f   -144.1054
       5p    -85.8669  5p    -85.8669
  35-  1s -88342.0831  2s -15855.1003  2p -13612.1124  3s  -3825.8682  3p  -3181.0257
       3d  -2526.2117  4s   -875.2427  4p   -662.5803  4d   -416.4666  4f   -144.1188
       5p    -85.8905  5p    -85.8905
  36-  1s -88342.0778  2s -15855.0932  2p -13612.1054  3s  -3825.8591  3p  -3181.0166
       3d  -2526.2028  4s   -875.2305  4p   -662.5676  4d   -416.4536  4f   -144.1054
       5p    -85.8669  5p    -85.8669
  37-  1s -88342.0832  2s -15855.1010  2p -13612.1131  3s  -3825.8701  3p  -3181.0277
       3d  -2526.2135  4s   -875.2465  4p   -662.5842  4d   -416.4706  4f   -144.1230
       5p    -85.9000  5p    -85.9000
  38-  1s -88342.1918  2s -15855.2074  2p -13612.2195  3s  -3825.9752  3p  -3181.1327
       3d  -2526.3187  4s   -875.3488  4p   -662.6859  4d   -416.5720  4f   -144.2242
       5p    -85.9921  5p    -85.9921
  39-  1s -88342.0832  2s -15855.1010  2p -13612.1131  3s  -3825.8701  3p  -3181.0277
       3d  -2526.2135  4s   -875.2465  4p   -662.5842  4d   -416.4706  4f   -144.1230
       5p    -85.9000  5p    -85.9000
  40-  1s -88342.1918  2s -15855.2074  2p -13612.2195  3s  -3825.9752  3p  -3181.1327
       3d  -2526.3187  4s   -875.3488  4p   -662.6859  4d   -416.5720  4f   -144.2242
       5p    -85.9921  5p    -85.9921
```

A level's depth is the highest filled level less its own energy:

| Site | Shell | Depth in r²SCAN (eV) | Depth in LAK (eV) |
| --- | --- | --- | --- |
| O1 | 1s | 517.636 | 518.167 |
| O2 | 1s | 518.158 | 518.709 |
| O3 | 1s | 517.859 | 518.608 |
| O4 | 1s | 518.619 | 519.394 |
| O5 | 1s | 517.744 | 518.291 |
| O6 | 1s | 518.137 | 518.706 |
| O7 | 1s | 517.898 | 518.688 |
| O8 | 1s | 518.694 | 519.428 |
| K1 | 2p | 286.170 | 289.383 |
| K2 | 2p | 285.731 | 288.919 |
| Au1 | 4f | 91.681 | 95.712 |
| Au2 | 4f | 91.708 | 95.762 |
| Pb1 | 4f | 142.156 | 146.708 |
| Pb2 | 4f | 142.159 | 146.695 |
| Pb3 | 4f | 142.148 | 146.712 |
| Pb4 | 4f | 142.262 | 146.814 |

Its holes are made in a supercell of 80 atoms, in which a hole's images lie at least 9.6 Å away. The electron leaves the cell, whose charge a uniform background cancels.

The charge's images are screened by the electrons' permittivity, which r²SCAN gives, for independent particles and at zero frequency, as:

```
  frequency dependent      REAL DIELECTRIC FUNCTION (independent particle, no local field effects) density-density
     E(ev)        X           Y           Z
  ------------------------------------------------
    0.000000    4.865852    5.139619    5.045550
```

Only the diagonal is shown and used.

With it, Ewald's sum for a point charge in this supercell gives 0.342 eV, which the images have taken off the hole's energy and is added back.

A hole in O1's 1s shell, on a 2×2×1 mesh. The settings with the hole are below, and then the last cycles without it and with it.

```
ENCUT = 450
LREAL = Auto
NBANDS = 220
ISMEAR = 0
SIGMA = 0.03
METAGGA = R2SCAN
ICORELEVEL = 2
CLNT = 2
CLN = 1
CLL = 0
CLZ = 1
NELECT = 416.0

       N       E                     dE             d eps       ncg     rms          rms(c)
DAV:   8    -0.168987307136E+04   -0.81704E-04   -0.16276E-03  2616   0.138E-01    0.119E-01
DAV:   9    -0.168987304170E+04    0.29663E-04   -0.19296E-04  1264   0.439E-02
   1 F= -.16898730E+04 E0= -.16898730E+04  d E =-.139631E-19
the core state eigenenergies are
  17-  1s   -516.1146

       N       E                     dE             d eps       ncg     rms          rms(c)
DAV:  24    -0.182006605100E+04    0.14272E-03   -0.15823E-04  1152   0.356E-02    0.284E-01
DAV:  25    -0.182006604797E+04    0.30277E-05   -0.33683E-05   952   0.221E-02
   1 F= -.18200660E+04 E0= -.18200660E+04  d E =-.155928E-22
```

VASP's list of core levels for the supercell without the hole has it at -516.1146 eV. So the hole adds (-1820.066) − (-1689.873) + (-516.115) + 0.342 = -645.965 eV to the level's depth.

A hole in O2's 1s shell, on a 2×2×1 mesh. The settings with the hole are below, and then the last cycles without it and with it.

```
ENCUT = 450
LREAL = Auto
NBANDS = 220
ISMEAR = 0
SIGMA = 0.03
METAGGA = R2SCAN
ICORELEVEL = 2
CLNT = 2
CLN = 1
CLL = 0
CLZ = 1
NELECT = 416.0

       N       E                     dE             d eps       ncg     rms          rms(c)
DAV:   8    -0.168987311483E+04    0.13561E-03   -0.17925E-03  2072   0.112E-01    0.147E-01
DAV:   9    -0.168987311922E+04   -0.43878E-05   -0.46821E-04  1768   0.571E-02
   1 F= -.16898731E+04 E0= -.16898731E+04  d E =-.144121E-15
the core state eigenenergies are
  17-  1s   -516.6646

       N       E                     dE             d eps       ncg     rms          rms(c)
DAV:  16    -0.181946682674E+04    0.10693E-03   -0.18162E-03  2384   0.122E-01    0.910E-02
DAV:  17    -0.181946677520E+04    0.51540E-04   -0.19612E-04  1208   0.535E-02
   1 F= -.18194668E+04 E0= -.18194668E+04  d E =-.553611E-19
```

VASP's list of core levels for the supercell without the hole has it at -516.6646 eV. So the hole adds (-1819.467) − (-1689.873) + (-516.665) + 0.342 = -645.916 eV to the level's depth.

A hole in O3's 1s shell, on a 2×2×1 mesh. The settings with the hole are below, and then the last cycles without it and with it.

```
ENCUT = 450
LREAL = Auto
NBANDS = 220
ISMEAR = 0
SIGMA = 0.03
METAGGA = R2SCAN
ICORELEVEL = 2
CLNT = 2
CLN = 1
CLL = 0
CLZ = 1
NELECT = 416.0

       N       E                     dE             d eps       ncg     rms          rms(c)
DAV:   8    -0.168989225252E+04   -0.21412E-04   -0.16674E-03  1800   0.994E-02    0.153E-01
DAV:   9    -0.168989222280E+04    0.29728E-04   -0.16463E-04  1096   0.429E-02
   1 F= -.16898922E+04 E0= -.16898922E+04  d E =-.159045E-17
the core state eigenenergies are
  17-  1s   -516.3537

       N       E                     dE             d eps       ncg     rms          rms(c)
DAV:  16    -0.181867454166E+04    0.11422E-03   -0.12026E-03  2304   0.120E-01    0.172E-01
DAV:  17    -0.181867459664E+04   -0.54975E-04   -0.36555E-04  1584   0.515E-02
   1 F= -.18186746E+04 E0= -.18186746E+04  d E =-.347862E-12
```

VASP's list of core levels for the supercell without the hole has it at -516.3537 eV. So the hole adds (-1818.675) − (-1689.892) + (-516.354) + 0.342 = -644.794 eV to the level's depth.

A hole in O5's 1s shell, on a 2×2×1 mesh. The settings with the hole are below, and then the last cycles without it and with it.

```
ENCUT = 450
LREAL = Auto
NBANDS = 220
ISMEAR = 0
SIGMA = 0.03
METAGGA = R2SCAN
ICORELEVEL = 2
CLNT = 2
CLN = 1
CLL = 0
CLZ = 1
NELECT = 416.0

       N       E                     dE             d eps       ncg     rms          rms(c)
DAV:   7    -0.168987362636E+04    0.16995E-03   -0.41204E-03  2056   0.177E-01    0.234E-01
DAV:   8    -0.168987369614E+04   -0.69781E-04   -0.74332E-04  2000   0.964E-02
   1 F= -.16898737E+04 E0= -.16898737E+04  d E =-.824435E-20
the core state eigenenergies are
  17-  1s   -516.2219

       N       E                     dE             d eps       ncg     rms          rms(c)
DAV:  17    -0.181994482510E+04    0.64831E-04   -0.11795E-03  1936   0.937E-02    0.109E-01
DAV:  18    -0.181994480264E+04    0.22465E-04   -0.44643E-04  1824   0.613E-02
   1 F= -.18199448E+04 E0= -.18199448E+04  d E =-.219616E-11
```

VASP's list of core levels for the supercell without the hole has it at -516.2219 eV. So the hole adds (-1819.945) − (-1689.874) + (-516.222) + 0.342 = -645.951 eV to the level's depth.

A hole in O7's 1s shell, on a 2×2×1 mesh. The settings with the hole are below, and then the last cycles without it and with it.

```
ENCUT = 450
LREAL = Auto
NBANDS = 220
ISMEAR = 0
SIGMA = 0.03
METAGGA = R2SCAN
ICORELEVEL = 2
CLNT = 2
CLN = 1
CLL = 0
CLZ = 1
NELECT = 416.0

       N       E                     dE             d eps       ncg     rms          rms(c)
DAV:   8    -0.168989545736E+04   -0.61497E-04   -0.17551E-03  1760   0.989E-02    0.171E-01
DAV:   9    -0.168989544084E+04    0.16522E-04   -0.21720E-04  1160   0.498E-02
   1 F= -.16898954E+04 E0= -.16898954E+04  d E =-.312901E-17
the core state eigenenergies are
  17-  1s   -516.3777

       N       E                     dE             d eps       ncg     rms          rms(c)
DAV:  16    -0.181856172823E+04   -0.12200E-03   -0.91248E-04  1864   0.703E-02    0.208E-01
DAV:  17    -0.181856173479E+04   -0.65620E-05   -0.39433E-05  1024   0.203E-02
   1 F= -.18185617E+04 E0= -.18185617E+04  d E =-.332042E-12
```

VASP's list of core levels for the supercell without the hole has it at -516.3777 eV. So the hole adds (-1818.562) − (-1689.895) + (-516.378) + 0.342 = -644.702 eV to the level's depth.

A hole in O8's 1s shell, on a 2×2×1 mesh. The settings with the hole are below, and then the last cycles without it and with it.

```
ENCUT = 450
LREAL = Auto
NBANDS = 220
ISMEAR = 0
SIGMA = 0.03
METAGGA = R2SCAN
ICORELEVEL = 2
CLNT = 2
CLN = 1
CLL = 0
CLZ = 1
NELECT = 416.0

       N       E                     dE             d eps       ncg     rms          rms(c)
DAV:   8    -0.168989165091E+04    0.14509E-03   -0.30795E-03  2320   0.146E-01    0.144E-01
DAV:   9    -0.168989166409E+04   -0.13187E-04   -0.20706E-04  1144   0.376E-02
   1 F= -.16898917E+04 E0= -.16898917E+04  d E =-.296824E-17
the core state eigenenergies are
  17-  1s   -517.2341

       N       E                     dE             d eps       ncg     rms          rms(c)
DAV:  16    -0.181777639604E+04    0.13276E-03   -0.35362E-04  1480   0.809E-02    0.530E-02
DAV:  17    -0.181777639079E+04    0.52499E-05   -0.29162E-04  1408   0.452E-02
   1 F= -.18177764E+04 E0= -.18177764E+04  d E =-.429740E-28
```

VASP's list of core levels for the supercell without the hole has it at -517.2341 eV. So the hole adds (-1817.776) − (-1689.892) + (-517.234) + 0.342 = -644.777 eV to the level's depth.

A hole in K1's 2p shell, on a 2×2×1 mesh. The settings with the hole are below, and then the last cycles without it and with it.

```
ENCUT = 450
LREAL = Auto
NBANDS = 221
ISMEAR = 0
SIGMA = 0.03
NELECT = 418.0
METAGGA = R2SCAN
ICORELEVEL = 2
CLNT = 3
CLN = 2
CLL = 1
CLZ = 1

       N       E                     dE             d eps       ncg     rms          rms(c)
DAV:   8    -0.169240031131E+04    0.15991E-03   -0.26079E-03  2328   0.132E-01    0.112E-01
DAV:   9    -0.169240034902E+04   -0.37713E-04   -0.27084E-04  1376   0.445E-02
   1 F= -.16924003E+04 E0= -.16924003E+04  d E =-.918030E-15
the core state eigenenergies are
  49-  1s  -3552.9722  2s   -357.4730  2p   -284.4273

       N       E                     dE             d eps       ncg     rms          rms(c)
DAV:  16    -0.183113063170E+04    0.99845E-04   -0.81103E-04  2080   0.771E-02    0.139E-01
DAV:  17    -0.183113060770E+04    0.23994E-04   -0.69302E-04  1960   0.990E-02
   1 F= -.18311306E+04 E0= -.18311306E+04  d E =-.288877E-36
```

VASP's list of core levels for the supercell without the hole has it at -284.4273 eV. So the hole adds (-1831.131) − (-1692.400) + (-284.427) + 0.342 = -422.815 eV to the level's depth.

A hole in K2's 2p shell, on a 2×2×1 mesh. The settings with the hole are below, and then the last cycles without it and with it.

```
ENCUT = 450
LREAL = Auto
NBANDS = 221
ISMEAR = 0
SIGMA = 0.03
NELECT = 418.0
METAGGA = R2SCAN
ICORELEVEL = 2
CLNT = 3
CLN = 2
CLL = 1
CLZ = 1

       N       E                     dE             d eps       ncg     rms          rms(c)
DAV:   8    -0.169242401513E+04    0.14717E-03   -0.22197E-03  2288   0.122E-01    0.119E-01
DAV:   9    -0.169242406631E+04   -0.51182E-04   -0.32995E-04  1555   0.472E-02
   1 F= -.16924241E+04 E0= -.16924241E+04  d E =-.526453E-13
the core state eigenenergies are
  49-  1s  -3552.5131  2s   -357.0275  2p   -283.9804

       N       E                     dE             d eps       ncg     rms          rms(c)
DAV:  15    -0.183160244805E+04    0.10758E-03   -0.32722E-04  1496   0.630E-02    0.165E-01
DAV:  16    -0.183160238471E+04    0.63335E-04   -0.41101E-04  1795   0.558E-02
   1 F= -.18316024E+04 E0= -.18316024E+04  d E =-.770914E-11
```

VASP's list of core levels for the supercell without the hole has it at -283.9804 eV. So the hole adds (-1831.602) − (-1692.424) + (-283.980) + 0.342 = -422.817 eV to the level's depth.

A hole in Au1's 4f shell, on a 2×2×1 mesh. The settings with the hole are below, and then the last cycles without it and with it.

```
ENCUT = 450
LREAL = Auto
NBANDS = 224
ISMEAR = 0
SIGMA = 0.03
NELECT = 424.0
METAGGA = R2SCAN
ICORELEVEL = 2
CLNT = 4
CLN = 4
CLL = 3
CLZ = 1

       N       E                     dE             d eps       ncg     rms          rms(c)
DAV:   8    -0.168917326684E+04    0.73505E-05   -0.10576E-03  2544   0.903E-02    0.679E-02
DAV:   9    -0.168917331914E+04   -0.52301E-04   -0.75655E-05  1064   0.579E-02
   1 F= -.16891733E+04 E0= -.16891733E+04  d E =-.241241E-18
the core state eigenenergies are
  57-  1s -80957.7847  2s -14323.8458  2p -12390.6621  3s  -3397.7414  3p  -2835.4434
       3d  -2236.6935  4s   -746.1882  4p   -560.7589  4d   -337.8685  4f    -90.1099

       N       E                     dE             d eps       ncg     rms          rms(c)
DAV:  17    -0.205612191808E+04    0.34418E-03   -0.12697E-03  2696   0.151E-01    0.921E-02
DAV:  18    -0.205612192609E+04   -0.80099E-05   -0.50481E-04  1872   0.835E-02
   1 F= -.20561219E+04 E0= -.20561219E+04  d E =-.559242E-21
```

VASP's list of core levels for the supercell without the hole has it at -90.1099 eV. So the hole adds (-2056.122) − (-1689.173) + (-90.110) + 0.342 = -456.716 eV to the level's depth.

A hole in Au2's 4f shell, on a 2×2×1 mesh. The settings with the hole are below, and then the last cycles without it and with it.

```
ENCUT = 450
LREAL = Auto
NBANDS = 224
ISMEAR = 0
SIGMA = 0.03
NELECT = 424.0
METAGGA = R2SCAN
ICORELEVEL = 2
CLNT = 4
CLN = 4
CLL = 3
CLZ = 1

       N       E                     dE             d eps       ncg     rms          rms(c)
DAV:   7    -0.168917278966E+04    0.10354E-03   -0.37837E-03  2976   0.263E-01    0.112E-01
DAV:   8    -0.168917277764E+04    0.12013E-04   -0.65750E-04  2136   0.761E-02
   1 F= -.16891728E+04 E0= -.16891728E+04  d E =-.104769E-24
the core state eigenenergies are
  57-  1s -80957.8143  2s -14323.8776  2p -12390.6939  3s  -3397.7717  3p  -2835.4737
       3d  -2236.7241  4s   -746.2164  4p   -560.7870  4d   -337.8965  4f    -90.1375

       N       E                     dE             d eps       ncg     rms          rms(c)
DAV:  17    -0.205606703343E+04   -0.79644E-04   -0.88621E-04  2200   0.850E-02    0.464E-01
DAV:  18    -0.205606703638E+04   -0.29569E-05   -0.41145E-05  1072   0.305E-02
   1 F= -.20560670E+04 E0= -.20560670E+04  d E =-.353157E-18
```

VASP's list of core levels for the supercell without the hole has it at -90.1375 eV. So the hole adds (-2056.067) − (-1689.173) + (-90.138) + 0.342 = -456.690 eV to the level's depth.

A hole in Pb1's 4f shell, on a 2×2×1 mesh. The settings with the hole are below, and then the last cycles without it and with it.

```
ENCUT = 450
LREAL = Auto
NBANDS = 226
ISMEAR = 0
SIGMA = 0.03
NELECT = 428.0
METAGGA = R2SCAN
ICORELEVEL = 2
CLNT = 5
CLN = 4
CLL = 3
CLZ = 1

       N       E                     dE             d eps       ncg     rms          rms(c)
DAV:   8    -0.168950614264E+04    0.70894E-04   -0.42674E-03  2584   0.161E-01    0.992E-02
DAV:   9    -0.168950613029E+04    0.12352E-04   -0.44111E-04  1824   0.583E-02
   1 F= -.16895061E+04 E0= -.16895061E+04  d E =-.305903E-13
the core state eigenenergies are
  65-  1s -88308.3030  2s -15833.5632  2p -13588.3365  3s  -3816.5168  3p  -3171.0772
       3d  -2514.9270  4s   -871.2556  4p   -658.6596  4d   -412.4335  4f   -140.5647
       5p    -85.1787  5p    -85.1787

       N       E                     dE             d eps       ncg     rms          rms(c)
DAV:  16    -0.196068037756E+04    0.22263E-04   -0.12224E-03  2288   0.988E-02    0.719E-02
DAV:  17    -0.196068034937E+04    0.28192E-04   -0.14034E-04  1160   0.461E-02
   1 F= -.19606803E+04 E0= -.19606803E+04  d E =-.284945E-25
```

VASP's list of core levels for the supercell without the hole has it at -140.5647 eV. So the hole adds (-1960.680) − (-1689.506) + (-140.565) + 0.342 = -411.397 eV to the level's depth.

A hole in Pb2's 4f shell, on a 2×2×1 mesh. The settings with the hole are below, and then the last cycles without it and with it.

```
ENCUT = 450
LREAL = Auto
NBANDS = 226
ISMEAR = 0
SIGMA = 0.03
NELECT = 428.0
METAGGA = R2SCAN
ICORELEVEL = 2
CLNT = 5
CLN = 4
CLL = 3
CLZ = 1

       N       E                     dE             d eps       ncg     rms          rms(c)
DAV:   9    -0.168951687672E+04    0.37205E-05   -0.11664E-03  1896   0.828E-02    0.109E-01
DAV:  10    -0.168951687261E+04    0.41094E-05   -0.58347E-04  2056   0.636E-02
   1 F= -.16895169E+04 E0= -.16895169E+04  d E =-.134477E-19
the core state eigenenergies are
  65-  1s -88308.3075  2s -15833.5664  2p -13588.3398  3s  -3816.5177  3p  -3171.0781
       3d  -2514.9282  4s   -871.2530  4p   -658.6566  4d   -412.4302  4f   -140.5609
       5p    -85.1654  5p    -85.1654

       N       E                     dE             d eps       ncg     rms          rms(c)
DAV:  17    -0.196068141086E+04    0.91237E-04   -0.20684E-03  2736   0.142E-01    0.108E-01
DAV:  18    -0.196068142210E+04   -0.11237E-04   -0.46663E-04  1784   0.485E-02
   1 F= -.19606814E+04 E0= -.19606814E+04  d E =-.150415-138
```

VASP's list of core levels for the supercell without the hole has it at -140.5609 eV. So the hole adds (-1960.681) − (-1689.517) + (-140.561) + 0.342 = -411.383 eV to the level's depth.

A hole in Pb3's 4f shell, on a 2×2×1 mesh. The settings with the hole are below, and then the last cycles without it and with it.

```
ENCUT = 450
LREAL = Auto
NBANDS = 226
ISMEAR = 0
SIGMA = 0.03
NELECT = 428.0
METAGGA = R2SCAN
ICORELEVEL = 2
CLNT = 5
CLN = 4
CLL = 3
CLZ = 1

       N       E                     dE             d eps       ncg     rms          rms(c)
DAV:   8    -0.168949895496E+04    0.77695E-04   -0.33056E-03  2592   0.137E-01    0.930E-02
DAV:   9    -0.168949896068E+04   -0.57169E-05   -0.30029E-04  1712   0.484E-02
   1 F= -.16894990E+04 E0= -.16894990E+04  d E =-.101968E-23
the core state eigenenergies are
  65-  1s -88308.2888  2s -15833.5488  2p -13588.3220  3s  -3816.5033  3p  -3171.0637
       3d  -2514.9134  4s   -871.2435  4p   -658.6476  4d   -412.4216  4f   -140.5529
       5p    -85.1696  5p    -85.1696

       N       E                     dE             d eps       ncg     rms          rms(c)
DAV:  14    -0.196071968759E+04   -0.45127E-05   -0.24421E-03  1920   0.121E-01    0.168E-01
DAV:  15    -0.196071963537E+04    0.52223E-04   -0.53160E-04  2080   0.837E-02
   1 F= -.19607196E+04 E0= -.19607196E+04  d E =-.122248E-20
```

VASP's list of core levels for the supercell without the hole has it at -140.5529 eV. So the hole adds (-1960.720) − (-1689.499) + (-140.553) + 0.342 = -411.431 eV to the level's depth.

A hole in Pb4's 4f shell, on a 2×2×1 mesh. The settings with the hole are below, and then the last cycles without it and with it.

```
ENCUT = 450
LREAL = Auto
NBANDS = 226
ISMEAR = 0
SIGMA = 0.03
NELECT = 428.0
METAGGA = R2SCAN
ICORELEVEL = 2
CLNT = 5
CLN = 4
CLL = 3
CLZ = 1

       N       E                     dE             d eps       ncg     rms          rms(c)
DAV:   7    -0.168952211590E+04   -0.43919E-04   -0.16735E-03  2152   0.117E-01    0.114E-01
DAV:   8    -0.168952211391E+04    0.19813E-05   -0.23611E-04  1504   0.562E-02
   1 F= -.16895221E+04 E0= -.16895221E+04  d E =-.281595E-22
the core state eigenenergies are
  65-  1s -88308.3985  2s -15833.6583  2p -13588.4315  3s  -3816.6116  3p  -3171.1720
       3d  -2515.0220  4s   -871.3492  4p   -658.7529  4d   -412.5267  4f   -140.6577
       5p    -85.2647  5p    -85.2647

       N       E                     dE             d eps       ncg     rms          rms(c)
DAV:  16    -0.196059774731E+04    0.18511E-03   -0.42386E-04  1768   0.104E-01    0.829E-02
DAV:  17    -0.196059779347E+04   -0.46154E-04   -0.74233E-04  2136   0.730E-02
   1 F= -.19605978E+04 E0= -.19605978E+04  d E =-.829619-121
```

VASP's list of core levels for the supercell without the hole has it at -140.6577 eV. So the hole adds (-1960.598) − (-1689.522) + (-140.658) + 0.342 = -411.391 eV to the level's depth.

| Site | Depth (eV) | Hole taken from | What it adds (eV) | Sum (eV) |
| --- | --- | --- | --- | --- |
| O1 | 517.636 | O1 | -645.965 | -128.329 |
| O2 | 518.158 | O2 | -645.916 | -127.758 |
| O3 | 517.859 | O3 | -644.794 | -126.935 |
| O4 | 518.619 | O8 | -644.777 | -126.157 |
| O5 | 517.744 | O5 | -645.951 | -128.207 |
| O6 | 518.137 | O2 | -645.916 | -127.779 |
| O7 | 517.898 | O7 | -644.702 | -126.804 |
| O8 | 518.694 | O8 | -644.777 | -126.082 |
| K1 | 286.170 | K1 | -422.815 | -136.646 |
| K2 | 285.731 | K2 | -422.817 | -137.086 |
| Au1 | 91.681 | Au1 | -456.716 | -365.035 |
| Au2 | 91.708 | Au2 | -456.690 | -364.981 |
| Pb1 | 142.156 | Pb1 | -411.397 | -269.241 |
| Pb2 | 142.159 | Pb2 | -411.383 | -269.225 |
| Pb3 | 142.148 | Pb3 | -411.431 | -269.283 |
| Pb4 | 142.262 | Pb4 | -411.391 | -269.129 |

### K2H6PbO6, a competing phase

Within 0.02 Å its space group is R-3, and its cell of 15 atoms has these vectors in Å, which fix x, y and z: a₁ = (3.2885, 1.8986, 4.2522); a₂ = (-3.2885, 1.8986, 4.2522); a₃ = (0.0000, -3.7972, 4.2522). Each atom's number in VASP's tables for this cell (a supercell has its own), its site and its fractional coordinates are:

(This output is printed above, under “Field gradients at the nuclei of KH2Pb2AuO4, polymorph F3”.)

(This table is printed above, under “NMR shieldings of KH2Pb2AuO4, polymorph F3”.)

The ground state in r²SCAN, on a 5×5×5 mesh, where the highest filled level is at 0.5272 and the lowest empty one at 3.3414 eV. Its core levels, by atom, are:

```
       N       E                     dE             d eps       ncg     rms          rms(c)
DAV:   8    -0.148746324852E+03   -0.22038E-05   -0.39235E-06  2144   0.179E-02
   1 F= -.14874632E+03 E0= -.14874632E+03  d E =-.940727E-20

the core state eigenenergies are
   1-
   2-
   3-
   4-
   5-
   6-
   7-  1s   -516.0833
   8-  1s   -516.0833
   9-  1s   -516.0833
  10-  1s   -516.0833
  11-  1s   -516.0833
  12-  1s   -516.0833
  13-  1s  -3551.7017  2s   -356.2137  2p   -283.1669
  14-  1s  -3551.7017  2s   -356.2137  2p   -283.1669
  15-  1s -88307.9878  2s -15833.1922  2p -13587.9630  3s  -3816.1893  3p  -3170.7505
       3d  -2514.5914  4s   -870.9865  4p   -658.3935  4d   -412.1686  4f   -140.3066
       5p    -85.0643  5p    -85.0643
```

The ground state in LAK, on a 5×5×5 mesh, where the highest filled level is at 0.5801 and the lowest empty one at 3.5005 eV. Its core levels, by atom, are:

```
       N       E                     dE             d eps       ncg     rms          rms(c)
DAV:   7    -0.149131287460E+02    0.50504E-06   -0.14636E-05  3368   0.522E-02
   1 F= -.14913129E+02 E0= -.14913129E+02  d E =-.136480E-16

the core state eigenenergies are
   1-
   2-
   3-
   4-
   5-
   6-
   7-  1s   -516.7327
   8-  1s   -516.7327
   9-  1s   -516.7327
  10-  1s   -516.7327
  11-  1s   -516.7327
  12-  1s   -516.7327
  13-  1s  -3557.7363  2s   -359.2024  2p   -286.1981
  14-  1s  -3557.7363  2s   -359.2024  2p   -286.1981
  15-  1s -88342.6154  2s -15855.5707  2p -13612.5803  3s  -3826.3954  3p  -3181.5543
       3d  -2526.7297  4s   -875.8469  4p   -663.1865  4d   -417.0736  4f   -144.7384
       5p    -86.7558  5p    -86.7558
```

A level's depth is the highest filled level less its own energy:

| Site | Shell | Depth in r²SCAN (eV) | Depth in LAK (eV) |
| --- | --- | --- | --- |
| O1 | 1s | 516.611 | 517.313 |
| K1 | 2p | 283.694 | 286.778 |
| Pb1 | 4f | 140.834 | 145.319 |

Its holes are made in a supercell of 60 atoms, in which a hole's images lie at least 8.7 Å away. The electron leaves the cell, whose charge a uniform background cancels.

The charge's images are screened by the electrons' permittivity, which r²SCAN gives, for independent particles and at zero frequency, as:

```
  frequency dependent      REAL DIELECTRIC FUNCTION (independent particle, no local field effects) density-density
     E(ev)        X           Y           Z          XY          YZ          ZX
  --------------------------------------------------------------------------------------------------------------
    0.000000    3.071011    3.071011    3.080758   -0.001421   -0.000000    0.000000
```

With it, Ewald's sum for a point charge in this supercell gives 0.780 eV, which the images have taken off the hole's energy and is added back.

A hole in O1's 1s shell, on a 2×2×2 mesh. The settings with the hole are below, and then the last cycles without it and with it.

```
ENCUT = 450
LREAL = Auto
NBANDS = 129
ISMEAR = 0
SIGMA = 0.03
METAGGA = R2SCAN
ICORELEVEL = 2
CLNT = 2
CLN = 1
CLL = 0
CLZ = 1
NELECT = 240.0

       N       E                     dE             d eps       ncg     rms          rms(c)
DAV:   5    -0.575688531947E+03   -0.53784E-03   -0.11136E-03  2464   0.129E-01    0.914E-02
DAV:   6    -0.575688589256E+03   -0.57308E-04   -0.16481E-04  1552   0.676E-02
   1 F= -.57568859E+03 E0= -.57568859E+03  d E =-.135179E-10
the core state eigenenergies are
  25-  1s   -518.3985

       N       E                     dE             d eps       ncg     rms          rms(c)
DAV:  12    -0.702496574726E+03    0.40523E-04   -0.87392E-04  2112   0.117E-01    0.649E-02
DAV:  13    -0.702496598504E+03   -0.23778E-04   -0.11562E-04  1376   0.634E-02
   1 F= -.70249660E+03 E0= -.70249660E+03  d E =-.876031E-21
```

VASP's list of core levels for the supercell without the hole has it at -518.3985 eV. So the hole adds (-702.497) − (-575.689) + (-518.399) + 0.780 = -644.427 eV to the level's depth.

A hole in K1's 2p shell, on a 2×2×2 mesh. The settings with the hole are below, and then the last cycles without it and with it.

```
ENCUT = 450
LREAL = Auto
NBANDS = 130
ISMEAR = 0
SIGMA = 0.03
NELECT = 242.0
METAGGA = R2SCAN
ICORELEVEL = 2
CLNT = 3
CLN = 2
CLL = 1
CLZ = 1

       N       E                     dE             d eps       ncg     rms          rms(c)
DAV:   6    -0.578212529595E+03   -0.11054E-04   -0.80450E-04  2504   0.129E-01    0.725E-02
DAV:   7    -0.578212573080E+03   -0.43485E-04   -0.40457E-04  1872   0.105E-01
   1 F= -.57821257E+03 E0= -.57821257E+03  d E =-.499548E-22
the core state eigenenergies are
  49-  1s  -3553.6259  2s   -358.1432  2p   -285.0959

       N       E                     dE             d eps       ncg     rms          rms(c)
DAV:  14    -0.716347331377E+03   -0.12886E-03   -0.23783E-03  2364   0.172E-01    0.165E-01
DAV:  15    -0.716347303657E+03    0.27720E-04   -0.40247E-04  2112   0.902E-02
   1 F= -.71634730E+03 E0= -.71634730E+03  d E =-.183391E-22
```

VASP's list of core levels for the supercell without the hole has it at -285.0959 eV. So the hole adds (-716.347) − (-578.213) + (-285.096) + 0.780 = -422.451 eV to the level's depth.

A hole in Pb1's 4f shell, on a 2×2×2 mesh. The settings with the hole are below, and then the last cycles without it and with it.

```
ENCUT = 450
LREAL = Auto
NBANDS = 135
ISMEAR = 0
SIGMA = 0.03
NELECT = 252.0
METAGGA = R2SCAN
ICORELEVEL = 2
CLNT = 4
CLN = 4
CLL = 3
CLZ = 1

       N       E                     dE             d eps       ncg     rms          rms(c)
DAV:   6    -0.575271300782E+03   -0.60359E-04   -0.62463E-04  2408   0.841E-02    0.158E-02
DAV:   7    -0.575271345262E+03   -0.44480E-04   -0.46103E-05  1270   0.392E-02
   1 F= -.57527135E+03 E0= -.57527135E+03  d E =-.985270E-59
the core state eigenenergies are
  57-  1s -88310.2453  2s -15835.4528  2p -13590.2234  3s  -3818.4540  3p  -3173.0153
       3d  -2516.8557  4s   -873.2574  4p   -660.6651  4d   -414.4407  4f   -142.5792
       5p    -87.3453  5p    -87.3453

       N       E                     dE             d eps       ncg     rms          rms(c)
DAV:  11    -0.844530967685E+03    0.30669E-04   -0.66654E-04  2338   0.104E-01    0.439E-02
DAV:  12    -0.844530945732E+03    0.21953E-04   -0.58828E-05  1248   0.487E-02
   1 F= -.84453095E+03 E0= -.84453095E+03  d E =-.368688E-12
```

VASP's list of core levels for the supercell without the hole has it at -142.5792 eV. So the hole adds (-844.531) − (-575.271) + (-142.579) + 0.780 = -411.059 eV to the level's depth.

| Site | Depth (eV) | Hole taken from | What it adds (eV) | Sum (eV) |
| --- | --- | --- | --- | --- |
| O1 | 516.611 | O1 | -644.427 | -127.816 |
| K1 | 283.694 | K1 | -422.451 | -138.757 |
| Pb1 | 140.834 | Pb1 | -411.059 | -270.225 |

### PbO, a competing phase

This crystal would need a supercell of 320 atoms, which wasn't run.

### KPbO2, a competing phase

Within 0.02 Å its space group is P-1, and its cell of 16 atoms has these vectors in Å, which fix x, y and z: a₁ = (6.3519, -0.0532, -0.0078); a₂ = (-1.8141, 6.7315, -0.0093); a₃ = (-0.5312, -3.6891, 6.4497). Each atom's number in VASP's tables for this cell (a supercell has its own), its site and its fractional coordinates are:

(This output is printed above, under “NMR shieldings of KH2Pb2AuO4, polymorph F3”.)

(This table is printed above, under “NMR shieldings of KH2Pb2AuO4, polymorph F3”.)

The ground state in r²SCAN, on a 4×4×4 mesh, where the highest filled level is at 2.7858 and the lowest empty one at 4.6733 eV. Its core levels, by atom, are:

```
       N       E                     dE             d eps       ncg     rms          rms(c)
DAV:   8    -0.328031739749E+03    0.69661E-06   -0.11692E-05  6544   0.586E-02
   1 F= -.32803174E+03 E0= -.32803174E+03  d E =-.216987E-18

the core state eigenenergies are
   1-  1s   -514.4818
   2-  1s   -514.4818
   3-  1s   -514.5716
   4-  1s   -514.5716
   5-  1s   -514.8333
   6-  1s   -514.8333
   7-  1s   -514.4443
   8-  1s   -514.4443
   9-  1s  -3550.6025  2s   -355.1276  2p   -282.0794
  10-  1s  -3550.9122  2s   -355.4312  2p   -282.3836
  11-  1s  -3550.6025  2s   -355.1276  2p   -282.0794
  12-  1s  -3550.9122  2s   -355.4312  2p   -282.3836
  13-  1s -88306.8390  2s -15832.1041  2p -13586.8772  3s  -3815.0573  3p  -3169.6177
       3d  -2513.4680  4s   -869.7940  4p   -657.1978  4d   -410.9718  4f   -139.1029
       5p    -83.7102  5p    -83.7102
  14-  1s -88306.8390  2s -15832.1041  2p -13586.8772  3s  -3815.0573  3p  -3169.6177
       3d  -2513.4680  4s   -869.7940  4p   -657.1978  4d   -410.9718  4f   -139.1029
       5p    -83.7102  5p    -83.7102
  15-  1s -88306.8380  2s -15832.0487  2p -13586.8204  3s  -3815.0302  3p  -3169.5911
       3d  -2513.4347  4s   -869.8048  4p   -657.2100  4d   -410.9837  4f   -139.1191
       5p    -83.8209  5p    -83.8209
  16-  1s -88306.8380  2s -15832.0487  2p -13586.8204  3s  -3815.0302  3p  -3169.5911
       3d  -2513.4347  4s   -869.8048  4p   -657.2100  4d   -410.9837  4f   -139.1191
       5p    -83.8209  5p    -83.8209
```

The ground state in LAK, on a 4×4×4 mesh, where the highest filled level is at 2.9761 and the lowest empty one at 4.9418 eV. Its core levels, by atom, are:

```
       N       E                     dE             d eps       ncg     rms          rms(c)
DAV:  10     0.156242285111E+03   -0.26964E-05   -0.52277E-06  5040   0.304E-02
   1 F= 0.15624229E+03 E0= 0.15624229E+03  d E =-.105302E-14

the core state eigenenergies are
   1-  1s   -514.9221
   2-  1s   -514.9221
   3-  1s   -515.0210
   4-  1s   -515.0210
   5-  1s   -515.2320
   6-  1s   -515.2320
   7-  1s   -514.8732
   8-  1s   -514.8732
   9-  1s  -3556.5562  2s   -358.0385  2p   -285.0325
  10-  1s  -3556.8870  2s   -358.3640  2p   -285.3584
  11-  1s  -3556.5562  2s   -358.0385  2p   -285.0325
  12-  1s  -3556.8870  2s   -358.3640  2p   -285.3584
  13-  1s -88341.3923  2s -15854.4158  2p -13611.4275  3s  -3825.1870  3p  -3180.3446
       3d  -2525.5306  4s   -874.5657  4p   -661.9036  4d   -415.7904  4f   -143.4432
       5p    -85.2198  5p    -85.2198
  14-  1s -88341.3923  2s -15854.4158  2p -13611.4275  3s  -3825.1870  3p  -3180.3446
       3d  -2525.5306  4s   -874.5657  4p   -661.9036  4d   -415.7904  4f   -143.4432
       5p    -85.2198  5p    -85.2198
  15-  1s -88341.3707  2s -15854.3357  2p -13611.3460  3s  -3825.1454  3p  -3180.3040
       3d  -2525.4820  4s   -874.5758  4p   -661.9142  4d   -415.8005  4f   -143.4622
       5p    -85.4183  5p    -85.4183
  16-  1s -88341.3707  2s -15854.3357  2p -13611.3460  3s  -3825.1454  3p  -3180.3040
       3d  -2525.4820  4s   -874.5758  4p   -661.9142  4d   -415.8005  4f   -143.4622
       5p    -85.4183  5p    -85.4183
```

A level's depth is the highest filled level less its own energy:

| Site | Shell | Depth in r²SCAN (eV) | Depth in LAK (eV) |
| --- | --- | --- | --- |
| O1 | 1s | 517.268 | 517.898 |
| O2 | 1s | 517.357 | 517.997 |
| O3 | 1s | 517.619 | 518.208 |
| O4 | 1s | 517.230 | 517.849 |
| K1 | 2p | 284.865 | 288.009 |
| K2 | 2p | 285.169 | 288.334 |
| Pb1 | 4f | 141.889 | 146.419 |
| Pb2 | 4f | 141.905 | 146.438 |

Its holes are made in a supercell of 64 atoms, in which a hole's images lie at least 10.1 Å away. The electron leaves the cell, whose charge a uniform background cancels.

The charge's images are screened by the electrons' permittivity, which r²SCAN gives, for independent particles and at zero frequency, as:

```
  frequency dependent      REAL DIELECTRIC FUNCTION (independent particle, no local field effects) density-density
     E(ev)        X           Y           Z          XY          YZ          ZX
  --------------------------------------------------------------------------------------------------------------
    0.000000    4.919628    4.925108    4.853633    0.081318    0.113596    0.276155
```

With it, Ewald's sum for a point charge in this supercell gives 0.409 eV, which the images have taken off the hole's energy and is added back.

A hole in O2's 1s shell, on a 3×3×2 mesh. The settings with the hole are below, and then the last cycles without it and with it.

```
ENCUT = 450
LREAL = Auto
NBANDS = 194
ISMEAR = 0
SIGMA = 0.03
METAGGA = R2SCAN
ICORELEVEL = 2
CLNT = 1
CLN = 1
CLL = 0
CLZ = 1
NELECT = 368.0

       N       E                     dE             d eps       ncg     rms          rms(c)
DAV:   7    -0.127696894185E+04   -0.48100E-04   -0.98417E-04  4560   0.105E-01    0.814E-02
DAV:   8    -0.127696899529E+04   -0.53439E-04   -0.20607E-04  2888   0.493E-02
   1 F= -.12769690E+04 E0= -.12769690E+04  d E =-.817625E-11
the core state eigenenergies are
   1-  1s   -516.7666

       N       E                     dE             d eps       ncg     rms          rms(c)
DAV:  13    -0.140644393823E+04   -0.16350E-04   -0.10120E-03  4096   0.103E-01    0.149E-01
DAV:  14    -0.140644397118E+04   -0.32943E-04   -0.18396E-04  2952   0.537E-02
   1 F= -.14064440E+04 E0= -.14064440E+04  d E =-.853714E-13
```

VASP's list of core levels for the supercell without the hole has it at -516.7666 eV. So the hole adds (-1406.444) − (-1276.969) + (-516.767) + 0.409 = -645.833 eV to the level's depth.

A hole in O3's 1s shell, on a 3×3×2 mesh. The settings with the hole are below, and then the last cycles without it and with it.

```
ENCUT = 450
LREAL = Auto
NBANDS = 194
ISMEAR = 0
SIGMA = 0.03
METAGGA = R2SCAN
ICORELEVEL = 2
CLNT = 1
CLN = 1
CLL = 0
CLZ = 1
NELECT = 368.0

       N       E                     dE             d eps       ncg     rms          rms(c)
DAV:   8    -0.127696683191E+04   -0.88090E-04   -0.18956E-04  2752   0.476E-02    0.444E-02
DAV:   9    -0.127696687542E+04   -0.43516E-04   -0.68511E-05  2208   0.295E-02
   1 F= -.12769669E+04 E0= -.12769669E+04  d E =-.329603E-15
the core state eigenenergies are
   1-  1s   -517.0486

       N       E                     dE             d eps       ncg     rms          rms(c)
DAV:  13    -0.140633924812E+04    0.77751E-04   -0.16238E-03  4432   0.114E-01    0.192E-01
DAV:  14    -0.140633926013E+04   -0.12011E-04   -0.13836E-04  2480   0.332E-02
   1 F= -.14063393E+04 E0= -.14063393E+04  d E =-.347515E-17
```

VASP's list of core levels for the supercell without the hole has it at -517.0486 eV. So the hole adds (-1406.339) − (-1276.967) + (-517.049) + 0.409 = -646.012 eV to the level's depth.

A hole in O4's 1s shell, on a 3×3×2 mesh. The settings with the hole are below, and then the last cycles without it and with it.

```
ENCUT = 450
LREAL = Auto
NBANDS = 194
ISMEAR = 0
SIGMA = 0.03
METAGGA = R2SCAN
ICORELEVEL = 2
CLNT = 1
CLN = 1
CLL = 0
CLZ = 1
NELECT = 368.0

       N       E                     dE             d eps       ncg     rms          rms(c)
DAV:   7    -0.127697004308E+04   -0.57047E-04   -0.14581E-03  4488   0.124E-01    0.797E-02
DAV:   8    -0.127697010506E+04   -0.61981E-04   -0.16738E-04  2608   0.467E-02
   1 F= -.12769701E+04 E0= -.12769701E+04  d E =-.895114E-11
the core state eigenenergies are
   1-  1s   -516.6372

       N       E                     dE             d eps       ncg     rms          rms(c)
DAV:  14    -0.140658239487E+04   -0.10502E-03   -0.10722E-03  3920   0.788E-02    0.171E-01
DAV:  15    -0.140658242760E+04   -0.32730E-04   -0.69799E-05  2480   0.349E-02
   1 F= -.14065824E+04 E0= -.14065824E+04  d E =-.509477E-12
```

VASP's list of core levels for the supercell without the hole has it at -516.6372 eV. So the hole adds (-1406.582) − (-1276.970) + (-516.637) + 0.409 = -645.840 eV to the level's depth.

A hole in K1's 2p shell, on a 3×3×2 mesh. The settings with the hole are below, and then the last cycles without it and with it.

```
ENCUT = 450
LREAL = Auto
NBANDS = 195
ISMEAR = 0
SIGMA = 0.03
NELECT = 370.0
METAGGA = R2SCAN
ICORELEVEL = 2
CLNT = 2
CLN = 2
CLL = 1
CLZ = 1

       N       E                     dE             d eps       ncg     rms          rms(c)
DAV:   7    -0.127954417097E+04    0.13606E-03   -0.17429E-03  4348   0.117E-01    0.198E-01
DAV:   8    -0.127954415951E+04    0.11468E-04   -0.24061E-04  3168   0.611E-02
   1 F= -.12795442E+04 E0= -.12795442E+04  d E =-.634293E-15
the core state eigenenergies are
  33-  1s  -3552.5561  2s   -357.0854  2p   -284.0368

       N       E                     dE             d eps       ncg     rms          rms(c)
DAV:  16    -0.141893424870E+04    0.67531E-04   -0.22269E-04  3176   0.437E-02    0.144E-01
DAV:  17    -0.141893420326E+04    0.45440E-04   -0.57892E-04  4008   0.826E-02
   1 F= -.14189342E+04 E0= -.14189342E+04  d E =-.324079E-38
```

VASP's list of core levels for the supercell without the hole has it at -284.0368 eV. So the hole adds (-1418.934) − (-1279.544) + (-284.037) + 0.409 = -423.018 eV to the level's depth.

A hole in K2's 2p shell, on a 3×3×2 mesh. The settings with the hole are below, and then the last cycles without it and with it.

```
ENCUT = 450
LREAL = Auto
NBANDS = 195
ISMEAR = 0
SIGMA = 0.03
NELECT = 370.0
METAGGA = R2SCAN
ICORELEVEL = 2
CLNT = 2
CLN = 2
CLL = 1
CLZ = 1

       N       E                     dE             d eps       ncg     rms          rms(c)
DAV:   7    -0.127953632953E+04    0.65327E-04   -0.20138E-03  4708   0.117E-01    0.208E-01
DAV:   8    -0.127953631361E+04    0.15920E-04   -0.18091E-04  2744   0.538E-02
   1 F= -.12795363E+04 E0= -.12795363E+04  d E =-.541939E-13
the core state eigenenergies are
  33-  1s  -3552.8735  2s   -357.3971  2p   -284.3490

       N       E                     dE             d eps       ncg     rms          rms(c)
DAV:  16    -0.141864389231E+04   -0.70654E-04   -0.32923E-04  3456   0.612E-02    0.858E-02
DAV:  17    -0.141864383874E+04    0.53572E-04   -0.12352E-04  2672   0.531E-02
   1 F= -.14186438E+04 E0= -.14186438E+04  d E =-.700285E-18
```

VASP's list of core levels for the supercell without the hole has it at -284.3490 eV. So the hole adds (-1418.644) − (-1279.536) + (-284.349) + 0.409 = -423.047 eV to the level's depth.

A hole in Pb1's 4f shell, on a 3×3×2 mesh. The settings with the hole are below, and then the last cycles without it and with it.

```
ENCUT = 450
LREAL = Auto
NBANDS = 200
ISMEAR = 0
SIGMA = 0.03
NELECT = 380.0
METAGGA = R2SCAN
ICORELEVEL = 2
CLNT = 3
CLN = 4
CLL = 3
CLZ = 1

       N       E                     dE             d eps       ncg     rms          rms(c)
DAV:   7    -0.127663124657E+04   -0.81978E-04   -0.16546E-03  5384   0.112E-01    0.883E-02
DAV:   8    -0.127663128711E+04   -0.40541E-04   -0.18373E-04  2992   0.592E-02
   1 F= -.12766313E+04 E0= -.12766313E+04  d E =-.374947E-37
the core state eigenenergies are
  49-  1s -88308.9779  2s -15834.2459  2p -13589.0188  3s  -3817.2031  3p  -3171.7635
       3d  -2515.6134  4s   -871.9458  4p   -659.3503  4d   -413.1248  4f   -141.2564
       5p    -85.8720  5p    -85.8720

       N       E                     dE             d eps       ncg     rms          rms(c)
DAV:  12    -0.154718862758E+04    0.77395E-04   -0.33649E-04  3672   0.700E-02    0.739E-02
DAV:  13    -0.154718856404E+04    0.63536E-04   -0.51199E-04  4264   0.916E-02
   1 F= -.15471886E+04 E0= -.15471886E+04  d E =-.943249E-24
```

VASP's list of core levels for the supercell without the hole has it at -141.2564 eV. So the hole adds (-1547.189) − (-1276.631) + (-141.256) + 0.409 = -411.405 eV to the level's depth.

A hole in Pb2's 4f shell, on a 3×3×2 mesh. The settings with the hole are below, and then the last cycles without it and with it.

```
ENCUT = 450
LREAL = Auto
NBANDS = 200
ISMEAR = 0
SIGMA = 0.03
NELECT = 380.0
METAGGA = R2SCAN
ICORELEVEL = 2
CLNT = 3
CLN = 4
CLL = 3
CLZ = 1

       N       E                     dE             d eps       ncg     rms          rms(c)
DAV:   7    -0.127656054527E+04   -0.12140E-03   -0.15856E-03  4744   0.110E-01    0.130E-01
DAV:   8    -0.127656052046E+04    0.24804E-04   -0.16958E-04  2760   0.512E-02
   1 F= -.12765605E+04 E0= -.12765605E+04  d E =-.401957E-29
the core state eigenenergies are
  49-  1s -88308.9694  2s -15834.1836  2p -13588.9551  3s  -3817.1693  3p  -3171.7303
       3d  -2515.5734  4s   -871.9502  4p   -659.3561  4d   -413.1304  4f   -141.2663
       5p    -85.9763  5p    -85.9763

       N       E                     dE             d eps       ncg     rms          rms(c)
DAV:  12    -0.154730770089E+04    0.14030E-03   -0.99831E-04  4976   0.130E-01    0.590E-02
DAV:  13    -0.154730768478E+04    0.16114E-04   -0.27658E-04  3360   0.608E-02
   1 F= -.15473077E+04 E0= -.15473077E+04  d E =-.127344E-72
```

VASP's list of core levels for the supercell without the hole has it at -141.2663 eV. So the hole adds (-1547.308) − (-1276.561) + (-141.266) + 0.409 = -411.604 eV to the level's depth.

| Site | Depth (eV) | Hole taken from | What it adds (eV) | Sum (eV) |
| --- | --- | --- | --- | --- |
| O1 | 517.268 | O4 | -645.840 | -128.573 |
| O2 | 517.357 | O2 | -645.833 | -128.475 |
| O3 | 517.619 | O3 | -646.012 | -128.393 |
| O4 | 517.230 | O4 | -645.840 | -128.610 |
| K1 | 284.865 | K1 | -423.018 | -138.153 |
| K2 | 285.169 | K2 | -423.047 | -137.878 |
| Pb1 | 141.889 | Pb1 | -411.405 | -269.516 |
| Pb2 | 141.905 | Pb2 | -411.604 | -269.700 |

### Au, a competing phase

Within 0.02 Å its space group is Fm-3m, and its cell of 1 atom has these vectors in Å, which fix x, y and z: a₁ = (0.0000, 2.0514, 2.0514); a₂ = (2.0514, 0.0000, 2.0514); a₃ = (2.0514, 2.0514, 0.0000). Each atom's number in VASP's tables for this cell (a supercell has its own), its site and its fractional coordinates are:

```
  1 Au1   0.00000 0.00000 0.00000
```

| Site | Atoms in the cell | Neighbours (within 1.2 times either atom's nearest, as they are or scaled by covalent radii, with no atom but hydrogen between; a cation among anions lists only those) |
| --- | --- | --- |
| Au1 | 1 | 12 Au at 2.90 Å |

The ground state in r²SCAN, on a 14×14×14 mesh, where the Fermi level is at 8.3817 eV. Its core levels, by atom, are:

```
       N       E                     dE             d eps       ncg     rms          rms(c)
DAV:   7    -0.498839659577E+02   -0.66982E-07   -0.11227E-08  2381   0.259E-03
   1 F= -.49883966E+02 E0= -.49883359E+02  d E =-.121470E-02

the core state eigenenergies are
   1-  1s -80951.9610  2s -14318.0118  2p -12384.8276  3s  -3391.9137  3p  -2829.6157
       3d  -2230.8646  4s   -740.3646  4p   -554.9352  4d   -332.0445  4f    -84.2882
```

The ground state in LAK, on a 14×14×14 mesh, where the Fermi level is at 8.8516 eV. Its core levels, by atom, are:

```
       N       E                     dE             d eps       ncg     rms          rms(c)
DAV:   7     0.565352377715E+02    0.11544E-06   -0.29683E-07  4276   0.189E-02
   1 F= 0.56535238E+02 E0= 0.56536059E+02  d E =-.164322E-02

the core state eigenenergies are
   1-  1s -80985.6348  2s -14339.1474  2p -12408.0455  3s  -3401.1644  3p  -2839.4137
       3d  -2241.9850  4s   -744.5748  4p   -559.0876  4d   -336.2407  4f    -87.8443
```

A level's depth is the Fermi level less its own energy:

| Site | Shell | Depth in r²SCAN (eV) | Depth in LAK (eV) |
| --- | --- | --- | --- |
| Au1 | 4f | 92.670 | 96.696 |

Its holes are made in a supercell of 27 atoms, in which a hole's images lie at least 8.7 Å away. It has no gap, so the electron stays in the cell, at the Fermi level.

A hole in Au1's 4f shell, on a 5×5×5 mesh. The settings with the hole are below, and then the last cycles without it and with it.

```
ENCUT = 450
LREAL = Auto
NBANDS = 165
ISMEAR = 0
SIGMA = 0.1
NELECT = 306.0
METAGGA = R2SCAN
ICORELEVEL = 2
CLNT = 1
CLN = 4
CLL = 3
CLZ = 1

       N       E                     dE             d eps       ncg     rms          rms(c)
DAV:   8    -0.136531378367E+04    0.32066E-04   -0.32675E-04  7665   0.185E-01    0.283E-02
DAV:   9    -0.136531380817E+04   -0.24503E-04   -0.23123E-04  6007   0.398E-02
   1 F= -.13653138E+04 E0= -.13652997E+04  d E =-.281264E-01
the core state eigenenergies are
   1-  1s -80951.3501  2s -14317.4018  2p -12384.2178  3s  -3391.3008  3p  -2829.0028
       3d  -2230.2523  4s   -739.7470  4p   -554.3171  4d   -331.4259  4f    -83.6685

       N       E                     dE             d eps       ncg     rms          rms(c)
DAV:   9    -0.173013749393E+04   -0.49475E-04   -0.13483E-03 10762   0.208E-01    0.510E-01
DAV:  10    -0.173013749863E+04   -0.47039E-05   -0.13297E-04  5232   0.896E-02
   1 F= -.17301375E+04 E0= -.17301057E+04  d E =-.635655E-01
```

VASP's list of core levels for the supercell without the hole has it at -83.6685 eV, and that run has its Fermi level at 9.2103 eV. So the hole adds (-1730.106) − (-1365.300) + (-83.668) − (9.210) = -457.685 eV to the level's depth.

| Site | Depth (eV) | Hole taken from | What it adds (eV) | Sum (eV) |
| --- | --- | --- | --- | --- |
| Au1 | 92.670 | Au1 | -457.685 | -365.015 |

### Shifts

The mean of O's sums in K2H6PbO6, weighted by atoms, is -127.816 eV. So O1's line lies at -128.329 − (-127.816) = -0.51 eV from it. The column without the hole is the same difference of the depths alone, and the error bar is how much that changes in LAK.

| Element | Reference | Mean of its sums (eV) |
| --- | --- | --- |
| O | K2H6PbO6 | -127.816 |
| K | K2H6PbO6 | -138.757 |
| Au | Au | -365.015 |
| Pb | K2H6PbO6 | -270.225 |

| Line | Phase | Site | Atoms | Reference | Shift (eV) | That shell's level, without the hole (eV) | Own hole |
| --- | --- | --- | --- | --- | --- | --- | --- |
| O 1s | F3-1 | O1 | 2 | K2H6PbO6 | -0.51 ± 0.17 | +1.03 | yes |
| O 1s | F3-1 | O2 | 2 | K2H6PbO6 | +0.06 ± 0.15 | +1.55 | yes |
| O 1s | F3-1 | O3 | 2 | K2H6PbO6 | +0.88 ± 0.05 | +1.25 | yes |
| O 1s | F3-1 | O4 | 2 | K2H6PbO6 | +1.66 ± 0.07 | +2.01 | no |
| O 1s | F3-1 | O5 | 2 | K2H6PbO6 | -0.39 ± 0.15 | +1.13 | yes |
| O 1s | F3-1 | O6 | 2 | K2H6PbO6 | +0.04 ± 0.13 | +1.53 | no |
| O 1s | F3-1 | O7 | 2 | K2H6PbO6 | +1.01 ± 0.09 | +1.29 | yes |
| O 1s | F3-1 | O8 | 2 | K2H6PbO6 | +1.73 ± 0.03 | +2.08 | yes |
| O 1s | KPbO2 | O1 | 2 | K2H6PbO6 | -0.76 ± 0.07 | +0.66 | no |
| O 1s | KPbO2 | O2 | 2 | K2H6PbO6 | -0.66 ± 0.06 | +0.75 | yes |
| O 1s | KPbO2 | O3 | 2 | K2H6PbO6 | -0.58 ± 0.11 | +1.01 | yes |
| O 1s | KPbO2 | O4 | 2 | K2H6PbO6 | -0.79 ± 0.08 | +0.62 | yes |
| K 2p | F3-1 | K1 | 2 | K2H6PbO6 | +2.11 ± 0.13 | +2.48 | yes |
| K 2p | F3-1 | K2 | 2 | K2H6PbO6 | +1.67 ± 0.10 | +2.04 | yes |
| K 2p | KPbO2 | K1 | 2 | K2H6PbO6 | +0.60 ± 0.06 | +1.17 | yes |
| K 2p | KPbO2 | K2 | 2 | K2H6PbO6 | +0.88 ± 0.08 | +1.48 | yes |
| Au 4f | F3-1 | Au1 | 2 | Au | -0.02 ± <0.01 | -0.99 | yes |
| Au 4f | F3-1 | Au2 | 2 | Au | +0.03 ± 0.03 | -0.96 | yes |
| Pb 4f | F3-1 | Pb1 | 2 | K2H6PbO6 | +0.98 ± 0.07 | +1.32 | yes |
| Pb 4f | F3-1 | Pb2 | 2 | K2H6PbO6 | +1.00 ± 0.05 | +1.32 | yes |
| Pb 4f | F3-1 | Pb3 | 2 | K2H6PbO6 | +0.94 ± 0.08 | +1.31 | yes |
| Pb 4f | F3-1 | Pb4 | 2 | K2H6PbO6 | +1.10 ± 0.07 | +1.43 | yes |
| Pb 4f | KPbO2 | Pb1 | 2 | K2H6PbO6 | +0.71 ± 0.05 | +1.05 | yes |
| Pb 4f | KPbO2 | Pb2 | 2 | K2H6PbO6 | +0.53 ± 0.05 | +1.07 | yes |

The spacing of two elements' lines needs no valence top, and no correction for images while both holes stay compact, so its change from a competing phase is the surer mark. Its error bar is how much the same change, taken from the depths alone, differs in LAK.

| Lines | Phase | Competing phase | Difference of the mean sums (eV) | The same in the competing phase (eV) | Change (eV) |
| --- | --- | --- | --- | --- | --- |
| K 2p − O 1s | F3-1 | K2H6PbO6 | -9.609 | -10.941 | +1.33 ± 0.16 |
| K 2p − O 1s | F3-1 | KPbO2 | -9.609 | -9.503 | -0.11 ± 0.01 |
| Pb 4f − O 1s | F3-1 | K2H6PbO6 | -141.963 | -142.409 | +0.45 ± 0.11 |
| Pb 4f − O 1s | F3-1 | KPbO2 | -141.963 | -141.095 | -0.87 ± 0.02 |
| Pb 4f − K 2p | F3-1 | K2H6PbO6 | -132.354 | -131.468 | -0.89 ± 0.05 |
| Pb 4f − K 2p | F3-1 | KPbO2 | -132.354 | -131.592 | -0.76 ± 0.03 |

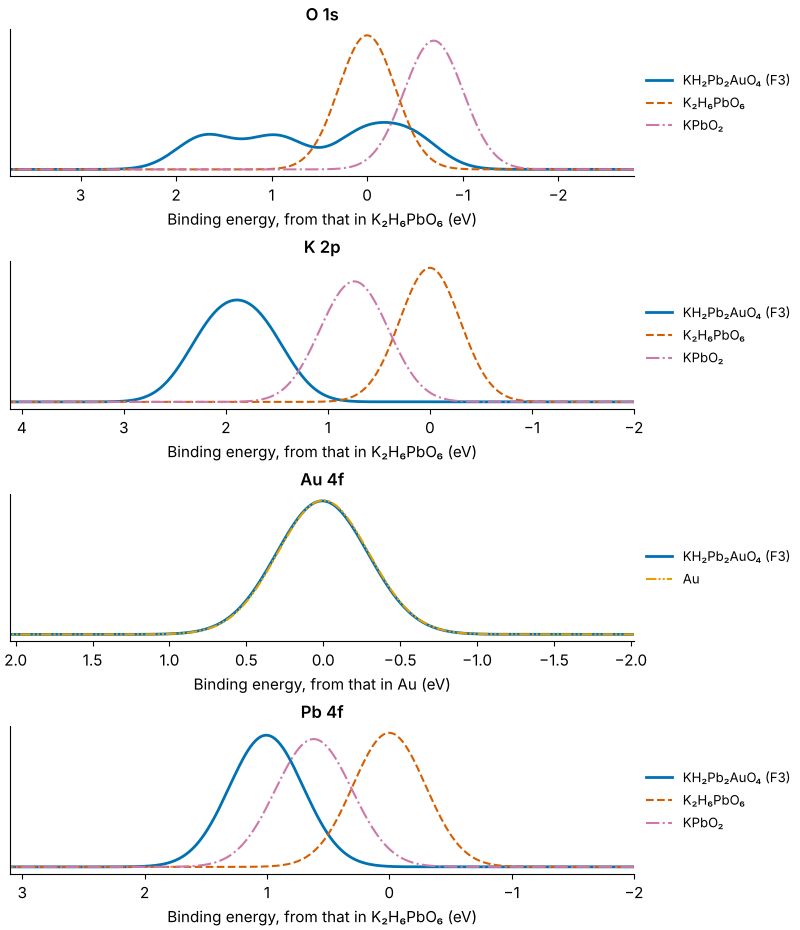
The core-level photoemission lines of KH2Pb2AuO4 (F3) and of its competing phases, with a core hole, in r²SCAN. Each crystal's energies are counted from its own valence top, or Fermi level if it has no gap, so unless both are metals, an offset between two crystals' lines includes the difference between those zeros. Each panel's zero is the mean line of the phase that its axis names. Lines are drawn 0.7 eV wide, without spin–orbit partners or satellites.

### Wall times

Each is the whole time from the start to the converged result. Like runs can differ several times over from one machine to another.

```
VASP, r²SCAN, core levels, KH2Pb2AuO4 (F3-1), 40 atoms, 500 eV, 5×3×2 k-points: 15.0 min on 16 virtual CPU cores (Intel(R) Xeon(R) Processor)
VASP, LAK, core levels, KH2Pb2AuO4 (F3-1), 40 atoms, 500 eV, 5×3×2 k-points: 11.0 min on 16 virtual CPU cores (Intel(R) Xeon(R) Processor)
VASP, r²SCAN, permittivity, KH2Pb2AuO4 (F3-1), 40 atoms, 450 eV, 6×3×2 k-points: 7.9 min on 16 virtual CPU cores (Intel(R) Xeon(R) Processor)
VASP, r²SCAN, ground state, a hole in O1's 1s and its K edge, KH2Pb2AuO4 (F3-1), 80 atoms, 450 eV, 2×2×1 k-points, then 928 bands on 3×3×2: 25.3 min on 16 virtual CPU cores (AMD EPYC)
VASP, r²SCAN, ground state, a hole in O2's 1s and its K edge, KH2Pb2AuO4 (F3-1), 80 atoms, 450 eV, 2×2×1 k-points, then 928 bands on 3×3×2: 17.7 min on 16 virtual CPU cores (Intel(R) Xeon(R) Processor)
VASP, r²SCAN, ground state, a hole in O3's 1s and its K edge, KH2Pb2AuO4 (F3-1), 80 atoms, 450 eV, 2×2×1 k-points, then 928 bands on 3×3×2: 13.2 min on 16 virtual CPU cores (AMD EPYC)
VASP, r²SCAN, ground state, a hole in O5's 1s and its K edge, KH2Pb2AuO4 (F3-1), 80 atoms, 450 eV, 2×2×1 k-points, then 928 bands on 3×3×2: 51.3 min on 16 virtual CPU cores (Intel(R) Xeon(R) Processor @ 2.80GHz)
VASP, r²SCAN, ground state, a hole in O7's 1s and its K edge, KH2Pb2AuO4 (F3-1), 80 atoms, 450 eV, 2×2×1 k-points, then 928 bands on 3×3×2: 17.9 min on 16 virtual CPU cores (AMD EPYC)
VASP, r²SCAN, ground state, a hole in O8's 1s and its K edge, KH2Pb2AuO4 (F3-1), 80 atoms, 450 eV, 2×2×1 k-points, then 928 bands on 3×3×2: 27.1 min on 16 virtual CPU cores (AMD EPYC)
VASP, r²SCAN, ground state and a hole in K1's 2p, KH2Pb2AuO4 (F3-1), 80 atoms, 450 eV, 2×2×1 k-points: 3.7 min on 16 virtual CPU cores (AMD EPYC)
VASP, r²SCAN, ground state and a hole in K2's 2p, KH2Pb2AuO4 (F3-1), 80 atoms, 450 eV, 2×2×1 k-points: 6.4 min on 16 virtual CPU cores (Intel(R) Xeon(R) Processor)
VASP, r²SCAN, ground state and a hole in Au1's 4f, KH2Pb2AuO4 (F3-1), 80 atoms, 450 eV, 2×2×1 k-points: 9.2 min on 16 virtual CPU cores (AMD EPYC)
VASP, r²SCAN, ground state and a hole in Au2's 4f, KH2Pb2AuO4 (F3-1), 80 atoms, 450 eV, 2×2×1 k-points: 5.4 min on 16 virtual CPU cores (AMD EPYC)
VASP, r²SCAN, ground state and a hole in Pb1's 4f, KH2Pb2AuO4 (F3-1), 80 atoms, 450 eV, 2×2×1 k-points: 19.8 min on 16 virtual CPU cores (Intel(R) Xeon(R) Processor @ 2.80GHz)
VASP, r²SCAN, ground state and a hole in Pb2's 4f, KH2Pb2AuO4 (F3-1), 80 atoms, 450 eV, 2×2×1 k-points: 7.0 min on 16 virtual CPU cores (Intel(R) Xeon(R) Processor)
VASP, r²SCAN, ground state and a hole in Pb3's 4f, KH2Pb2AuO4 (F3-1), 80 atoms, 450 eV, 2×2×1 k-points: 10.5 min on 16 virtual CPU cores (Intel(R) Xeon(R) Processor @ 2.80GHz)
VASP, r²SCAN, ground state and a hole in Pb4's 4f, KH2Pb2AuO4 (F3-1), 80 atoms, 450 eV, 2×2×1 k-points: 11.6 min on 16 virtual CPU cores (AMD EPYC)
VASP, r²SCAN, core levels, K2H6PbO6, 15 atoms, 500 eV, 5×5×5 k-points: 1.0 min on 16 virtual CPU cores (AMD EPYC)
VASP, LAK, core levels, K2H6PbO6, 15 atoms, 500 eV, 5×5×5 k-points: 0.98 min on 16 virtual CPU cores (AMD EPYC)
VASP, r²SCAN, permittivity, K2H6PbO6, 15 atoms, 450 eV, 5×5×5 k-points: 2.2 min on 16 virtual CPU cores (Intel(R) Xeon(R) Processor @ 2.80GHz)
VASP, r²SCAN, ground state, a hole in O1's 1s and its K edge, K2H6PbO6, 60 atoms, 450 eV, 2×2×2 k-points, then 480 bands on 3×3×3: 4.1 min on 16 virtual CPU cores (AMD EPYC)
VASP, r²SCAN, ground state and a hole in K1's 2p, K2H6PbO6, 60 atoms, 450 eV, 2×2×2 k-points: 2.3 min on 16 virtual CPU cores (AMD EPYC)
VASP, r²SCAN, ground state and a hole in Pb1's 4f, K2H6PbO6, 60 atoms, 450 eV, 2×2×2 k-points: 2.5 min on 16 virtual CPU cores (AMD EPYC)
VASP, r²SCAN, core levels, PbO, 64 atoms, 500 eV, 5×4×1 k-points: 47.5 min on 16 virtual CPU cores (Intel(R) Xeon(R) Processor)
VASP, LAK, core levels, PbO, 64 atoms, 500 eV, 5×4×1 k-points: 45.5 min on 16 virtual CPU cores (AMD EPYC)
VASP, r²SCAN, core levels, KPbO2, 16 atoms, 500 eV, 4×4×4 k-points: 3.1 min on 16 virtual CPU cores (AMD EPYC)
VASP, LAK, core levels, KPbO2, 16 atoms, 500 eV, 4×4×4 k-points: 2.3 min on 16 virtual CPU cores (AMD EPYC)
VASP, r²SCAN, permittivity, KPbO2, 16 atoms, 450 eV, 5×5×4 k-points: 6.3 min on 16 virtual CPU cores (Intel(R) Xeon(R) Processor)
VASP, r²SCAN, ground state, a hole in O2's 1s and its K edge, KPbO2, 64 atoms, 450 eV, 3×3×2 k-points, then 800 bands on 3×3×3: 25.2 min on 16 virtual CPU cores (AMD EPYC)
VASP, r²SCAN, ground state, a hole in O3's 1s and its K edge, KPbO2, 64 atoms, 450 eV, 3×3×2 k-points, then 800 bands on 3×3×3: 29.8 min on 16 virtual CPU cores (Intel(R) Xeon(R) Processor @ 2.80GHz)
VASP, r²SCAN, ground state, a hole in O4's 1s and its K edge, KPbO2, 64 atoms, 450 eV, 3×3×2 k-points, then 800 bands on 3×3×3: 16.0 min on 16 virtual CPU cores (AMD EPYC)
VASP, r²SCAN, ground state and a hole in K1's 2p, KPbO2, 64 atoms, 450 eV, 3×3×2 k-points: 13.1 min on 16 virtual CPU cores (AMD EPYC)
VASP, r²SCAN, ground state and a hole in K2's 2p, KPbO2, 64 atoms, 450 eV, 3×3×2 k-points: 4.7 min on 16 virtual CPU cores (AMD EPYC)
VASP, r²SCAN, ground state and a hole in Pb1's 4f, KPbO2, 64 atoms, 450 eV, 3×3×2 k-points: 12.1 min on 16 virtual CPU cores (AMD EPYC)
VASP, r²SCAN, ground state and a hole in Pb2's 4f, KPbO2, 64 atoms, 450 eV, 3×3×2 k-points: 6.8 min on 16 virtual CPU cores (AMD EPYC)
VASP, r²SCAN, core levels, Au, 1 atoms, 500 eV, 14×14×14 k-points: 0.22 min on 16 virtual CPU cores (AMD EPYC)
VASP, LAK, core levels, Au, 1 atoms, 500 eV, 14×14×14 k-points: 0.17 min on 16 virtual CPU cores (Intel(R) Xeon(R) Processor)
VASP, r²SCAN, ground state and a hole in Au1's 4f, Au, 27 atoms, 450 eV, 5×5×5 k-points: 8.8 min on 16 virtual CPU cores (AMD EPYC)
```

## Valence photoemission of KH2Pb2AuO4, polymorph F3

An X-ray ejects a valence electron from close to a nucleus, where its orbital is much as in the free atom. So the spectrum is the density of filled states, with each element's s, p, d and f parts weighted by that atomic shell's cross-section: I(E) = Σ (σ/s) × D(E), with s the share that is explained below. The weights fall at different rates as the photons harden, so two photon energies tell the orbitals apart.

The states are from r²SCAN, at a cutoff of 500 eV, on the structure that r²SCAN+rVV10 relaxed, and are repeated in LAK, a meta-GGA of another design, for an error bar. Their energies are Kohn–Sham levels, which put localised bands at too small a binding energy. Spin–orbit splitting, satellites, lifetimes and the angle of emission are left out. Spectra are broadened to 0.6 eV at half height.

A cross-section is for a whole electron, while D(E) counts only the part of each state that lies inside the atoms' spheres. So each cross-section is divided by the share of the free atom's orbital that lies inside the same sphere. That is rough where the share is small, as for a cation's empty outer shells.

Nothing bound by more than 34 eV is shown.

Ordering of polymorph F3: F3-1, P21, 40 atoms, standing for orderings with 100% of the polymorph's weight at 300 K. Taken as metals: Au.

For reference, K2H6PbO6, PbO, KPbO2 and Au are relaxed in the same way and put through the same calculation. They made up the lowest mixture of competing phases at 0 K in the learned potential of the structure search. DFT may favour another mixture, so a sample that split could hold other phases, with other spectra.

The cross-sections are calculated for free atoms in their ground configurations, in the Hartree–Fock–Slater model, without relativity. For each electron of a shell l they are σ = (4π²αω/3)[l R(l − 1)² + (l + 1) R(l + 1)²]/(2l + 1), with R the radial dipole integral to the continuum. Each orbital is given the cross-section of the element's outermost shell of that kind. Where the filled s or p shell beneath is in the valence too, states within 6 eV of that deep band's peak are given the deep shell's cross-section instead. A d or f part with no such shell in the valence is mostly the neighbours' tails, and gets no weight.

| Shell | Level in the free atom (eV) | Barns per electron at 1.5 keV | Barns per electron at 6 keV | Radius set for the sphere (Å) | Share inside it |
| --- | --- | --- | --- | --- | --- |
| H 1s | -13.6 | 2.94 | 0.0263 | 0.6 | 0.396 |
| H 2p | -3.4 | 0.000827 | 0.00000186 | 0.6 | 0.00616 |
| O 2s | -29.2 | 934 | 18.3 | 0.85 | 0.85 |
| O 2p | -14.2 | 63.5 | 0.31 | 0.85 | 0.778 |
| K 4s | -4.2 | 92.7 | 3.65 | 1.45 | 0.0918 |
| K 3s | -40.2 | 1890 | 75.2 | 1.45 | 0.992 |
| K 4p | -2.7 | 19.1 | 0.226 | 1.45 | 0.0236 |
| K 3p | -23.6 | 799 | 9.34 | 1.45 | 0.975 |
| Au 6s | -6.5 | 273 | 21.2 | 1.36 | 0.304 |
| Au 6p | -3.3 | 84.4 | 5.98 | 1.36 | 0.0732 |
| Au 5d | -12.6 | 2590 | 94.9 | 1.36 | 0.938 |
| Pb 6s | -12.1 | 567 | 44.1 | 1.45 | 0.658 |
| Pb 6p | -5.8 | 339 | 24.6 | 1.45 | 0.385 |
| Pb 5d | -30.8 | 3830 | 153 | 1.45 | 0.992 |
| K 3d | -1.8 | 2.96 | 0.00784 | 1.45 | 0.185 |

### KH2Pb2AuO4, polymorph F3, ordering F3-1

In r²SCAN, on a 6×3×2 mesh, the highest filled level is at 2.3720 eV. The settings and the last cycles are below, and then, as a sample of VASP's projections, those of the highest filled band at the first k-point. The atoms are 8 H, 16 O, 4 K, 4 Au, 8 Pb, in that order.

```
ENCUT = 500
ISMEAR = 0
SIGMA = 0.03
METAGGA = R2SCAN
LORBIT = 1
RWIGS = 0.6 0.85 1.45 1.36 1.45

       N       E                     dE             d eps       ncg     rms          rms(c)
DAV:   9    -0.849534060219E+03    0.30048E-03   -0.92563E-04  8976   0.245E-01    0.764E-02
DAV:  10    -0.849534050467E+03    0.97514E-05   -0.19048E-04  6992   0.975E-02
   1 F= -.84953405E+03 E0= -.84953405E+03  d E =-.642031E-32

band   172 # energy    2.17694065 # occ.  2.00000000
ion      s     py     pz     px    dxy    dyz    dz2    dxz  x2-y2  fy3x2   fxyz   fyz2    fz3   fxz2   fzx2    fx3    tot
    1  0.000  0.000  0.000  0.000  0.000  0.000  0.000  0.000  0.000  0.000  0.000  0.000  0.000  0.000  0.000  0.000  0.000
    2  0.000  0.000  0.000  0.000  0.000  0.000  0.000  0.000  0.000  0.000  0.000  0.000  0.000  0.000  0.000  0.000  0.000
    3  0.000  0.000  0.000  0.000  0.000  0.000  0.000  0.000  0.000  0.000  0.000  0.000  0.000  0.000  0.000  0.000  0.000
    4  0.000  0.000  0.000  0.000  0.000  0.000  0.000  0.000  0.000  0.000  0.000  0.000  0.000  0.000  0.000  0.000  0.000
    5  0.000  0.000  0.000  0.000  0.000  0.000  0.000  0.000  0.000  0.000  0.000  0.000  0.000  0.000  0.000  0.000  0.000
    6  0.000  0.000  0.000  0.000  0.000  0.000  0.000  0.000  0.000  0.000  0.000  0.000  0.000  0.000  0.000  0.000  0.000
    7  0.000  0.000  0.000  0.000  0.000  0.000  0.000  0.000  0.000  0.000  0.000  0.000  0.000  0.000  0.000  0.000  0.000
    8  0.000  0.000  0.000  0.000  0.000  0.000  0.000  0.000  0.000  0.000  0.000  0.000  0.000  0.000  0.000  0.000  0.000
    9  0.000  0.000  0.062  0.008  0.000  0.000  0.000  0.000  0.000  0.000  0.000  0.000  0.000  0.000  0.000  0.000  0.070
   10  0.000  0.000  0.073  0.009  0.000  0.000  0.000  0.000  0.000  0.000  0.000  0.000  0.000  0.000  0.000  0.000  0.082
   11  0.000  0.000  0.062  0.008  0.000  0.000  0.000  0.000  0.000  0.000  0.000  0.000  0.000  0.000  0.000  0.000  0.070
   12  0.000  0.000  0.073  0.009  0.000  0.000  0.000  0.000  0.000  0.000  0.000  0.000  0.000  0.000  0.000  0.000  0.082
   13  0.000  0.001  0.013  0.002  0.000  0.000  0.000  0.000  0.000  0.000  0.000  0.000  0.000  0.000  0.000  0.000  0.016
   14  0.000  0.000  0.000  0.000  0.000  0.000  0.000  0.000  0.000  0.000  0.000  0.000  0.000  0.000  0.000  0.000  0.001
   15  0.000  0.001  0.013  0.002  0.000  0.000  0.000  0.000  0.000  0.000  0.000  0.000  0.000  0.000  0.000  0.000  0.016
   16  0.000  0.000  0.000  0.000  0.000  0.000  0.000  0.000  0.000  0.000  0.000  0.000  0.000  0.000  0.000  0.000  0.001
   17  0.000  0.000  0.016  0.001  0.000  0.000  0.000  0.000  0.000  0.000  0.000  0.000  0.000  0.000  0.000  0.000  0.017
   18  0.000  0.000  0.027  0.000  0.000  0.000  0.000  0.000  0.000  0.000  0.000  0.000  0.000  0.000  0.000  0.000  0.027
   19  0.000  0.000  0.016  0.001  0.000  0.000  0.000  0.000  0.000  0.000  0.000  0.000  0.000  0.000  0.000  0.000  0.017
   20  0.000  0.000  0.027  0.000  0.000  0.000  0.000  0.000  0.000  0.000  0.000  0.000  0.000  0.000  0.000  0.000  0.027
   21  0.000  0.000  0.001  0.001  0.000  0.000  0.000  0.000  0.000  0.000  0.000  0.000  0.000  0.000  0.000  0.000  0.002
   22  0.000  0.000  0.002  0.000  0.000  0.000  0.000  0.000  0.000  0.000  0.000  0.000  0.000  0.000  0.000  0.000  0.002
   23  0.000  0.000  0.001  0.001  0.000  0.000  0.000  0.000  0.000  0.000  0.000  0.000  0.000  0.000  0.000  0.000  0.002
   24  0.000  0.000  0.002  0.000  0.000  0.000  0.000  0.000  0.000  0.000  0.000  0.000  0.000  0.000  0.000  0.000  0.002
   25  0.000  0.000  0.000  0.000  0.000  0.000  0.000  0.000  0.000  0.000  0.000  0.000  0.000  0.000  0.000  0.000  0.001
   26  0.000  0.000  0.000  0.000  0.000  0.000  0.000  0.000  0.000  0.000  0.000  0.000  0.000  0.000  0.000  0.000  0.001
   27  0.000  0.000  0.000  0.000  0.000  0.000  0.000  0.000  0.000  0.000  0.000  0.000  0.000  0.000  0.000  0.000  0.001
   28  0.000  0.000  0.000  0.000  0.000  0.000  0.000  0.000  0.000  0.000  0.000  0.000  0.000  0.000  0.000  0.000  0.001
   29  0.009  0.000  0.000  0.000  0.000  0.000  0.003  0.005  0.020  0.000  0.000  0.000  0.000  0.000  0.000  0.000  0.039
   30  0.009  0.000  0.000  0.000  0.000  0.000  0.003  0.005  0.020  0.000  0.000  0.000  0.000  0.000  0.000  0.000  0.039
   31  0.005  0.000  0.000  0.000  0.000  0.000  0.001  0.005  0.008  0.000  0.000  0.000  0.000  0.000  0.000  0.000  0.019
   32  0.005  0.000  0.000  0.000  0.000  0.000  0.001  0.005  0.008  0.000  0.000  0.000  0.000  0.000  0.000  0.000  0.019
   33  0.023  0.000  0.003  0.001  0.000  0.000  0.000  0.000  0.000  0.000  0.000  0.000  0.000  0.000  0.001  0.000  0.027
   34  0.029  0.000  0.010  0.005  0.000  0.000  0.000  0.001  0.000  0.000  0.000  0.000  0.001  0.001  0.000  0.000  0.047
   35  0.023  0.000  0.003  0.001  0.000  0.000  0.000  0.000  0.000  0.000  0.000  0.000  0.000  0.000  0.001  0.000  0.027
   36  0.029  0.000  0.010  0.005  0.000  0.000  0.000  0.001  0.000  0.000  0.000  0.000  0.001  0.001  0.000  0.000  0.047
   37  0.010  0.000  0.001  0.000  0.000  0.000  0.000  0.000  0.000  0.000  0.000  0.000  0.000  0.000  0.000  0.000  0.012
   38  0.006  0.000  0.002  0.002  0.000  0.000  0.000  0.000  0.000  0.000  0.000  0.000  0.000  0.000  0.000  0.000  0.012
   39  0.010  0.000  0.001  0.000  0.000  0.000  0.000  0.000  0.000  0.000  0.000  0.000  0.000  0.000  0.000  0.000  0.012
   40  0.006  0.000  0.002  0.002  0.000  0.000  0.000  0.000  0.000  0.000  0.000  0.000  0.000  0.000  0.000  0.000  0.012
tot    0.166  0.002  0.423  0.057  0.001  0.000  0.011  0.026  0.057  0.000  0.000  0.000  0.002  0.003  0.002  0.001  0.751
```

In LAK, on a 6×3×2 mesh, the highest filled level is at 2.5897 eV. The settings and the last cycles are below, and then, as a sample of VASP's projections, those of the highest filled band at the first k-point. The atoms are 8 H, 16 O, 4 K, 4 Au, 8 Pb, in that order.

```
ENCUT = 500
ISMEAR = 0
SIGMA = 0.03
METAGGA = LAK
LORBIT = 1
RWIGS = 0.6 0.85 1.45 1.36 1.45

       N       E                     dE             d eps       ncg     rms          rms(c)
DAV:   7     0.508740112203E+03   -0.98198E-04   -0.24047E-03 10632   0.295E-01    0.856E-02
DAV:   8     0.508740119451E+03    0.72473E-05   -0.34950E-04  8552   0.138E-01
   1 F= 0.50874012E+03 E0= 0.50874012E+03  d E =-.737031E-37

band   172 # energy    2.39870780 # occ.  2.00000000
ion      s     py     pz     px    dxy    dyz    dz2    dxz  x2-y2  fy3x2   fxyz   fyz2    fz3   fxz2   fzx2    fx3    tot
    1  0.000  0.000  0.000  0.000  0.000  0.000  0.000  0.000  0.000  0.000  0.000  0.000  0.000  0.000  0.000  0.000  0.000
    2  0.000  0.000  0.000  0.000  0.000  0.000  0.000  0.000  0.000  0.000  0.000  0.000  0.000  0.000  0.000  0.000  0.000
    3  0.000  0.000  0.000  0.000  0.000  0.000  0.000  0.000  0.000  0.000  0.000  0.000  0.000  0.000  0.000  0.000  0.000
    4  0.000  0.000  0.000  0.000  0.000  0.000  0.000  0.000  0.000  0.000  0.000  0.000  0.000  0.000  0.000  0.000  0.000
    5  0.000  0.000  0.000  0.000  0.000  0.000  0.000  0.000  0.000  0.000  0.000  0.000  0.000  0.000  0.000  0.000  0.000
    6  0.000  0.000  0.000  0.000  0.000  0.000  0.000  0.000  0.000  0.000  0.000  0.000  0.000  0.000  0.000  0.000  0.000
    7  0.000  0.000  0.000  0.000  0.000  0.000  0.000  0.000  0.000  0.000  0.000  0.000  0.000  0.000  0.000  0.000  0.000
    8  0.000  0.000  0.000  0.000  0.000  0.000  0.000  0.000  0.000  0.000  0.000  0.000  0.000  0.000  0.000  0.000  0.000
    9  0.000  0.000  0.070  0.010  0.000  0.000  0.000  0.000  0.000  0.000  0.000  0.000  0.000  0.000  0.000  0.000  0.081
   10  0.000  0.000  0.074  0.009  0.000  0.000  0.000  0.000  0.000  0.000  0.000  0.000  0.000  0.000  0.000  0.000  0.083
   11  0.000  0.000  0.070  0.010  0.000  0.000  0.000  0.000  0.000  0.000  0.000  0.000  0.000  0.000  0.000  0.000  0.081
   12  0.000  0.000  0.074  0.009  0.000  0.000  0.000  0.000  0.000  0.000  0.000  0.000  0.000  0.000  0.000  0.000  0.083
   13  0.000  0.001  0.013  0.001  0.000  0.000  0.000  0.000  0.000  0.000  0.000  0.000  0.000  0.000  0.000  0.000  0.015
   14  0.000  0.000  0.001  0.000  0.000  0.000  0.000  0.000  0.000  0.000  0.000  0.000  0.000  0.000  0.000  0.000  0.001
   15  0.000  0.001  0.013  0.001  0.000  0.000  0.000  0.000  0.000  0.000  0.000  0.000  0.000  0.000  0.000  0.000  0.015
   16  0.000  0.000  0.001  0.000  0.000  0.000  0.000  0.000  0.000  0.000  0.000  0.000  0.000  0.000  0.000  0.000  0.001
   17  0.000  0.000  0.013  0.001  0.000  0.000  0.000  0.000  0.000  0.000  0.000  0.000  0.000  0.000  0.000  0.000  0.014
   18  0.000  0.000  0.021  0.000  0.000  0.000  0.000  0.000  0.000  0.000  0.000  0.000  0.000  0.000  0.000  0.000  0.022
   19  0.000  0.000  0.013  0.001  0.000  0.000  0.000  0.000  0.000  0.000  0.000  0.000  0.000  0.000  0.000  0.000  0.014
   20  0.000  0.000  0.021  0.000  0.000  0.000  0.000  0.000  0.000  0.000  0.000  0.000  0.000  0.000  0.000  0.000  0.022
   21  0.000  0.000  0.001  0.001  0.000  0.000  0.000  0.000  0.000  0.000  0.000  0.000  0.000  0.000  0.000  0.000  0.002
   22  0.000  0.000  0.002  0.000  0.000  0.000  0.000  0.000  0.000  0.000  0.000  0.000  0.000  0.000  0.000  0.000  0.002
   23  0.000  0.000  0.001  0.001  0.000  0.000  0.000  0.000  0.000  0.000  0.000  0.000  0.000  0.000  0.000  0.000  0.002
   24  0.000  0.000  0.002  0.000  0.000  0.000  0.000  0.000  0.000  0.000  0.000  0.000  0.000  0.000  0.000  0.000  0.002
   25  0.000  0.000  0.000  0.000  0.000  0.000  0.000  0.000  0.000  0.000  0.000  0.000  0.000  0.000  0.000  0.000  0.001
   26  0.000  0.000  0.000  0.000  0.000  0.000  0.000  0.000  0.000  0.000  0.000  0.000  0.000  0.000  0.000  0.000  0.001
   27  0.000  0.000  0.000  0.000  0.000  0.000  0.000  0.000  0.000  0.000  0.000  0.000  0.000  0.000  0.000  0.000  0.000
   28  0.000  0.000  0.000  0.000  0.000  0.000  0.000  0.000  0.000  0.000  0.000  0.000  0.000  0.000  0.000  0.000  0.000
   29  0.009  0.000  0.000  0.000  0.000  0.000  0.003  0.004  0.020  0.000  0.000  0.000  0.000  0.000  0.000  0.000  0.036
   30  0.009  0.000  0.000  0.000  0.000  0.000  0.003  0.004  0.020  0.000  0.000  0.000  0.000  0.000  0.000  0.000  0.036
   31  0.004  0.000  0.000  0.000  0.000  0.000  0.001  0.005  0.006  0.000  0.000  0.000  0.000  0.000  0.000  0.000  0.016
   32  0.004  0.000  0.000  0.000  0.000  0.000  0.001  0.005  0.006  0.000  0.000  0.000  0.000  0.000  0.000  0.000  0.016
   33  0.023  0.000  0.003  0.001  0.000  0.000  0.000  0.000  0.000  0.000  0.000  0.000  0.000  0.000  0.001  0.000  0.028
   34  0.033  0.000  0.011  0.005  0.000  0.000  0.000  0.001  0.000  0.000  0.000  0.000  0.001  0.001  0.000  0.000  0.052
   35  0.023  0.000  0.003  0.001  0.000  0.000  0.000  0.000  0.000  0.000  0.000  0.000  0.000  0.000  0.001  0.000  0.028
   36  0.033  0.000  0.011  0.005  0.000  0.000  0.000  0.001  0.000  0.000  0.000  0.000  0.001  0.001  0.000  0.000  0.052
   37  0.008  0.000  0.001  0.000  0.000  0.000  0.000  0.000  0.000  0.000  0.000  0.000  0.000  0.000  0.000  0.000  0.009
   38  0.005  0.000  0.002  0.001  0.000  0.000  0.000  0.000  0.000  0.000  0.000  0.000  0.000  0.000  0.000  0.000  0.010
   39  0.008  0.000  0.001  0.000  0.000  0.000  0.000  0.000  0.000  0.000  0.000  0.000  0.000  0.000  0.000  0.000  0.009
   40  0.005  0.000  0.002  0.001  0.000  0.000  0.000  0.000  0.000  0.000  0.000  0.000  0.000  0.000  0.000  0.000  0.010
tot    0.165  0.002  0.422  0.063  0.000  0.000  0.010  0.023  0.051  0.000  0.000  0.000  0.002  0.003  0.002  0.001  0.746
```

The filled states of r²SCAN, per eV and atom, summed from VASP's projections with a Gaussian of standard deviation 0.15 eV, and the two spectra in barns per eV and atom, are below. Rows with next to no filled states are left out.

| Binding energy (eV) | H s | H p | O s | O p | K s | K p | Au s | Au p | Au d | Pb s | Pb p | Pb d | At 1.5 keV | At 6 keV |
| --- | --- | --- | --- | --- | --- | --- | --- | --- | --- | --- | --- | --- | --- | --- |
| -0.2 | 0.000 | 0.000 | 0.000 | 0.003 | 0.000 | 0.000 | 0.000 | 0.000 | 0.001 | 0.001 | 0.000 | 0.000 | 16.6 | 0.796 |
| 0.0 | 0.000 | 0.000 | 0.000 | 0.024 | 0.000 | 0.000 | 0.002 | 0.000 | 0.006 | 0.007 | 0.003 | 0.000 | 54.4 | 2.57 |
| 0.2 | 0.000 | 0.000 | 0.000 | 0.087 | 0.000 | 0.000 | 0.005 | 0.000 | 0.024 | 0.024 | 0.012 | 0.001 | 121 | 5.6 |
| 0.4 | 0.000 | 0.000 | 0.001 | 0.159 | 0.000 | 0.000 | 0.008 | 0.000 | 0.048 | 0.041 | 0.022 | 0.003 | 192 | 8.68 |
| 0.6 | 0.000 | 0.001 | 0.001 | 0.156 | 0.000 | 0.000 | 0.005 | 0.001 | 0.055 | 0.036 | 0.022 | 0.003 | 257 | 11.2 |
| 0.8 | 0.000 | 0.001 | 0.001 | 0.175 | 0.000 | 0.000 | 0.006 | 0.001 | 0.081 | 0.030 | 0.022 | 0.003 | 347 | 14.4 |
| 1.0 | 0.001 | 0.002 | 0.001 | 0.277 | 0.000 | 0.001 | 0.011 | 0.001 | 0.146 | 0.032 | 0.027 | 0.006 | 451 | 18.1 |
| 1.2 | 0.001 | 0.002 | 0.001 | 0.297 | 0.000 | 0.001 | 0.012 | 0.001 | 0.162 | 0.024 | 0.023 | 0.007 | 498 | 19.6 |
| 1.4 | 0.002 | 0.002 | 0.001 | 0.236 | 0.000 | 0.001 | 0.011 | 0.001 | 0.136 | 0.014 | 0.018 | 0.005 | 479 | 18.7 |
| 1.6 | 0.002 | 0.002 | 0.001 | 0.239 | 0.000 | 0.001 | 0.017 | 0.001 | 0.130 | 0.011 | 0.017 | 0.005 | 454 | 17.6 |
| 1.8 | 0.002 | 0.003 | 0.001 | 0.294 | 0.000 | 0.001 | 0.021 | 0.001 | 0.128 | 0.013 | 0.018 | 0.006 | 442 | 17.1 |
| 2.0 | 0.002 | 0.004 | 0.001 | 0.363 | 0.001 | 0.003 | 0.015 | 0.002 | 0.115 | 0.012 | 0.019 | 0.007 | 444 | 17 |
| 2.2 | 0.002 | 0.005 | 0.002 | 0.400 | 0.001 | 0.004 | 0.011 | 0.003 | 0.119 | 0.007 | 0.022 | 0.008 | 492 | 18.7 |
| 2.4 | 0.002 | 0.004 | 0.002 | 0.356 | 0.001 | 0.002 | 0.016 | 0.004 | 0.160 | 0.006 | 0.026 | 0.008 | 639 | 24.2 |
| 2.6 | 0.002 | 0.003 | 0.002 | 0.303 | 0.001 | 0.002 | 0.017 | 0.006 | 0.270 | 0.005 | 0.025 | 0.007 | 898 | 33.8 |
| 2.8 | 0.002 | 0.003 | 0.002 | 0.259 | 0.001 | 0.001 | 0.011 | 0.008 | 0.441 | 0.005 | 0.021 | 0.006 | 1160 | 43.4 |
| 3.0 | 0.002 | 0.003 | 0.003 | 0.254 | 0.001 | 0.001 | 0.007 | 0.011 | 0.494 | 0.004 | 0.024 | 0.005 | 1210 | 45.1 |
| 3.2 | 0.003 | 0.003 | 0.003 | 0.251 | 0.001 | 0.001 | 0.006 | 0.012 | 0.319 | 0.005 | 0.027 | 0.005 | 985 | 37.1 |
| 3.4 | 0.003 | 0.002 | 0.003 | 0.219 | 0.000 | 0.001 | 0.006 | 0.009 | 0.190 | 0.006 | 0.029 | 0.005 | 690 | 26.3 |
| 3.6 | 0.003 | 0.002 | 0.003 | 0.186 | 0.000 | 0.001 | 0.007 | 0.006 | 0.129 | 0.006 | 0.029 | 0.004 | 477 | 18.4 |
| 3.8 | 0.003 | 0.001 | 0.002 | 0.138 | 0.000 | 0.001 | 0.005 | 0.004 | 0.094 | 0.005 | 0.021 | 0.003 | 361 | 14 |
| 4.0 | 0.003 | 0.001 | 0.002 | 0.096 | 0.000 | 0.001 | 0.002 | 0.002 | 0.079 | 0.004 | 0.013 | 0.002 | 342 | 13.1 |
| 4.2 | 0.004 | 0.001 | 0.002 | 0.127 | 0.000 | 0.001 | 0.002 | 0.002 | 0.141 | 0.006 | 0.017 | 0.003 | 387 | 14.8 |
| 4.4 | 0.004 | 0.001 | 0.003 | 0.139 | 0.000 | 0.001 | 0.003 | 0.001 | 0.153 | 0.007 | 0.021 | 0.004 | 389 | 14.8 |
| 4.6 | 0.004 | 0.001 | 0.003 | 0.092 | 0.000 | 0.000 | 0.002 | 0.001 | 0.083 | 0.005 | 0.014 | 0.003 | 314 | 12 |
| 4.8 | 0.008 | 0.001 | 0.007 | 0.099 | 0.000 | 0.000 | 0.003 | 0.001 | 0.064 | 0.005 | 0.010 | 0.002 | 245 | 9.28 |
| 5.0 | 0.009 | 0.002 | 0.009 | 0.109 | 0.000 | 0.000 | 0.004 | 0.001 | 0.065 | 0.005 | 0.008 | 0.002 | 213 | 8 |
| 5.2 | 0.008 | 0.001 | 0.008 | 0.094 | 0.000 | 0.000 | 0.005 | 0.000 | 0.054 | 0.004 | 0.004 | 0.001 | 194 | 7.24 |
| 5.4 | 0.007 | 0.002 | 0.009 | 0.099 | 0.000 | 0.000 | 0.008 | 0.000 | 0.056 | 0.006 | 0.003 | 0.001 | 170 | 6.39 |
| 5.6 | 0.008 | 0.001 | 0.008 | 0.072 | 0.000 | 0.001 | 0.006 | 0.000 | 0.034 | 0.009 | 0.002 | 0.001 | 136 | 5.19 |
| 5.8 | 0.027 | 0.001 | 0.013 | 0.100 | 0.000 | 0.002 | 0.002 | 0.000 | 0.017 | 0.015 | 0.003 | 0.001 | 106 | 4.12 |
| 6.0 | 0.032 | 0.001 | 0.014 | 0.108 | 0.000 | 0.002 | 0.001 | 0.000 | 0.015 | 0.017 | 0.003 | 0.001 | 89 | 3.59 |
| 6.2 | 0.018 | 0.001 | 0.010 | 0.063 | 0.000 | 0.001 | 0.001 | 0.000 | 0.008 | 0.025 | 0.002 | 0.001 | 82.2 | 3.6 |
| 6.4 | 0.016 | 0.001 | 0.009 | 0.059 | 0.000 | 0.001 | 0.002 | 0.001 | 0.012 | 0.033 | 0.001 | 0.001 | 90.3 | 4.16 |
| 6.6 | 0.016 | 0.001 | 0.008 | 0.069 | 0.000 | 0.001 | 0.003 | 0.001 | 0.022 | 0.033 | 0.001 | 0.001 | 109 | 5.07 |
| 6.8 | 0.018 | 0.001 | 0.008 | 0.078 | 0.000 | 0.001 | 0.003 | 0.001 | 0.028 | 0.039 | 0.001 | 0.001 | 127 | 6.09 |
| 7.0 | 0.016 | 0.001 | 0.008 | 0.071 | 0.000 | 0.001 | 0.002 | 0.001 | 0.021 | 0.057 | 0.001 | 0.001 | 142 | 7.45 |
| 7.2 | 0.020 | 0.001 | 0.009 | 0.090 | 0.000 | 0.001 | 0.002 | 0.001 | 0.018 | 0.104 | 0.001 | 0.001 | 164 | 9.43 |
| 7.4 | 0.019 | 0.001 | 0.008 | 0.093 | 0.000 | 0.001 | 0.002 | 0.001 | 0.014 | 0.142 | 0.001 | 0.002 | 188 | 11.5 |
| 7.6 | 0.020 | 0.001 | 0.007 | 0.101 | 0.000 | 0.001 | 0.003 | 0.001 | 0.014 | 0.171 | 0.001 | 0.002 | 201 | 12.5 |
| 7.8 | 0.025 | 0.001 | 0.006 | 0.108 | 0.000 | 0.001 | 0.003 | 0.001 | 0.016 | 0.158 | 0.001 | 0.002 | 187 | 11.7 |
| 8.0 | 0.027 | 0.001 | 0.004 | 0.099 | 0.000 | 0.001 | 0.002 | 0.001 | 0.014 | 0.114 | 0.001 | 0.001 | 139 | 8.59 |
| 8.2 | 0.009 | 0.000 | 0.001 | 0.032 | 0.000 | 0.000 | 0.001 | 0.000 | 0.004 | 0.038 | 0.000 | 0.000 | 73.5 | 4.51 |
| 8.4 | 0.001 | 0.000 | 0.000 | 0.002 | 0.000 | 0.000 | 0.000 | 0.000 | 0.000 | 0.003 | 0.000 | 0.000 | 24.9 | 1.53 |
| 12.6 | 0.000 | 0.000 | 0.000 | 0.000 | 0.000 | 0.009 | 0.000 | 0.000 | 0.000 | 0.000 | 0.000 | 0.000 | 69 | 0.822 |
| 12.8 | 0.000 | 0.000 | 0.001 | 0.000 | 0.000 | 0.161 | 0.000 | 0.000 | 0.000 | 0.000 | 0.000 | 0.000 | 216 | 2.58 |
| 13.0 | 0.000 | 0.000 | 0.003 | 0.001 | 0.000 | 0.624 | 0.000 | 0.000 | 0.000 | 0.000 | 0.000 | 0.001 | 411 | 4.9 |
| 13.2 | 0.001 | 0.000 | 0.002 | 0.002 | 0.000 | 0.700 | 0.000 | 0.000 | 0.000 | 0.000 | 0.000 | 0.001 | 528 | 6.28 |
| 13.4 | 0.001 | 0.000 | 0.002 | 0.001 | 0.000 | 0.743 | 0.000 | 0.000 | 0.000 | 0.000 | 0.000 | 0.001 | 503 | 5.97 |
| 13.6 | 0.000 | 0.000 | 0.001 | 0.001 | 0.000 | 0.456 | 0.000 | 0.000 | 0.000 | 0.000 | 0.000 | 0.000 | 345 | 4.09 |
| 13.8 | 0.000 | 0.000 | 0.000 | 0.000 | 0.000 | 0.065 | 0.000 | 0.000 | 0.000 | 0.000 | 0.000 | 0.000 | 152 | 1.8 |
| 14.0 | 0.000 | 0.000 | 0.000 | 0.000 | 0.000 | 0.002 | 0.000 | 0.000 | 0.000 | 0.000 | 0.000 | 0.000 | 39.4 | 0.47 |
| 14.6 | 0.000 | 0.000 | 0.001 | 0.000 | 0.000 | 0.000 | 0.000 | 0.000 | 0.000 | 0.000 | 0.000 | 0.002 | 80.6 | 3.1 |
| 14.8 | 0.000 | 0.000 | 0.010 | 0.000 | 0.000 | 0.000 | 0.000 | 0.000 | 0.000 | 0.000 | 0.000 | 0.034 | 278 | 10.7 |
| 15.0 | 0.000 | 0.000 | 0.037 | 0.000 | 0.000 | 0.000 | 0.000 | 0.000 | 0.000 | 0.000 | 0.001 | 0.144 | 629 | 24.3 |
| 15.2 | 0.000 | 0.000 | 0.061 | 0.001 | 0.000 | 0.000 | 0.000 | 0.000 | 0.001 | 0.001 | 0.001 | 0.280 | 1040 | 40.4 |
| 15.4 | 0.000 | 0.000 | 0.053 | 0.001 | 0.000 | 0.000 | 0.000 | 0.000 | 0.001 | 0.001 | 0.001 | 0.300 | 1690 | 66.2 |
| 15.6 | 0.001 | 0.000 | 0.034 | 0.002 | 0.000 | 0.000 | 0.000 | 0.000 | 0.001 | 0.001 | 0.001 | 0.449 | 3540 | 140 |
| 15.8 | 0.002 | 0.000 | 0.030 | 0.005 | 0.000 | 0.001 | 0.000 | 0.000 | 0.001 | 0.001 | 0.000 | 1.710 | 7030 | 279 |
| 16.0 | 0.002 | 0.000 | 0.015 | 0.009 | 0.000 | 0.001 | 0.000 | 0.000 | 0.000 | 0.001 | 0.000 | 3.636 | 9460 | 376 |
| 16.2 | 0.000 | 0.000 | 0.004 | 0.006 | 0.000 | 0.000 | 0.000 | 0.000 | 0.000 | 0.000 | 0.000 | 2.353 | 7720 | 307 |
| 16.4 | 0.000 | 0.000 | 0.000 | 0.001 | 0.000 | 0.000 | 0.000 | 0.000 | 0.000 | 0.000 | 0.000 | 0.409 | 3690 | 147 |
| 16.6 | 0.000 | 0.000 | 0.000 | 0.000 | 0.000 | 0.000 | 0.000 | 0.000 | 0.000 | 0.000 | 0.000 | 0.017 | 1020 | 40.7 |
| 18.0 | 0.000 | 0.000 | 0.001 | 0.000 | 0.000 | 0.000 | 0.000 | 0.000 | 0.000 | 0.000 | 0.000 | 0.000 | 49.2 | 1.54 |
| 18.2 | 0.000 | 0.000 | 0.027 | 0.000 | 0.000 | 0.000 | 0.000 | 0.000 | 0.000 | 0.000 | 0.001 | 0.010 | 192 | 5.98 |
| 18.4 | 0.000 | 0.000 | 0.182 | 0.001 | 0.000 | 0.000 | 0.000 | 0.000 | 0.001 | 0.003 | 0.003 | 0.063 | 450 | 13.8 |
| 18.6 | 0.000 | 0.000 | 0.387 | 0.001 | 0.000 | 0.000 | 0.001 | 0.002 | 0.002 | 0.007 | 0.007 | 0.111 | 656 | 19.8 |
| 18.8 | 0.001 | 0.000 | 0.388 | 0.002 | 0.000 | 0.000 | 0.002 | 0.004 | 0.004 | 0.010 | 0.006 | 0.076 | 623 | 18.4 |
| 19.0 | 0.003 | 0.001 | 0.203 | 0.001 | 0.000 | 0.000 | 0.001 | 0.002 | 0.002 | 0.006 | 0.003 | 0.028 | 415 | 11.8 |
| 19.2 | 0.009 | 0.002 | 0.093 | 0.002 | 0.000 | 0.000 | 0.000 | 0.000 | 0.000 | 0.002 | 0.001 | 0.007 | 247 | 6.51 |
| 19.4 | 0.017 | 0.004 | 0.130 | 0.004 | 0.000 | 0.000 | 0.000 | 0.000 | 0.001 | 0.001 | 0.001 | 0.006 | 221 | 5.25 |
| 19.6 | 0.033 | 0.008 | 0.248 | 0.007 | 0.000 | 0.001 | 0.001 | 0.000 | 0.002 | 0.002 | 0.001 | 0.010 | 269 | 6.11 |
| 19.8 | 0.036 | 0.008 | 0.258 | 0.008 | 0.000 | 0.001 | 0.001 | 0.001 | 0.002 | 0.001 | 0.001 | 0.008 | 282 | 6.31 |
| 20.0 | 0.028 | 0.006 | 0.197 | 0.006 | 0.000 | 0.001 | 0.001 | 0.001 | 0.002 | 0.001 | 0.001 | 0.004 | 233 | 5.15 |
| 20.2 | 0.016 | 0.003 | 0.110 | 0.003 | 0.000 | 0.000 | 0.001 | 0.001 | 0.002 | 0.000 | 0.000 | 0.001 | 174 | 3.76 |
| 20.4 | 0.018 | 0.003 | 0.119 | 0.003 | 0.000 | 0.000 | 0.001 | 0.001 | 0.002 | 0.000 | 0.000 | 0.000 | 142 | 3.03 |
| 20.6 | 0.020 | 0.003 | 0.129 | 0.003 | 0.000 | 0.000 | 0.001 | 0.001 | 0.002 | 0.000 | 0.000 | 0.000 | 116 | 2.45 |
| 20.8 | 0.008 | 0.001 | 0.049 | 0.001 | 0.000 | 0.000 | 0.000 | 0.000 | 0.001 | 0.000 | 0.000 | 0.000 | 69.4 | 1.46 |
| 21.0 | 0.001 | 0.000 | 0.004 | 0.000 | 0.000 | 0.000 | 0.000 | 0.000 | 0.000 | 0.000 | 0.000 | 0.000 | 25.7 | 0.541 |
| 30.0 | 0.000 | 0.000 | 0.000 | 0.000 | 0.022 | 0.000 | 0.000 | 0.000 | 0.000 | 0.000 | 0.000 | 0.000 | 127 | 5.04 |
| 30.2 | 0.000 | 0.000 | 0.000 | 0.000 | 0.173 | 0.000 | 0.000 | 0.000 | 0.000 | 0.000 | 0.000 | 0.000 | 283 | 11.2 |
| 30.4 | 0.000 | 0.000 | 0.000 | 0.000 | 0.252 | 0.000 | 0.000 | 0.000 | 0.000 | 0.000 | 0.000 | 0.000 | 401 | 15.9 |
| 30.6 | 0.000 | 0.000 | 0.000 | 0.000 | 0.234 | 0.000 | 0.000 | 0.000 | 0.000 | 0.000 | 0.000 | 0.000 | 414 | 16.5 |
| 30.8 | 0.000 | 0.000 | 0.000 | 0.000 | 0.218 | 0.000 | 0.000 | 0.000 | 0.000 | 0.000 | 0.000 | 0.000 | 320 | 12.7 |
| 31.0 | 0.000 | 0.000 | 0.000 | 0.000 | 0.043 | 0.000 | 0.000 | 0.000 | 0.000 | 0.000 | 0.000 | 0.000 | 162 | 6.44 |
| 31.2 | 0.000 | 0.000 | 0.000 | 0.000 | 0.001 | 0.000 | 0.000 | 0.000 | 0.000 | 0.000 | 0.000 | 0.000 | 48 | 1.91 |

The peaks at 1.5 keV are below. A peak's place in LAK is the energy that has the same share of the electrons above it.

| Phase | Binding energy (eV) | In LAK (eV) | Height (b/eV per atom) | Made of |
| --- | --- | --- | --- | --- |
| F3-1 | 2.9 ± <0.1 | 2.9 | 1220 | Au d 92% |
| F3-1 | 7.6 ± <0.1 | 7.6 | 201 | Pb s 65%, Au d 20% |
| F3-1 | 13.3 ± 0.3 | 13.6 | 534 | K p 99% |
| F3-1 | 16.0 ± 0.2 | 16.2 | 9460 | Pb d 100% |
| F3-1 | 18.7 ± 0.5 | 19.2 | 672 | O s 53%, Pb d 44% |
| F3-1 | 30.5 ± 0.6 | 31.1 | 421 | K s 100% |

### K2H6PbO6, a competing phase

In r²SCAN, on a 5×5×5 mesh, the highest filled level is at 0.5246 eV. The settings and the last cycles are below, and then, as a sample of VASP's projections, those of the highest filled band at the first k-point. The atoms are 6 H, 6 O, 2 K, 1 Pb, in that order.

```
ENCUT = 500
ISMEAR = 0
SIGMA = 0.03
METAGGA = R2SCAN
LORBIT = 1
RWIGS = 0.6 0.85 1.45 1.45

       N       E                     dE             d eps       ncg     rms          rms(c)
DAV:   5    -0.148746334428E+03   -0.72109E-05   -0.31111E-04  4040   0.248E-01    0.616E-02
DAV:   6    -0.148746330970E+03    0.34584E-05   -0.52983E-05  2944   0.696E-02
   1 F= -.14874633E+03 E0= -.14874633E+03  d E =-.407774E-27

band    38 # energy    0.52456186 # occ.  2.00000000
ion      s     py     pz     px    dxy    dyz    dz2    dxz  x2-y2  fy3x2   fxyz   fyz2    fz3   fxz2   fzx2    fx3    tot
    1  0.000  0.001  0.000  0.001  0.000  0.000  0.000  0.000  0.000  0.000  0.000  0.000  0.000  0.000  0.000  0.000  0.003
    2  0.000  0.001  0.000  0.001  0.000  0.000  0.000  0.000  0.000  0.000  0.000  0.000  0.000  0.000  0.000  0.000  0.003
    3  0.000  0.001  0.000  0.001  0.000  0.000  0.000  0.000  0.000  0.000  0.000  0.000  0.000  0.000  0.000  0.000  0.003
    4  0.000  0.001  0.000  0.001  0.000  0.000  0.000  0.000  0.000  0.000  0.000  0.000  0.000  0.000  0.000  0.000  0.003
    5  0.000  0.001  0.000  0.001  0.000  0.000  0.000  0.000  0.000  0.000  0.000  0.000  0.000  0.000  0.000  0.000  0.003
    6  0.000  0.001  0.000  0.001  0.000  0.000  0.000  0.000  0.000  0.000  0.000  0.000  0.000  0.000  0.000  0.000  0.003
    7  0.000  0.084  0.024  0.048  0.000  0.000  0.000  0.000  0.000  0.000  0.000  0.000  0.000  0.000  0.000  0.000  0.156
    8  0.000  0.001  0.052  0.064  0.000  0.000  0.000  0.000  0.000  0.000  0.000  0.000  0.000  0.000  0.000  0.000  0.117
    9  0.000  0.047  0.023  0.007  0.000  0.000  0.000  0.000  0.000  0.000  0.000  0.000  0.000  0.000  0.000  0.000  0.077
   10  0.000  0.084  0.024  0.048  0.000  0.000  0.000  0.000  0.000  0.000  0.000  0.000  0.000  0.000  0.000  0.000  0.156
   11  0.000  0.001  0.052  0.064  0.000  0.000  0.000  0.000  0.000  0.000  0.000  0.000  0.000  0.000  0.000  0.000  0.117
   12  0.000  0.047  0.023  0.007  0.000  0.000  0.000  0.000  0.000  0.000  0.000  0.000  0.000  0.000  0.000  0.000  0.077
   13  0.000  0.000  0.000  0.000  0.000  0.000  0.000  0.000  0.000  0.000  0.000  0.000  0.000  0.000  0.000  0.000  0.001
   14  0.000  0.000  0.000  0.000  0.000  0.000  0.000  0.000  0.000  0.000  0.000  0.000  0.000  0.000  0.000  0.000  0.001
   15  0.000  0.000  0.000  0.000  0.012  0.012  0.000  0.025  0.005  0.000  0.000  0.000  0.000  0.000  0.000  0.000  0.053
tot    0.001  0.269  0.198  0.247  0.013  0.012  0.001  0.025  0.006  0.000  0.000  0.000  0.000  0.000  0.000  0.000  0.774
```

In LAK, on a 5×5×5 mesh, the highest filled level is at 0.5791 eV. The settings and the last cycles are below, and then, as a sample of VASP's projections, those of the highest filled band at the first k-point. The atoms are 6 H, 6 O, 2 K, 1 Pb, in that order.

```
ENCUT = 500
ISMEAR = 0
SIGMA = 0.03
METAGGA = LAK
LORBIT = 1
RWIGS = 0.6 0.85 1.45 1.45

       N       E                     dE             d eps       ncg     rms          rms(c)
DAV:   5    -0.149131347424E+02    0.46402E-04   -0.35632E-04  3632   0.168E-01    0.310E-02
DAV:   6    -0.149131290036E+02    0.57388E-05   -0.97337E-05  3576   0.792E-02
   1 F= -.14913129E+02 E0= -.14913129E+02  d E =-.410203E-23

band    38 # energy    0.57911770 # occ.  2.00000000
ion      s     py     pz     px    dxy    dyz    dz2    dxz  x2-y2  fy3x2   fxyz   fyz2    fz3   fxz2   fzx2    fx3    tot
    1  0.000  0.002  0.000  0.000  0.000  0.000  0.000  0.000  0.000  0.000  0.000  0.000  0.000  0.000  0.000  0.000  0.003
    2  0.000  0.001  0.000  0.000  0.000  0.000  0.000  0.000  0.000  0.000  0.000  0.000  0.000  0.000  0.000  0.000  0.002
    3  0.000  0.002  0.000  0.001  0.000  0.000  0.000  0.000  0.000  0.000  0.000  0.000  0.000  0.000  0.000  0.000  0.004
    4  0.000  0.002  0.000  0.000  0.000  0.000  0.000  0.000  0.000  0.000  0.000  0.000  0.000  0.000  0.000  0.000  0.003
    5  0.000  0.001  0.000  0.000  0.000  0.000  0.000  0.000  0.000  0.000  0.000  0.000  0.000  0.000  0.000  0.000  0.002
    6  0.000  0.002  0.000  0.001  0.000  0.000  0.000  0.000  0.000  0.000  0.000  0.000  0.000  0.000  0.000  0.000  0.004
    7  0.000  0.029  0.060  0.014  0.000  0.000  0.000  0.000  0.000  0.000  0.000  0.000  0.000  0.000  0.000  0.000  0.103
    8  0.000  0.001  0.013  0.051  0.000  0.000  0.000  0.000  0.000  0.000  0.000  0.000  0.000  0.000  0.000  0.000  0.065
    9  0.000  0.132  0.025  0.024  0.000  0.000  0.000  0.000  0.000  0.000  0.000  0.000  0.000  0.000  0.000  0.000  0.181
   10  0.000  0.029  0.060  0.014  0.000  0.000  0.000  0.000  0.000  0.000  0.000  0.000  0.000  0.000  0.000  0.000  0.103
   11  0.000  0.001  0.013  0.051  0.000  0.000  0.000  0.000  0.000  0.000  0.000  0.000  0.000  0.000  0.000  0.000  0.065
   12  0.000  0.132  0.025  0.024  0.000  0.000  0.000  0.000  0.000  0.000  0.000  0.000  0.000  0.000  0.000  0.000  0.181
   13  0.000  0.000  0.000  0.000  0.000  0.000  0.000  0.000  0.000  0.000  0.000  0.000  0.000  0.000  0.000  0.000  0.001
   14  0.000  0.000  0.000  0.000  0.000  0.000  0.000  0.000  0.000  0.000  0.000  0.000  0.000  0.000  0.000  0.000  0.001
   15  0.000  0.000  0.000  0.000  0.008  0.033  0.000  0.002  0.008  0.000  0.000  0.000  0.000  0.000  0.000  0.000  0.052
tot    0.001  0.336  0.196  0.180  0.010  0.034  0.001  0.003  0.010  0.000  0.000  0.000  0.000  0.000  0.000  0.000  0.772
```

The filled states of r²SCAN, per eV and atom, summed from VASP's projections with a Gaussian of standard deviation 0.15 eV, and the two spectra in barns per eV and atom, are below. Rows with next to no filled states are left out.

| Binding energy (eV) | H s | H p | H d | O s | O p | K s | K p | K d | Pb s | Pb p | Pb d | Pb f | At 1.5 keV | At 6 keV |
| --- | --- | --- | --- | --- | --- | --- | --- | --- | --- | --- | --- | --- | --- | --- |
| -0.4 | 0.000 | 0.000 | 0.000 | 0.000 | 0.001 | 0.000 | 0.000 | 0.000 | 0.000 | 0.000 | 0.000 | 0.000 | 8.89 | 0.283 |
| -0.2 | 0.000 | 0.001 | 0.000 | 0.000 | 0.035 | 0.000 | 0.000 | 0.000 | 0.000 | 0.000 | 0.003 | 0.000 | 33.2 | 1.03 |
| 0.0 | 0.001 | 0.004 | 0.001 | 0.000 | 0.216 | 0.000 | 0.000 | 0.001 | 0.000 | 0.000 | 0.015 | 0.000 | 76.2 | 2.25 |
| 0.2 | 0.001 | 0.010 | 0.003 | 0.000 | 0.500 | 0.000 | 0.002 | 0.002 | 0.000 | 0.001 | 0.024 | 0.002 | 117 | 3.18 |
| 0.4 | 0.003 | 0.016 | 0.004 | 0.001 | 0.828 | 0.001 | 0.007 | 0.005 | 0.000 | 0.002 | 0.019 | 0.005 | 134 | 3.24 |
| 0.6 | 0.003 | 0.016 | 0.004 | 0.001 | 0.827 | 0.001 | 0.009 | 0.006 | 0.000 | 0.002 | 0.014 | 0.007 | 123 | 2.73 |
| 0.8 | 0.003 | 0.012 | 0.003 | 0.001 | 0.619 | 0.002 | 0.007 | 0.004 | 0.000 | 0.002 | 0.010 | 0.005 | 96.1 | 2.04 |
| 1.0 | 0.003 | 0.007 | 0.002 | 0.001 | 0.362 | 0.003 | 0.004 | 0.002 | 0.000 | 0.002 | 0.005 | 0.003 | 64.2 | 1.41 |
| 1.2 | 0.003 | 0.004 | 0.001 | 0.002 | 0.152 | 0.001 | 0.001 | 0.001 | 0.000 | 0.005 | 0.001 | 0.002 | 41 | 1.04 |
| 1.4 | 0.006 | 0.004 | 0.001 | 0.004 | 0.172 | 0.000 | 0.001 | 0.000 | 0.000 | 0.012 | 0.000 | 0.002 | 33.1 | 1.03 |
| 1.6 | 0.005 | 0.004 | 0.001 | 0.004 | 0.165 | 0.000 | 0.001 | 0.000 | 0.000 | 0.014 | 0.000 | 0.002 | 34.3 | 1.22 |
| 1.8 | 0.004 | 0.004 | 0.001 | 0.004 | 0.161 | 0.000 | 0.001 | 0.000 | 0.000 | 0.019 | 0.000 | 0.002 | 39.8 | 1.55 |
| 2.0 | 0.004 | 0.005 | 0.001 | 0.005 | 0.190 | 0.000 | 0.001 | 0.001 | 0.000 | 0.027 | 0.000 | 0.001 | 47.9 | 1.97 |
| 2.2 | 0.004 | 0.006 | 0.001 | 0.008 | 0.241 | 0.001 | 0.003 | 0.001 | 0.000 | 0.038 | 0.001 | 0.001 | 49.4 | 2.07 |
| 2.4 | 0.003 | 0.003 | 0.001 | 0.005 | 0.131 | 0.000 | 0.002 | 0.001 | 0.000 | 0.020 | 0.000 | 0.000 | 36.6 | 1.54 |
| 2.6 | 0.002 | 0.001 | 0.000 | 0.002 | 0.026 | 0.000 | 0.000 | 0.000 | 0.001 | 0.003 | 0.000 | 0.000 | 20.8 | 0.848 |
| 2.8 | 0.004 | 0.000 | 0.000 | 0.004 | 0.025 | 0.000 | 0.000 | 0.000 | 0.004 | 0.001 | 0.000 | 0.000 | 15.6 | 0.603 |
| 3.0 | 0.007 | 0.001 | 0.000 | 0.006 | 0.042 | 0.000 | 0.001 | 0.000 | 0.006 | 0.001 | 0.001 | 0.000 | 19.7 | 0.741 |
| 3.2 | 0.011 | 0.001 | 0.000 | 0.009 | 0.059 | 0.000 | 0.001 | 0.000 | 0.009 | 0.001 | 0.001 | 0.000 | 25.3 | 0.95 |
| 3.4 | 0.012 | 0.001 | 0.000 | 0.010 | 0.065 | 0.000 | 0.001 | 0.000 | 0.010 | 0.001 | 0.001 | 0.000 | 27.4 | 1.02 |
| 3.6 | 0.011 | 0.001 | 0.000 | 0.009 | 0.054 | 0.000 | 0.001 | 0.000 | 0.008 | 0.001 | 0.001 | 0.000 | 24.9 | 0.913 |
| 3.8 | 0.008 | 0.000 | 0.000 | 0.006 | 0.036 | 0.000 | 0.000 | 0.000 | 0.005 | 0.001 | 0.001 | 0.000 | 23.3 | 0.79 |
| 4.0 | 0.011 | 0.000 | 0.000 | 0.005 | 0.038 | 0.000 | 0.000 | 0.000 | 0.002 | 0.000 | 0.001 | 0.000 | 34.4 | 1 |
| 4.2 | 0.045 | 0.002 | 0.000 | 0.018 | 0.143 | 0.000 | 0.002 | 0.000 | 0.001 | 0.001 | 0.007 | 0.001 | 62.1 | 1.66 |
| 4.4 | 0.095 | 0.004 | 0.001 | 0.032 | 0.292 | 0.000 | 0.004 | 0.001 | 0.000 | 0.005 | 0.010 | 0.002 | 88.8 | 2.29 |
| 4.6 | 0.119 | 0.005 | 0.001 | 0.034 | 0.357 | 0.001 | 0.005 | 0.001 | 0.000 | 0.008 | 0.009 | 0.003 | 94.1 | 2.4 |
| 4.8 | 0.088 | 0.004 | 0.001 | 0.021 | 0.255 | 0.000 | 0.004 | 0.001 | 0.000 | 0.009 | 0.005 | 0.002 | 79.8 | 2.1 |
| 5.0 | 0.082 | 0.004 | 0.001 | 0.015 | 0.237 | 0.000 | 0.004 | 0.001 | 0.000 | 0.017 | 0.001 | 0.002 | 62.9 | 1.8 |
| 5.2 | 0.069 | 0.003 | 0.001 | 0.013 | 0.212 | 0.000 | 0.003 | 0.001 | 0.000 | 0.021 | 0.000 | 0.001 | 47.5 | 1.48 |
| 5.4 | 0.031 | 0.001 | 0.000 | 0.006 | 0.098 | 0.000 | 0.001 | 0.000 | 0.000 | 0.011 | 0.000 | 0.001 | 28.7 | 0.944 |
| 5.6 | 0.005 | 0.000 | 0.000 | 0.001 | 0.015 | 0.000 | 0.000 | 0.000 | 0.000 | 0.002 | 0.000 | 0.000 | 11.7 | 0.398 |
| 5.8 | 0.000 | 0.000 | 0.000 | 0.000 | 0.001 | 0.000 | 0.000 | 0.000 | 0.000 | 0.000 | 0.000 | 0.000 | 2.97 | 0.103 |
| 6.4 | 0.000 | 0.000 | 0.000 | 0.000 | 0.001 | 0.000 | 0.000 | 0.000 | 0.001 | 0.000 | 0.000 | 0.000 | 5.38 | 0.373 |
| 6.6 | 0.002 | 0.000 | 0.000 | 0.001 | 0.009 | 0.000 | 0.000 | 0.000 | 0.011 | 0.000 | 0.000 | 0.000 | 16.3 | 1.13 |
| 6.8 | 0.007 | 0.001 | 0.000 | 0.001 | 0.027 | 0.000 | 0.000 | 0.000 | 0.033 | 0.000 | 0.000 | 0.000 | 34.6 | 2.41 |
| 7.0 | 0.014 | 0.002 | 0.000 | 0.002 | 0.053 | 0.000 | 0.000 | 0.000 | 0.063 | 0.000 | 0.000 | 0.000 | 51.9 | 3.62 |
| 7.2 | 0.016 | 0.002 | 0.000 | 0.002 | 0.061 | 0.000 | 0.000 | 0.000 | 0.071 | 0.000 | 0.000 | 0.000 | 55 | 3.85 |
| 7.4 | 0.010 | 0.001 | 0.000 | 0.001 | 0.038 | 0.000 | 0.000 | 0.000 | 0.044 | 0.000 | 0.000 | 0.000 | 40.6 | 2.86 |
| 7.6 | 0.003 | 0.000 | 0.000 | 0.000 | 0.012 | 0.000 | 0.000 | 0.000 | 0.014 | 0.000 | 0.000 | 0.000 | 20.5 | 1.45 |
| 7.8 | 0.000 | 0.000 | 0.000 | 0.000 | 0.002 | 0.000 | 0.000 | 0.000 | 0.002 | 0.000 | 0.000 | 0.000 | 6.91 | 0.489 |
| 10.6 | 0.000 | 0.000 | 0.000 | 0.000 | 0.000 | 0.000 | 0.034 | 0.000 | 0.000 | 0.000 | 0.000 | 0.000 | 214 | 2.52 |
| 10.8 | 0.000 | 0.000 | 0.000 | 0.002 | 0.001 | 0.000 | 0.558 | 0.000 | 0.000 | 0.000 | 0.000 | 0.000 | 595 | 7.03 |
| 11.0 | 0.002 | 0.000 | 0.000 | 0.005 | 0.005 | 0.000 | 1.769 | 0.000 | 0.000 | 0.000 | 0.001 | 0.000 | 916 | 10.8 |
| 11.2 | 0.001 | 0.000 | 0.000 | 0.003 | 0.004 | 0.000 | 1.152 | 0.000 | 0.000 | 0.000 | 0.001 | 0.000 | 781 | 9.23 |
| 11.4 | 0.000 | 0.000 | 0.000 | 0.000 | 0.001 | 0.000 | 0.158 | 0.000 | 0.000 | 0.000 | 0.000 | 0.000 | 369 | 4.37 |
| 11.6 | 0.000 | 0.000 | 0.000 | 0.000 | 0.000 | 0.000 | 0.004 | 0.000 | 0.000 | 0.000 | 0.000 | 0.000 | 97.1 | 1.15 |
| 14.0 | 0.000 | 0.000 | 0.000 | 0.001 | 0.000 | 0.000 | 0.000 | 0.000 | 0.000 | 0.000 | 0.008 | 0.000 | 263 | 10.3 |
| 14.2 | 0.004 | 0.001 | 0.000 | 0.018 | 0.004 | 0.000 | 0.000 | 0.000 | 0.000 | 0.000 | 0.133 | 0.000 | 792 | 30.9 |
| 14.4 | 0.015 | 0.003 | 0.000 | 0.059 | 0.015 | 0.000 | 0.001 | 0.000 | 0.000 | 0.000 | 0.465 | 0.000 | 1490 | 58.3 |
| 14.6 | 0.013 | 0.002 | 0.000 | 0.044 | 0.013 | 0.000 | 0.000 | 0.000 | 0.000 | 0.000 | 0.465 | 0.000 | 2100 | 82.9 |
| 14.8 | 0.003 | 0.000 | 0.000 | 0.008 | 0.005 | 0.000 | 0.000 | 0.000 | 0.000 | 0.000 | 0.731 | 0.000 | 2600 | 103 |
| 15.0 | 0.001 | 0.000 | 0.000 | 0.000 | 0.003 | 0.000 | 0.000 | 0.000 | 0.000 | 0.000 | 0.953 | 0.000 | 2450 | 97.4 |
| 15.2 | 0.000 | 0.000 | 0.000 | 0.000 | 0.001 | 0.000 | 0.000 | 0.000 | 0.000 | 0.000 | 0.233 | 0.000 | 1430 | 56.7 |
| 15.4 | 0.000 | 0.000 | 0.000 | 0.000 | 0.000 | 0.000 | 0.000 | 0.000 | 0.000 | 0.000 | 0.010 | 0.000 | 466 | 18.5 |
| 17.4 | 0.000 | 0.000 | 0.000 | 0.001 | 0.000 | 0.000 | 0.000 | 0.000 | 0.000 | 0.000 | 0.000 | 0.000 | 23.5 | 0.509 |
| 17.6 | 0.003 | 0.001 | 0.000 | 0.025 | 0.001 | 0.000 | 0.000 | 0.000 | 0.000 | 0.000 | 0.000 | 0.000 | 98.3 | 2.16 |
| 17.8 | 0.023 | 0.006 | 0.001 | 0.185 | 0.005 | 0.000 | 0.000 | 0.000 | 0.000 | 0.003 | 0.004 | 0.001 | 253 | 5.65 |
| 18.0 | 0.051 | 0.013 | 0.002 | 0.402 | 0.011 | 0.000 | 0.001 | 0.000 | 0.001 | 0.007 | 0.013 | 0.002 | 428 | 9.87 |
| 18.2 | 0.055 | 0.014 | 0.002 | 0.424 | 0.012 | 0.000 | 0.001 | 0.000 | 0.003 | 0.006 | 0.029 | 0.002 | 534 | 12.8 |
| 18.4 | 0.049 | 0.011 | 0.002 | 0.362 | 0.011 | 0.000 | 0.001 | 0.000 | 0.004 | 0.003 | 0.036 | 0.001 | 572 | 14.2 |
| 18.6 | 0.060 | 0.011 | 0.002 | 0.403 | 0.012 | 0.000 | 0.001 | 0.000 | 0.004 | 0.003 | 0.041 | 0.001 | 586 | 14.8 |
| 18.8 | 0.064 | 0.011 | 0.002 | 0.417 | 0.012 | 0.000 | 0.001 | 0.000 | 0.006 | 0.002 | 0.045 | 0.001 | 538 | 13.7 |
| 19.0 | 0.044 | 0.007 | 0.002 | 0.278 | 0.008 | 0.000 | 0.001 | 0.000 | 0.006 | 0.001 | 0.025 | 0.000 | 380 | 9.62 |
| 19.2 | 0.013 | 0.002 | 0.000 | 0.080 | 0.002 | 0.000 | 0.000 | 0.000 | 0.002 | 0.000 | 0.006 | 0.000 | 186 | 4.66 |
| 19.4 | 0.001 | 0.000 | 0.000 | 0.006 | 0.000 | 0.000 | 0.000 | 0.000 | 0.000 | 0.000 | 0.000 | 0.000 | 58.3 | 1.45 |
| 27.8 | 0.000 | 0.000 | 0.000 | 0.000 | 0.000 | 0.003 | 0.000 | 0.000 | 0.000 | 0.000 | 0.000 | 0.000 | 116 | 4.61 |
| 28.0 | 0.000 | 0.000 | 0.000 | 0.000 | 0.000 | 0.100 | 0.000 | 0.000 | 0.000 | 0.000 | 0.000 | 0.000 | 389 | 15.4 |
| 28.2 | 0.000 | 0.000 | 0.000 | 0.000 | 0.000 | 0.553 | 0.000 | 0.000 | 0.000 | 0.000 | 0.000 | 0.000 | 703 | 28 |
| 28.4 | 0.000 | 0.000 | 0.000 | 0.000 | 0.000 | 0.519 | 0.000 | 0.000 | 0.000 | 0.000 | 0.000 | 0.000 | 688 | 27.3 |
| 28.6 | 0.000 | 0.000 | 0.000 | 0.000 | 0.000 | 0.082 | 0.000 | 0.000 | 0.000 | 0.000 | 0.000 | 0.000 | 363 | 14.4 |
| 28.8 | 0.000 | 0.000 | 0.000 | 0.000 | 0.000 | 0.002 | 0.000 | 0.000 | 0.000 | 0.000 | 0.000 | 0.000 | 104 | 4.12 |

The peaks at 1.5 keV are below. A peak's place in LAK is the energy that has the same share of the electrons above it.

| Phase | Binding energy (eV) | In LAK (eV) | Height (b/eV per atom) | Made of |
| --- | --- | --- | --- | --- |
| K2H6PbO6 | 0.4 ± <0.1 | 0.4 | 134 | Pb d 52%, O p 42% |
| K2H6PbO6 | 2.1 ± <0.1 | 2.1 | 50.3 | Pb p 49%, O p 31%, O s 13% |
| K2H6PbO6 | 4.5 ± 0.1 | 4.6 | 94.7 | Pb d 33%, O s 33%, O p 24% |
| K2H6PbO6 | 7.1 ± 0.1 | 7.0 | 55.8 | Pb s 88% |
| K2H6PbO6 | 11.0 ± 0.2 | 11.2 | 916 | K p 99% |
| K2H6PbO6 | 14.9 ± 0.2 | 15.1 | 2660 | Pb d 100% |
| K2H6PbO6 | 18.6 ± 0.4 | 19.0 | 586 | O s 73%, Pb d 26% |
| K2H6PbO6 | 28.3 ± 0.5 | 28.8 | 751 | K s 100% |

### PbO, a competing phase

In r²SCAN, on a 6×5×1 mesh, the highest filled level is at 2.4686 eV. The settings and the last cycles are below, and then, as a sample of VASP's projections, those of the highest filled band at the first k-point. The atoms are 32 O, 32 Pb, in that order.

```
ENCUT = 500
ISMEAR = 0
SIGMA = 0.03
METAGGA = R2SCAN
LORBIT = 1
RWIGS = 0.85 1.45

       N       E                     dE             d eps       ncg     rms          rms(c)
DAV:   7    -0.206540486706E+04   -0.30656E-04   -0.99629E-04 11040   0.124E-01    0.386E-02
DAV:   8    -0.206540486723E+04   -0.16790E-06   -0.17759E-04  7336   0.813E-02
   1 F= -.20654049E+04 E0= -.20654049E+04  d E =-.580965E-24

band   352 # energy    2.46857172 # occ.  2.00000000
ion      s     py     pz     px    dxy    dyz    dz2    dxz  x2-y2  fy3x2   fxyz   fyz2    fz3   fxz2   fzx2    fx3    tot
    1  0.000  0.001  0.000  0.008  0.000  0.000  0.000  0.000  0.000  0.000  0.000  0.000  0.000  0.000  0.000  0.000  0.009
    2  0.000  0.000  0.000  0.025  0.000  0.000  0.000  0.000  0.000  0.000  0.000  0.000  0.000  0.000  0.000  0.000  0.026
    3  0.000  0.000  0.000  0.025  0.000  0.000  0.000  0.000  0.000  0.000  0.000  0.000  0.000  0.000  0.000  0.000  0.026
    4  0.000  0.000  0.000  0.025  0.000  0.000  0.000  0.000  0.000  0.000  0.000  0.000  0.000  0.000  0.000  0.000  0.026
    5  0.000  0.000  0.000  0.025  0.000  0.000  0.000  0.000  0.000  0.000  0.000  0.000  0.000  0.000  0.000  0.000  0.026
    6  0.000  0.001  0.000  0.008  0.000  0.000  0.000  0.000  0.000  0.000  0.000  0.000  0.000  0.000  0.000  0.000  0.009
    7  0.000  0.000  0.000  0.025  0.000  0.000  0.000  0.000  0.000  0.000  0.000  0.000  0.000  0.000  0.000  0.000  0.026
    8  0.000  0.000  0.000  0.018  0.000  0.000  0.000  0.000  0.000  0.000  0.000  0.000  0.000  0.000  0.000  0.000  0.019
    9  0.000  0.001  0.000  0.001  0.000  0.000  0.000  0.000  0.000  0.000  0.000  0.000  0.000  0.000  0.000  0.000  0.002
   10  0.000  0.000  0.000  0.025  0.000  0.000  0.000  0.000  0.000  0.000  0.000  0.000  0.000  0.000  0.000  0.000  0.026
   11  0.000  0.001  0.000  0.001  0.000  0.000  0.000  0.000  0.000  0.000  0.000  0.000  0.000  0.000  0.000  0.000  0.002
   12  0.000  0.001  0.000  0.001  0.000  0.000  0.000  0.000  0.000  0.000  0.000  0.000  0.000  0.000  0.000  0.000  0.002
   13  0.000  0.000  0.000  0.018  0.000  0.000  0.000  0.000  0.000  0.000  0.000  0.000  0.000  0.000  0.000  0.000  0.019
   14  0.000  0.001  0.000  0.001  0.000  0.000  0.000  0.000  0.000  0.000  0.000  0.000  0.000  0.000  0.000  0.000  0.002
   15  0.000  0.001  0.000  0.001  0.000  0.000  0.000  0.000  0.000  0.000  0.000  0.000  0.000  0.000  0.000  0.000  0.002
   16  0.000  0.000  0.000  0.018  0.000  0.000  0.000  0.000  0.000  0.000  0.000  0.000  0.000  0.000  0.000  0.000  0.019
   17  0.000  0.001  0.000  0.001  0.000  0.000  0.000  0.000  0.000  0.000  0.000  0.000  0.000  0.000  0.000  0.000  0.002
   18  0.000  0.000  0.000  0.018  0.000  0.000  0.000  0.000  0.000  0.000  0.000  0.000  0.000  0.000  0.000  0.000  0.019
   19  0.000  0.001  0.000  0.008  0.000  0.000  0.000  0.000  0.000  0.000  0.000  0.000  0.000  0.000  0.000  0.000  0.009
   20  0.000  0.000  0.000  0.025  0.000  0.000  0.000  0.000  0.000  0.000  0.000  0.000  0.000  0.000  0.000  0.000  0.026
   21  0.000  0.001  0.000  0.001  0.000  0.000  0.000  0.000  0.000  0.000  0.000  0.000  0.000  0.000  0.000  0.000  0.002
   22  0.000  0.000  0.000  0.018  0.000  0.000  0.000  0.000  0.000  0.000  0.000  0.000  0.000  0.000  0.000  0.000  0.019
   23  0.000  0.001  0.000  0.008  0.000  0.000  0.000  0.000  0.000  0.000  0.000  0.000  0.000  0.000  0.000  0.000  0.009
   24  0.000  0.001  0.000  0.008  0.000  0.000  0.000  0.000  0.000  0.000  0.000  0.000  0.000  0.000  0.000  0.000  0.009
   25  0.000  0.001  0.000  0.001  0.000  0.000  0.000  0.000  0.000  0.000  0.000  0.000  0.000  0.000  0.000  0.000  0.002
   26  0.000  0.000  0.000  0.018  0.000  0.000  0.000  0.000  0.000  0.000  0.000  0.000  0.000  0.000  0.000  0.000  0.019
   27  0.000  0.000  0.000  0.018  0.000  0.000  0.000  0.000  0.000  0.000  0.000  0.000  0.000  0.000  0.000  0.000  0.019
   28  0.000  0.001  0.000  0.008  0.000  0.000  0.000  0.000  0.000  0.000  0.000  0.000  0.000  0.000  0.000  0.000  0.009
   29  0.000  0.001  0.000  0.008  0.000  0.000  0.000  0.000  0.000  0.000  0.000  0.000  0.000  0.000  0.000  0.000  0.009
   30  0.000  0.001  0.000  0.008  0.000  0.000  0.000  0.000  0.000  0.000  0.000  0.000  0.000  0.000  0.000  0.000  0.009
   31  0.000  0.000  0.000  0.025  0.000  0.000  0.000  0.000  0.000  0.000  0.000  0.000  0.000  0.000  0.000  0.000  0.026
   32  0.000  0.000  0.000  0.018  0.000  0.000  0.000  0.000  0.000  0.000  0.000  0.000  0.000  0.000  0.000  0.000  0.019
   33  0.008  0.000  0.000  0.001  0.000  0.000  0.000  0.000  0.001  0.000  0.000  0.000  0.000  0.000  0.000  0.000  0.009
   34  0.002  0.000  0.000  0.000  0.000  0.000  0.000  0.000  0.000  0.000  0.000  0.000  0.000  0.000  0.000  0.000  0.003
   35  0.008  0.000  0.000  0.001  0.000  0.000  0.000  0.000  0.001  0.000  0.000  0.000  0.000  0.000  0.000  0.000  0.009
   36  0.013  0.000  0.000  0.001  0.000  0.000  0.000  0.000  0.001  0.000  0.000  0.000  0.000  0.000  0.000  0.000  0.015
   37  0.016  0.000  0.000  0.001  0.000  0.000  0.000  0.000  0.001  0.000  0.000  0.000  0.000  0.000  0.000  0.000  0.018
   38  0.002  0.000  0.000  0.000  0.000  0.000  0.000  0.000  0.000  0.000  0.000  0.000  0.000  0.000  0.000  0.000  0.003
   39  0.002  0.000  0.000  0.000  0.000  0.000  0.000  0.000  0.000  0.000  0.000  0.000  0.000  0.000  0.000  0.000  0.003
   40  0.013  0.000  0.000  0.001  0.000  0.000  0.000  0.000  0.001  0.000  0.000  0.000  0.000  0.000  0.000  0.000  0.015
   41  0.016  0.000  0.000  0.001  0.000  0.000  0.000  0.000  0.001  0.000  0.000  0.000  0.000  0.000  0.000  0.000  0.018
   42  0.016  0.000  0.000  0.001  0.000  0.000  0.000  0.000  0.001  0.000  0.000  0.000  0.000  0.000  0.000  0.000  0.018
   43  0.016  0.000  0.000  0.001  0.000  0.000  0.000  0.000  0.001  0.000  0.000  0.000  0.000  0.000  0.000  0.000  0.018
   44  0.013  0.000  0.000  0.001  0.000  0.000  0.000  0.000  0.001  0.000  0.000  0.000  0.000  0.000  0.000  0.000  0.015
   45  0.002  0.000  0.000  0.000  0.000  0.000  0.000  0.000  0.000  0.000  0.000  0.000  0.000  0.000  0.000  0.000  0.003
   46  0.008  0.000  0.000  0.001  0.000  0.000  0.000  0.000  0.001  0.000  0.000  0.000  0.000  0.000  0.000  0.000  0.009
   47  0.008  0.000  0.000  0.001  0.000  0.000  0.000  0.000  0.001  0.000  0.000  0.000  0.000  0.000  0.000  0.000  0.009
   48  0.008  0.000  0.000  0.001  0.000  0.000  0.000  0.000  0.001  0.000  0.000  0.000  0.000  0.000  0.000  0.000  0.009
   49  0.000  0.000  0.000  0.000  0.000  0.000  0.000  0.000  0.000  0.000  0.000  0.000  0.000  0.000  0.000  0.000  0.000
   50  0.008  0.000  0.000  0.001  0.000  0.000  0.000  0.000  0.001  0.000  0.000  0.000  0.000  0.000  0.000  0.000  0.009
   51  0.000  0.000  0.000  0.000  0.000  0.000  0.000  0.000  0.000  0.000  0.000  0.000  0.000  0.000  0.000  0.000  0.000
   52  0.000  0.000  0.000  0.000  0.000  0.000  0.000  0.000  0.000  0.000  0.000  0.000  0.000  0.000  0.000  0.000  0.000
   53  0.013  0.000  0.000  0.001  0.000  0.000  0.000  0.000  0.001  0.000  0.000  0.000  0.000  0.000  0.000  0.000  0.015
   54  0.000  0.000  0.000  0.000  0.000  0.000  0.000  0.000  0.000  0.000  0.000  0.000  0.000  0.000  0.000  0.000  0.000
   55  0.002  0.000  0.000  0.000  0.000  0.000  0.000  0.000  0.000  0.000  0.000  0.000  0.000  0.000  0.000  0.000  0.003
   56  0.002  0.000  0.000  0.000  0.000  0.000  0.000  0.000  0.000  0.000  0.000  0.000  0.000  0.000  0.000  0.000  0.003
   57  0.013  0.000  0.000  0.001  0.000  0.000  0.000  0.000  0.001  0.000  0.000  0.000  0.000  0.000  0.000  0.000  0.015
   58  0.008  0.000  0.000  0.001  0.000  0.000  0.000  0.000  0.001  0.000  0.000  0.000  0.000  0.000  0.000  0.000  0.009
   59  0.008  0.000  0.000  0.001  0.000  0.000  0.000  0.000  0.001  0.000  0.000  0.000  0.000  0.000  0.000  0.000  0.009
   60  0.002  0.000  0.000  0.000  0.000  0.000  0.000  0.000  0.000  0.000  0.000  0.000  0.000  0.000  0.000  0.000  0.003
   61  0.013  0.000  0.000  0.001  0.000  0.000  0.000  0.000  0.001  0.000  0.000  0.000  0.000  0.000  0.000  0.000  0.015
   62  0.002  0.000  0.000  0.000  0.000  0.000  0.000  0.000  0.000  0.000  0.000  0.000  0.000  0.000  0.000  0.000  0.003
   63  0.013  0.000  0.000  0.001  0.000  0.000  0.000  0.000  0.001  0.000  0.000  0.000  0.000  0.000  0.000  0.000  0.015
   64  0.013  0.000  0.000  0.001  0.000  0.000  0.000  0.000  0.001  0.000  0.000  0.000  0.000  0.000  0.000  0.000  0.015
tot    0.245  0.023  0.000  0.440  0.000  0.001  0.006  0.001  0.017  0.000  0.000  0.000  0.000  0.002  0.001  0.003  0.741
```

In LAK, on a 6×5×1 mesh, the highest filled level is at 2.7767 eV. The settings and the last cycles are below, and then, as a sample of VASP's projections, those of the highest filled band at the first k-point. The atoms are 32 O, 32 Pb, in that order.

```
ENCUT = 500
ISMEAR = 0
SIGMA = 0.03
METAGGA = LAK
LORBIT = 1
RWIGS = 0.85 1.45

       N       E                     dE             d eps       ncg     rms          rms(c)
DAV:  10     0.150175833169E+04    0.74579E-04   -0.10621E-04  6352   0.997E-02    0.271E-02
DAV:  11     0.150175831786E+04   -0.13837E-04   -0.20559E-04  7800   0.534E-02
   1 F= 0.15017583E+04 E0= 0.15017583E+04  d E =-.425643E-28

band   352 # energy    2.77665694 # occ.  2.00000000
ion      s     py     pz     px    dxy    dyz    dz2    dxz  x2-y2  fy3x2   fxyz   fyz2    fz3   fxz2   fzx2    fx3    tot
    1  0.000  0.001  0.000  0.008  0.000  0.000  0.000  0.000  0.000  0.000  0.000  0.000  0.000  0.000  0.000  0.000  0.009
    2  0.000  0.000  0.000  0.025  0.000  0.000  0.000  0.000  0.000  0.000  0.000  0.000  0.000  0.000  0.000  0.000  0.025
    3  0.000  0.000  0.000  0.025  0.000  0.000  0.000  0.000  0.000  0.000  0.000  0.000  0.000  0.000  0.000  0.000  0.025
    4  0.000  0.000  0.000  0.025  0.000  0.000  0.000  0.000  0.000  0.000  0.000  0.000  0.000  0.000  0.000  0.000  0.025
    5  0.000  0.000  0.000  0.025  0.000  0.000  0.000  0.000  0.000  0.000  0.000  0.000  0.000  0.000  0.000  0.000  0.025
    6  0.000  0.001  0.000  0.008  0.000  0.000  0.000  0.000  0.000  0.000  0.000  0.000  0.000  0.000  0.000  0.000  0.009
    7  0.000  0.000  0.000  0.025  0.000  0.000  0.000  0.000  0.000  0.000  0.000  0.000  0.000  0.000  0.000  0.000  0.025
    8  0.000  0.000  0.000  0.018  0.000  0.000  0.000  0.000  0.000  0.000  0.000  0.000  0.000  0.000  0.000  0.000  0.019
    9  0.000  0.001  0.000  0.001  0.000  0.000  0.000  0.000  0.000  0.000  0.000  0.000  0.000  0.000  0.000  0.000  0.002
   10  0.000  0.000  0.000  0.025  0.000  0.000  0.000  0.000  0.000  0.000  0.000  0.000  0.000  0.000  0.000  0.000  0.025
   11  0.000  0.001  0.000  0.001  0.000  0.000  0.000  0.000  0.000  0.000  0.000  0.000  0.000  0.000  0.000  0.000  0.002
   12  0.000  0.001  0.000  0.001  0.000  0.000  0.000  0.000  0.000  0.000  0.000  0.000  0.000  0.000  0.000  0.000  0.002
   13  0.000  0.000  0.000  0.018  0.000  0.000  0.000  0.000  0.000  0.000  0.000  0.000  0.000  0.000  0.000  0.000  0.019
   14  0.000  0.001  0.000  0.001  0.000  0.000  0.000  0.000  0.000  0.000  0.000  0.000  0.000  0.000  0.000  0.000  0.002
   15  0.000  0.001  0.000  0.001  0.000  0.000  0.000  0.000  0.000  0.000  0.000  0.000  0.000  0.000  0.000  0.000  0.002
   16  0.000  0.000  0.000  0.018  0.000  0.000  0.000  0.000  0.000  0.000  0.000  0.000  0.000  0.000  0.000  0.000  0.019
   17  0.000  0.001  0.000  0.001  0.000  0.000  0.000  0.000  0.000  0.000  0.000  0.000  0.000  0.000  0.000  0.000  0.002
   18  0.000  0.000  0.000  0.018  0.000  0.000  0.000  0.000  0.000  0.000  0.000  0.000  0.000  0.000  0.000  0.000  0.019
   19  0.000  0.001  0.000  0.008  0.000  0.000  0.000  0.000  0.000  0.000  0.000  0.000  0.000  0.000  0.000  0.000  0.009
   20  0.000  0.000  0.000  0.025  0.000  0.000  0.000  0.000  0.000  0.000  0.000  0.000  0.000  0.000  0.000  0.000  0.025
   21  0.000  0.001  0.000  0.001  0.000  0.000  0.000  0.000  0.000  0.000  0.000  0.000  0.000  0.000  0.000  0.000  0.002
   22  0.000  0.000  0.000  0.018  0.000  0.000  0.000  0.000  0.000  0.000  0.000  0.000  0.000  0.000  0.000  0.000  0.019
   23  0.000  0.001  0.000  0.008  0.000  0.000  0.000  0.000  0.000  0.000  0.000  0.000  0.000  0.000  0.000  0.000  0.009
   24  0.000  0.001  0.000  0.008  0.000  0.000  0.000  0.000  0.000  0.000  0.000  0.000  0.000  0.000  0.000  0.000  0.009
   25  0.000  0.001  0.000  0.001  0.000  0.000  0.000  0.000  0.000  0.000  0.000  0.000  0.000  0.000  0.000  0.000  0.002
   26  0.000  0.000  0.000  0.018  0.000  0.000  0.000  0.000  0.000  0.000  0.000  0.000  0.000  0.000  0.000  0.000  0.019
   27  0.000  0.000  0.000  0.018  0.000  0.000  0.000  0.000  0.000  0.000  0.000  0.000  0.000  0.000  0.000  0.000  0.019
   28  0.000  0.001  0.000  0.008  0.000  0.000  0.000  0.000  0.000  0.000  0.000  0.000  0.000  0.000  0.000  0.000  0.009
   29  0.000  0.001  0.000  0.008  0.000  0.000  0.000  0.000  0.000  0.000  0.000  0.000  0.000  0.000  0.000  0.000  0.009
   30  0.000  0.001  0.000  0.008  0.000  0.000  0.000  0.000  0.000  0.000  0.000  0.000  0.000  0.000  0.000  0.000  0.009
   31  0.000  0.000  0.000  0.025  0.000  0.000  0.000  0.000  0.000  0.000  0.000  0.000  0.000  0.000  0.000  0.000  0.025
   32  0.000  0.000  0.000  0.018  0.000  0.000  0.000  0.000  0.000  0.000  0.000  0.000  0.000  0.000  0.000  0.000  0.019
   33  0.008  0.000  0.000  0.001  0.000  0.000  0.000  0.000  0.001  0.000  0.000  0.000  0.000  0.000  0.000  0.000  0.009
   34  0.002  0.000  0.000  0.000  0.000  0.000  0.000  0.000  0.000  0.000  0.000  0.000  0.000  0.000  0.000  0.000  0.003
   35  0.008  0.000  0.000  0.001  0.000  0.000  0.000  0.000  0.001  0.000  0.000  0.000  0.000  0.000  0.000  0.000  0.009
   36  0.013  0.000  0.000  0.001  0.000  0.000  0.000  0.000  0.001  0.000  0.000  0.000  0.000  0.000  0.000  0.000  0.016
   37  0.016  0.000  0.000  0.001  0.000  0.000  0.000  0.000  0.001  0.000  0.000  0.000  0.000  0.000  0.000  0.000  0.018
   38  0.002  0.000  0.000  0.000  0.000  0.000  0.000  0.000  0.000  0.000  0.000  0.000  0.000  0.000  0.000  0.000  0.003
   39  0.002  0.000  0.000  0.000  0.000  0.000  0.000  0.000  0.000  0.000  0.000  0.000  0.000  0.000  0.000  0.000  0.003
   40  0.013  0.000  0.000  0.001  0.000  0.000  0.000  0.000  0.001  0.000  0.000  0.000  0.000  0.000  0.000  0.000  0.016
   41  0.016  0.000  0.000  0.001  0.000  0.000  0.000  0.000  0.001  0.000  0.000  0.000  0.000  0.000  0.000  0.000  0.018
   42  0.016  0.000  0.000  0.001  0.000  0.000  0.000  0.000  0.001  0.000  0.000  0.000  0.000  0.000  0.000  0.000  0.018
   43  0.016  0.000  0.000  0.001  0.000  0.000  0.000  0.000  0.001  0.000  0.000  0.000  0.000  0.000  0.000  0.000  0.018
   44  0.013  0.000  0.000  0.001  0.000  0.000  0.000  0.000  0.001  0.000  0.000  0.000  0.000  0.000  0.000  0.000  0.016
   45  0.002  0.000  0.000  0.000  0.000  0.000  0.000  0.000  0.000  0.000  0.000  0.000  0.000  0.000  0.000  0.000  0.003
   46  0.008  0.000  0.000  0.001  0.000  0.000  0.000  0.000  0.001  0.000  0.000  0.000  0.000  0.000  0.000  0.000  0.009
   47  0.008  0.000  0.000  0.001  0.000  0.000  0.000  0.000  0.001  0.000  0.000  0.000  0.000  0.000  0.000  0.000  0.009
   48  0.008  0.000  0.000  0.001  0.000  0.000  0.000  0.000  0.001  0.000  0.000  0.000  0.000  0.000  0.000  0.000  0.009
   49  0.000  0.000  0.000  0.000  0.000  0.000  0.000  0.000  0.000  0.000  0.000  0.000  0.000  0.000  0.000  0.000  0.000
   50  0.008  0.000  0.000  0.001  0.000  0.000  0.000  0.000  0.001  0.000  0.000  0.000  0.000  0.000  0.000  0.000  0.009
   51  0.000  0.000  0.000  0.000  0.000  0.000  0.000  0.000  0.000  0.000  0.000  0.000  0.000  0.000  0.000  0.000  0.000
   52  0.000  0.000  0.000  0.000  0.000  0.000  0.000  0.000  0.000  0.000  0.000  0.000  0.000  0.000  0.000  0.000  0.000
   53  0.013  0.000  0.000  0.001  0.000  0.000  0.000  0.000  0.001  0.000  0.000  0.000  0.000  0.000  0.000  0.000  0.016
   54  0.000  0.000  0.000  0.000  0.000  0.000  0.000  0.000  0.000  0.000  0.000  0.000  0.000  0.000  0.000  0.000  0.000
   55  0.002  0.000  0.000  0.000  0.000  0.000  0.000  0.000  0.000  0.000  0.000  0.000  0.000  0.000  0.000  0.000  0.003
   56  0.002  0.000  0.000  0.000  0.000  0.000  0.000  0.000  0.000  0.000  0.000  0.000  0.000  0.000  0.000  0.000  0.003
   57  0.013  0.000  0.000  0.001  0.000  0.000  0.000  0.000  0.001  0.000  0.000  0.000  0.000  0.000  0.000  0.000  0.016
   58  0.008  0.000  0.000  0.001  0.000  0.000  0.000  0.000  0.001  0.000  0.000  0.000  0.000  0.000  0.000  0.000  0.009
   59  0.008  0.000  0.000  0.001  0.000  0.000  0.000  0.000  0.001  0.000  0.000  0.000  0.000  0.000  0.000  0.000  0.009
   60  0.002  0.000  0.000  0.000  0.000  0.000  0.000  0.000  0.000  0.000  0.000  0.000  0.000  0.000  0.000  0.000  0.003
   61  0.013  0.000  0.000  0.001  0.000  0.000  0.000  0.000  0.001  0.000  0.000  0.000  0.000  0.000  0.000  0.000  0.016
   62  0.002  0.000  0.000  0.000  0.000  0.000  0.000  0.000  0.000  0.000  0.000  0.000  0.000  0.000  0.000  0.000  0.003
   63  0.013  0.000  0.000  0.001  0.000  0.000  0.000  0.000  0.001  0.000  0.000  0.000  0.000  0.000  0.000  0.000  0.016
   64  0.013  0.000  0.000  0.001  0.000  0.000  0.000  0.000  0.001  0.000  0.000  0.000  0.000  0.000  0.000  0.000  0.016
tot    0.248  0.023  0.000  0.438  0.000  0.001  0.006  0.001  0.016  0.000  0.000  0.000  0.000  0.002  0.000  0.003  0.741
```

The filled states of r²SCAN, per eV and atom, summed from VASP's projections with a Gaussian of standard deviation 0.15 eV, and the two spectra in barns per eV and atom, are below. Rows with next to no filled states are left out.

| Binding energy (eV) | O s | O p | Pb s | Pb p | Pb d | Pb f | At 1.5 keV | At 6 keV |
| --- | --- | --- | --- | --- | --- | --- | --- | --- |
| -0.2 | 0.000 | 0.007 | 0.003 | 0.000 | 0.000 | 0.000 | 11.9 | 0.715 |
| 0.0 | 0.000 | 0.036 | 0.018 | 0.003 | 0.002 | 0.000 | 27.7 | 1.67 |
| 0.2 | 0.000 | 0.067 | 0.031 | 0.007 | 0.003 | 0.001 | 45.3 | 2.74 |
| 0.4 | 0.000 | 0.082 | 0.033 | 0.013 | 0.003 | 0.001 | 61.1 | 3.68 |
| 0.6 | 0.000 | 0.116 | 0.040 | 0.020 | 0.004 | 0.002 | 78.3 | 4.67 |
| 0.8 | 0.000 | 0.149 | 0.043 | 0.029 | 0.004 | 0.003 | 104 | 6 |
| 1.0 | 0.000 | 0.273 | 0.054 | 0.045 | 0.007 | 0.005 | 142 | 7.83 |
| 1.2 | 0.000 | 0.471 | 0.065 | 0.058 | 0.013 | 0.010 | 186 | 9.75 |
| 1.4 | 0.001 | 0.602 | 0.063 | 0.067 | 0.018 | 0.013 | 221 | 11.2 |
| 1.6 | 0.001 | 0.626 | 0.061 | 0.075 | 0.020 | 0.013 | 237 | 11.9 |
| 1.8 | 0.002 | 0.552 | 0.061 | 0.078 | 0.019 | 0.010 | 234 | 11.8 |
| 2.0 | 0.003 | 0.475 | 0.058 | 0.079 | 0.017 | 0.008 | 215 | 11 |
| 2.2 | 0.002 | 0.368 | 0.036 | 0.063 | 0.014 | 0.005 | 189 | 9.45 |
| 2.4 | 0.003 | 0.378 | 0.018 | 0.064 | 0.015 | 0.006 | 171 | 8.24 |
| 2.6 | 0.004 | 0.430 | 0.009 | 0.070 | 0.018 | 0.006 | 160 | 7.38 |
| 2.8 | 0.003 | 0.344 | 0.004 | 0.055 | 0.015 | 0.004 | 138 | 6.24 |
| 3.0 | 0.002 | 0.232 | 0.001 | 0.038 | 0.011 | 0.003 | 116 | 5.2 |
| 3.2 | 0.002 | 0.228 | 0.001 | 0.041 | 0.010 | 0.003 | 114 | 5.17 |
| 3.4 | 0.002 | 0.311 | 0.002 | 0.062 | 0.014 | 0.003 | 129 | 6.03 |
| 3.6 | 0.002 | 0.346 | 0.003 | 0.074 | 0.015 | 0.004 | 142 | 6.78 |
| 3.8 | 0.002 | 0.288 | 0.004 | 0.069 | 0.012 | 0.003 | 148 | 7.21 |
| 4.0 | 0.002 | 0.309 | 0.005 | 0.078 | 0.015 | 0.002 | 158 | 7.81 |
| 4.2 | 0.003 | 0.327 | 0.009 | 0.087 | 0.018 | 0.002 | 164 | 8.18 |
| 4.4 | 0.003 | 0.279 | 0.012 | 0.078 | 0.016 | 0.001 | 145 | 7.37 |
| 4.6 | 0.002 | 0.159 | 0.010 | 0.049 | 0.008 | 0.000 | 105 | 5.44 |
| 4.8 | 0.002 | 0.073 | 0.011 | 0.025 | 0.003 | 0.000 | 64.4 | 3.51 |
| 5.0 | 0.003 | 0.023 | 0.019 | 0.008 | 0.001 | 0.000 | 39.9 | 2.35 |
| 5.2 | 0.004 | 0.006 | 0.021 | 0.001 | 0.000 | 0.000 | 30.1 | 1.92 |
| 5.4 | 0.004 | 0.005 | 0.027 | 0.001 | 0.000 | 0.000 | 28.5 | 1.88 |
| 5.6 | 0.004 | 0.005 | 0.025 | 0.001 | 0.000 | 0.000 | 30.1 | 2.01 |
| 5.8 | 0.004 | 0.006 | 0.026 | 0.001 | 0.000 | 0.000 | 38 | 2.55 |
| 6.0 | 0.007 | 0.011 | 0.049 | 0.002 | 0.000 | 0.000 | 54.9 | 3.69 |
| 6.2 | 0.011 | 0.017 | 0.077 | 0.003 | 0.001 | 0.000 | 71.6 | 4.82 |
| 6.4 | 0.009 | 0.016 | 0.069 | 0.002 | 0.000 | 0.000 | 82.8 | 5.58 |
| 6.6 | 0.011 | 0.019 | 0.084 | 0.002 | 0.001 | 0.000 | 98 | 6.61 |
| 6.8 | 0.016 | 0.024 | 0.117 | 0.003 | 0.001 | 0.000 | 120 | 8.09 |
| 7.0 | 0.015 | 0.027 | 0.122 | 0.002 | 0.001 | 0.000 | 145 | 9.91 |
| 7.2 | 0.015 | 0.048 | 0.170 | 0.002 | 0.002 | 0.000 | 180 | 12.5 |
| 7.4 | 0.016 | 0.068 | 0.232 | 0.002 | 0.003 | 0.001 | 216 | 15.2 |
| 7.6 | 0.012 | 0.067 | 0.227 | 0.002 | 0.002 | 0.001 | 251 | 17.9 |
| 7.8 | 0.010 | 0.093 | 0.308 | 0.003 | 0.004 | 0.000 | 296 | 21.3 |
| 8.0 | 0.009 | 0.121 | 0.391 | 0.004 | 0.005 | 0.001 | 315 | 22.8 |
| 8.2 | 0.004 | 0.095 | 0.307 | 0.003 | 0.004 | 0.001 | 267 | 19.4 |
| 8.4 | 0.001 | 0.046 | 0.165 | 0.002 | 0.002 | 0.000 | 171 | 12.5 |
| 8.6 | 0.000 | 0.014 | 0.061 | 0.001 | 0.001 | 0.000 | 83.3 | 6.14 |
| 8.8 | 0.000 | 0.003 | 0.016 | 0.000 | 0.000 | 0.000 | 31 | 2.3 |
| 9.0 | 0.000 | 0.000 | 0.002 | 0.000 | 0.000 | 0.000 | 8.62 | 0.643 |
| 14.6 | 0.000 | 0.000 | 0.000 | 0.000 | 0.001 | 0.000 | 80 | 3.05 |
| 14.8 | 0.008 | 0.000 | 0.000 | 0.000 | 0.022 | 0.000 | 352 | 13.4 |
| 15.0 | 0.059 | 0.000 | 0.000 | 0.000 | 0.181 | 0.001 | 972 | 37.2 |
| 15.2 | 0.132 | 0.000 | 0.000 | 0.002 | 0.462 | 0.001 | 1830 | 70.5 |
| 15.4 | 0.158 | 0.000 | 0.002 | 0.004 | 0.685 | 0.001 | 2610 | 101 |
| 15.6 | 0.145 | 0.001 | 0.004 | 0.006 | 0.797 | 0.000 | 3330 | 130 |
| 15.8 | 0.091 | 0.001 | 0.005 | 0.004 | 0.745 | 0.000 | 5520 | 218 |
| 16.0 | 0.044 | 0.002 | 0.005 | 0.002 | 1.720 | 0.000 | 12100 | 480 |
| 16.2 | 0.016 | 0.012 | 0.002 | 0.000 | 6.974 | 0.000 | 21100 | 840 |
| 16.4 | 0.003 | 0.025 | 0.000 | 0.000 | 8.801 | 0.000 | 22700 | 903 |
| 16.6 | 0.000 | 0.011 | 0.000 | 0.000 | 2.724 | 0.000 | 14100 | 561 |
| 16.8 | 0.000 | 0.001 | 0.000 | 0.000 | 0.191 | 0.000 | 4990 | 198 |
| 17.0 | 0.000 | 0.000 | 0.000 | 0.000 | 0.003 | 0.000 | 996 | 39.6 |
| 18.4 | 0.006 | 0.000 | 0.000 | 0.000 | 0.003 | 0.000 | 219 | 7 |
| 18.6 | 0.129 | 0.000 | 0.000 | 0.002 | 0.061 | 0.001 | 741 | 23.5 |
| 18.8 | 0.663 | 0.000 | 0.005 | 0.011 | 0.273 | 0.003 | 1480 | 46.5 |
| 19.0 | 1.048 | 0.000 | 0.021 | 0.023 | 0.341 | 0.003 | 1790 | 55.4 |
| 19.2 | 0.714 | 0.000 | 0.033 | 0.017 | 0.146 | 0.001 | 1360 | 41.2 |
| 19.4 | 0.276 | 0.000 | 0.021 | 0.006 | 0.028 | 0.000 | 677 | 19.9 |
| 19.6 | 0.042 | 0.000 | 0.004 | 0.001 | 0.002 | 0.000 | 225 | 6.39 |
| 19.8 | 0.002 | 0.000 | 0.000 | 0.000 | 0.000 | 0.000 | 48.9 | 1.35 |

The peaks at 1.5 keV are below. A peak's place in LAK is the energy that has the same share of the electrons above it.

| Phase | Binding energy (eV) | In LAK (eV) | Height (b/eV per atom) | Made of |
| --- | --- | --- | --- | --- |
| PbO | 1.7 ± <0.1 | 1.7 | 238 | Pb d 30%, Pb p 28%, Pb s 22%, O p 19% |
| PbO | 4.2 ± <0.1 | 4.2 | 164 | Pb p 43%, Pb d 36%, O p 15% |
| PbO | 8.0 ± <0.1 | 8.0 | 315 | Pb s 89% |
| PbO | 16.3 ± 0.2 | 16.5 | 23400 | Pb d 100% |
| PbO | 19.0 ± 0.5 | 19.5 | 1790 | Pb d 51%, O s 47% |

### KPbO2, a competing phase

In r²SCAN, on a 5×5×4 mesh, the highest filled level is at 2.7455 eV. The settings and the last cycles are below, and then, as a sample of VASP's projections, those of the highest filled band at the first k-point. The atoms are 8 O, 4 K, 4 Pb, in that order.

```
ENCUT = 500
ISMEAR = 0
SIGMA = 0.03
METAGGA = R2SCAN
LORBIT = 1
RWIGS = 0.85 1.45 1.45

       N       E                     dE             d eps       ncg     rms          rms(c)
DAV:   6    -0.328031508250E+03   -0.28233E-04   -0.56831E-04 12756   0.238E-01    0.584E-02
DAV:   7    -0.328031499584E+03    0.86667E-05   -0.94941E-05 10604   0.127E-01
   1 F= -.32803150E+03 E0= -.32803150E+03  d E =-.103750E-20

band    74 # energy    2.17466687 # occ.  2.00000000
ion      s     py     pz     px    dxy    dyz    dz2    dxz  x2-y2  fy3x2   fxyz   fyz2    fz3   fxz2   fzx2    fx3    tot
    1  0.001  0.001  0.055  0.044  0.000  0.000  0.000  0.000  0.000  0.000  0.000  0.000  0.000  0.000  0.000  0.000  0.101
    2  0.001  0.001  0.055  0.044  0.000  0.000  0.000  0.000  0.000  0.000  0.000  0.000  0.000  0.000  0.000  0.000  0.101
    3  0.000  0.030  0.000  0.026  0.000  0.000  0.000  0.000  0.000  0.000  0.000  0.000  0.000  0.000  0.000  0.000  0.057
    4  0.000  0.030  0.000  0.026  0.000  0.000  0.000  0.000  0.000  0.000  0.000  0.000  0.000  0.000  0.000  0.000  0.057
    5  0.001  0.001  0.021  0.023  0.000  0.000  0.000  0.000  0.000  0.000  0.000  0.000  0.000  0.000  0.000  0.000  0.046
    6  0.001  0.001  0.021  0.023  0.000  0.000  0.000  0.000  0.000  0.000  0.000  0.000  0.000  0.000  0.000  0.000  0.046
    7  0.000  0.002  0.000  0.032  0.000  0.000  0.000  0.000  0.000  0.000  0.000  0.000  0.000  0.000  0.000  0.000  0.035
    8  0.000  0.002  0.000  0.032  0.000  0.000  0.000  0.000  0.000  0.000  0.000  0.000  0.000  0.000  0.000  0.000  0.035
    9  0.000  0.000  0.000  0.000  0.000  0.000  0.000  0.001  0.000  0.000  0.000  0.000  0.000  0.000  0.000  0.000  0.003
   10  0.000  0.000  0.000  0.000  0.000  0.000  0.000  0.000  0.000  0.000  0.000  0.000  0.000  0.000  0.000  0.000  0.002
   11  0.000  0.000  0.000  0.000  0.000  0.000  0.000  0.001  0.000  0.000  0.000  0.000  0.000  0.000  0.000  0.000  0.003
   12  0.000  0.000  0.000  0.000  0.000  0.000  0.000  0.000  0.000  0.000  0.000  0.000  0.000  0.000  0.000  0.000  0.002
   13  0.050  0.001  0.005  0.031  0.000  0.000  0.000  0.000  0.000  0.000  0.000  0.000  0.000  0.000  0.000  0.000  0.089
   14  0.050  0.001  0.005  0.031  0.000  0.000  0.000  0.000  0.000  0.000  0.000  0.000  0.000  0.000  0.000  0.000  0.089
   15  0.004  0.000  0.002  0.006  0.002  0.001  0.000  0.000  0.001  0.000  0.000  0.000  0.001  0.001  0.000  0.000  0.019
   16  0.004  0.000  0.002  0.006  0.002  0.001  0.000  0.000  0.001  0.000  0.000  0.000  0.001  0.001  0.000  0.000  0.019
tot    0.115  0.072  0.168  0.323  0.004  0.003  0.000  0.003  0.004  0.001  0.000  0.000  0.004  0.001  0.000  0.001  0.701
```

In LAK, on a 5×5×4 mesh, the highest filled level is at 2.9376 eV. The settings and the last cycles are below, and then, as a sample of VASP's projections, those of the highest filled band at the first k-point. The atoms are 8 O, 4 K, 4 Pb, in that order.

```
ENCUT = 500
ISMEAR = 0
SIGMA = 0.03
METAGGA = LAK
LORBIT = 1
RWIGS = 0.85 1.45 1.45

       N       E                     dE             d eps       ncg     rms          rms(c)
DAV:   8     0.156242510970E+03   -0.18505E-04   -0.78715E-05 10380   0.680E-02    0.227E-02
DAV:   9     0.156242495622E+03   -0.15348E-04   -0.11743E-05  6460   0.601E-02
   1 F= 0.15624250E+03 E0= 0.15624250E+03  d E =-.642750E-38

band    74 # energy    2.38927040 # occ.  2.00000000
ion      s     py     pz     px    dxy    dyz    dz2    dxz  x2-y2  fy3x2   fxyz   fyz2    fz3   fxz2   fzx2    fx3    tot
    1  0.001  0.001  0.049  0.037  0.000  0.000  0.000  0.000  0.000  0.000  0.000  0.000  0.000  0.000  0.000  0.000  0.088
    2  0.001  0.001  0.049  0.037  0.000  0.000  0.000  0.000  0.000  0.000  0.000  0.000  0.000  0.000  0.000  0.000  0.088
    3  0.000  0.028  0.001  0.029  0.000  0.000  0.000  0.000  0.000  0.000  0.000  0.000  0.000  0.000  0.000  0.000  0.058
    4  0.000  0.028  0.001  0.029  0.000  0.000  0.000  0.000  0.000  0.000  0.000  0.000  0.000  0.000  0.000  0.000  0.058
    5  0.001  0.001  0.025  0.020  0.000  0.000  0.000  0.000  0.000  0.000  0.000  0.000  0.000  0.000  0.000  0.000  0.047
    6  0.001  0.001  0.025  0.020  0.000  0.000  0.000  0.000  0.000  0.000  0.000  0.000  0.000  0.000  0.000  0.000  0.047
    7  0.000  0.002  0.000  0.037  0.000  0.000  0.000  0.000  0.000  0.000  0.000  0.000  0.000  0.000  0.000  0.000  0.040
    8  0.000  0.002  0.000  0.037  0.000  0.000  0.000  0.000  0.000  0.000  0.000  0.000  0.000  0.000  0.000  0.000  0.040
    9  0.000  0.000  0.000  0.000  0.000  0.000  0.000  0.001  0.000  0.000  0.000  0.000  0.000  0.000  0.000  0.000  0.003
   10  0.000  0.000  0.000  0.000  0.000  0.000  0.000  0.000  0.000  0.000  0.000  0.000  0.000  0.000  0.000  0.000  0.001
   11  0.000  0.000  0.000  0.000  0.000  0.000  0.000  0.001  0.000  0.000  0.000  0.000  0.000  0.000  0.000  0.000  0.003
   12  0.000  0.000  0.000  0.000  0.000  0.000  0.000  0.000  0.000  0.000  0.000  0.000  0.000  0.000  0.000  0.000  0.001
   13  0.054  0.001  0.005  0.032  0.000  0.000  0.000  0.000  0.000  0.001  0.000  0.000  0.000  0.000  0.000  0.000  0.095
   14  0.054  0.001  0.005  0.032  0.000  0.000  0.000  0.000  0.000  0.001  0.000  0.000  0.000  0.000  0.000  0.000  0.095
   15  0.004  0.000  0.002  0.006  0.001  0.001  0.000  0.000  0.001  0.000  0.000  0.000  0.001  0.000  0.000  0.000  0.018
   16  0.004  0.000  0.002  0.006  0.001  0.001  0.000  0.000  0.001  0.000  0.000  0.000  0.001  0.000  0.000  0.000  0.018
tot    0.124  0.069  0.164  0.320  0.003  0.003  0.001  0.003  0.003  0.001  0.000  0.000  0.005  0.001  0.000  0.001  0.699
```

The filled states of r²SCAN, per eV and atom, summed from VASP's projections with a Gaussian of standard deviation 0.15 eV, and the two spectra in barns per eV and atom, are below. Rows with next to no filled states are left out.

| Binding energy (eV) | O s | O p | K s | K p | K d | Pb s | Pb p | Pb d | Pb f | At 1.5 keV | At 6 keV |
| --- | --- | --- | --- | --- | --- | --- | --- | --- | --- | --- | --- |
| -0.4 | 0.000 | 0.001 | 0.000 | 0.000 | 0.000 | 0.000 | 0.000 | 0.000 | 0.000 | 5.44 | 0.29 |
| -0.2 | 0.000 | 0.014 | 0.000 | 0.000 | 0.000 | 0.003 | 0.001 | 0.000 | 0.000 | 23 | 1.22 |
| 0.0 | 0.001 | 0.108 | 0.000 | 0.001 | 0.001 | 0.022 | 0.011 | 0.003 | 0.002 | 57.7 | 3.06 |
| 0.2 | 0.002 | 0.256 | 0.000 | 0.002 | 0.002 | 0.050 | 0.029 | 0.008 | 0.004 | 87.9 | 4.6 |
| 0.4 | 0.002 | 0.203 | 0.000 | 0.001 | 0.002 | 0.037 | 0.023 | 0.006 | 0.003 | 90.9 | 4.45 |
| 0.6 | 0.001 | 0.136 | 0.000 | 0.002 | 0.001 | 0.011 | 0.007 | 0.004 | 0.002 | 98 | 3.79 |
| 0.8 | 0.000 | 0.529 | 0.001 | 0.007 | 0.006 | 0.003 | 0.005 | 0.019 | 0.006 | 152 | 4.67 |
| 1.0 | 0.001 | 1.113 | 0.002 | 0.016 | 0.014 | 0.004 | 0.011 | 0.040 | 0.014 | 221 | 6.48 |
| 1.2 | 0.001 | 1.095 | 0.003 | 0.017 | 0.014 | 0.005 | 0.021 | 0.038 | 0.016 | 240 | 7.23 |
| 1.4 | 0.002 | 0.751 | 0.004 | 0.012 | 0.009 | 0.005 | 0.028 | 0.024 | 0.011 | 207 | 6.67 |
| 1.6 | 0.002 | 0.521 | 0.004 | 0.008 | 0.006 | 0.005 | 0.035 | 0.016 | 0.008 | 168 | 5.96 |
| 1.8 | 0.002 | 0.423 | 0.004 | 0.007 | 0.004 | 0.005 | 0.042 | 0.014 | 0.007 | 148 | 5.74 |
| 2.0 | 0.002 | 0.378 | 0.004 | 0.006 | 0.004 | 0.005 | 0.048 | 0.014 | 0.005 | 139 | 5.74 |
| 2.2 | 0.003 | 0.344 | 0.004 | 0.005 | 0.003 | 0.005 | 0.051 | 0.014 | 0.004 | 125 | 5.32 |
| 2.4 | 0.002 | 0.209 | 0.003 | 0.003 | 0.002 | 0.003 | 0.035 | 0.009 | 0.002 | 99.7 | 4.39 |
| 2.6 | 0.001 | 0.154 | 0.001 | 0.002 | 0.001 | 0.001 | 0.030 | 0.005 | 0.002 | 83.3 | 3.81 |
| 2.8 | 0.002 | 0.220 | 0.001 | 0.002 | 0.002 | 0.001 | 0.047 | 0.006 | 0.003 | 86.8 | 4.1 |
| 3.0 | 0.002 | 0.260 | 0.001 | 0.003 | 0.002 | 0.001 | 0.059 | 0.007 | 0.004 | 97.6 | 4.68 |
| 3.2 | 0.003 | 0.235 | 0.001 | 0.003 | 0.002 | 0.001 | 0.057 | 0.006 | 0.002 | 106 | 5.14 |
| 3.4 | 0.005 | 0.255 | 0.001 | 0.004 | 0.003 | 0.001 | 0.067 | 0.007 | 0.002 | 112 | 5.49 |
| 3.6 | 0.005 | 0.272 | 0.001 | 0.005 | 0.003 | 0.001 | 0.077 | 0.006 | 0.002 | 106 | 5.27 |
| 3.8 | 0.003 | 0.182 | 0.000 | 0.004 | 0.002 | 0.001 | 0.055 | 0.004 | 0.001 | 78.2 | 3.93 |
| 4.0 | 0.001 | 0.062 | 0.000 | 0.002 | 0.001 | 0.000 | 0.020 | 0.001 | 0.000 | 40.8 | 2.07 |
| 4.2 | 0.000 | 0.008 | 0.000 | 0.000 | 0.000 | 0.000 | 0.003 | 0.000 | 0.000 | 14.1 | 0.725 |
| 5.6 | 0.001 | 0.001 | 0.000 | 0.000 | 0.000 | 0.004 | 0.000 | 0.000 | 0.000 | 17.1 | 1.04 |
| 5.8 | 0.008 | 0.012 | 0.000 | 0.000 | 0.000 | 0.029 | 0.000 | 0.000 | 0.000 | 46.8 | 2.86 |
| 6.0 | 0.020 | 0.032 | 0.000 | 0.001 | 0.000 | 0.080 | 0.000 | 0.001 | 0.000 | 83 | 5.11 |
| 6.2 | 0.024 | 0.041 | 0.000 | 0.001 | 0.000 | 0.105 | 0.000 | 0.001 | 0.001 | 103 | 6.47 |
| 6.4 | 0.013 | 0.026 | 0.000 | 0.001 | 0.000 | 0.071 | 0.000 | 0.001 | 0.000 | 114 | 7.38 |
| 6.6 | 0.013 | 0.043 | 0.000 | 0.002 | 0.000 | 0.128 | 0.001 | 0.001 | 0.001 | 142 | 9.54 |
| 6.8 | 0.020 | 0.069 | 0.000 | 0.003 | 0.001 | 0.203 | 0.001 | 0.002 | 0.001 | 172 | 11.7 |
| 7.0 | 0.015 | 0.058 | 0.000 | 0.002 | 0.000 | 0.164 | 0.001 | 0.002 | 0.001 | 172 | 11.7 |
| 7.2 | 0.009 | 0.053 | 0.000 | 0.002 | 0.000 | 0.144 | 0.001 | 0.002 | 0.001 | 154 | 10.7 |
| 7.4 | 0.006 | 0.055 | 0.000 | 0.002 | 0.000 | 0.151 | 0.000 | 0.002 | 0.001 | 129 | 9.01 |
| 7.6 | 0.003 | 0.032 | 0.000 | 0.001 | 0.000 | 0.092 | 0.000 | 0.001 | 0.000 | 85.9 | 6.07 |
| 7.8 | 0.000 | 0.006 | 0.000 | 0.000 | 0.000 | 0.019 | 0.000 | 0.000 | 0.000 | 39 | 2.77 |
| 8.0 | 0.000 | 0.000 | 0.000 | 0.000 | 0.000 | 0.001 | 0.000 | 0.000 | 0.000 | 11 | 0.784 |
| 11.6 | 0.000 | 0.000 | 0.000 | 0.005 | 0.000 | 0.000 | 0.000 | 0.000 | 0.000 | 88.5 | 1.08 |
| 11.8 | 0.002 | 0.000 | 0.000 | 0.159 | 0.000 | 0.000 | 0.000 | 0.000 | 0.000 | 332 | 4.05 |
| 12.0 | 0.008 | 0.002 | 0.000 | 0.946 | 0.000 | 0.001 | 0.000 | 0.003 | 0.000 | 759 | 9.29 |
| 12.2 | 0.013 | 0.003 | 0.000 | 1.593 | 0.000 | 0.001 | 0.000 | 0.005 | 0.000 | 1160 | 14.3 |
| 12.4 | 0.018 | 0.004 | 0.000 | 1.750 | 0.000 | 0.001 | 0.000 | 0.008 | 0.000 | 1320 | 16.5 |
| 12.6 | 0.019 | 0.004 | 0.000 | 1.661 | 0.000 | 0.001 | 0.001 | 0.010 | 0.000 | 1130 | 14.2 |
| 12.8 | 0.007 | 0.002 | 0.000 | 0.651 | 0.000 | 0.000 | 0.000 | 0.004 | 0.000 | 669 | 8.45 |
| 13.0 | 0.001 | 0.000 | 0.000 | 0.068 | 0.000 | 0.000 | 0.000 | 0.000 | 0.000 | 250 | 3.16 |
| 13.2 | 0.000 | 0.000 | 0.000 | 0.002 | 0.000 | 0.000 | 0.000 | 0.000 | 0.000 | 55.6 | 0.704 |
| 14.0 | 0.001 | 0.000 | 0.000 | 0.000 | 0.000 | 0.000 | 0.000 | 0.003 | 0.000 | 167 | 6.28 |
| 14.2 | 0.026 | 0.001 | 0.000 | 0.002 | 0.000 | 0.000 | 0.000 | 0.065 | 0.000 | 577 | 21.8 |
| 14.4 | 0.125 | 0.003 | 0.000 | 0.010 | 0.000 | 0.001 | 0.002 | 0.325 | 0.000 | 1180 | 44.5 |
| 14.6 | 0.169 | 0.004 | 0.000 | 0.014 | 0.000 | 0.003 | 0.002 | 0.468 | 0.000 | 1500 | 56.9 |
| 14.8 | 0.098 | 0.002 | 0.000 | 0.008 | 0.000 | 0.002 | 0.002 | 0.297 | 0.000 | 1390 | 52.8 |
| 15.0 | 0.049 | 0.001 | 0.000 | 0.003 | 0.000 | 0.000 | 0.001 | 0.201 | 0.000 | 1410 | 54.5 |
| 15.2 | 0.076 | 0.003 | 0.000 | 0.004 | 0.000 | 0.000 | 0.003 | 0.440 | 0.001 | 2300 | 89.9 |
| 15.4 | 0.060 | 0.003 | 0.000 | 0.004 | 0.000 | 0.000 | 0.002 | 0.746 | 0.000 | 4650 | 184 |
| 15.6 | 0.036 | 0.006 | 0.000 | 0.003 | 0.000 | 0.001 | 0.001 | 2.278 | 0.000 | 8180 | 324 |
| 15.8 | 0.032 | 0.011 | 0.000 | 0.003 | 0.000 | 0.002 | 0.001 | 3.634 | 0.000 | 9970 | 396 |
| 16.0 | 0.014 | 0.008 | 0.000 | 0.002 | 0.000 | 0.001 | 0.000 | 2.227 | 0.000 | 7680 | 305 |
| 16.2 | 0.002 | 0.002 | 0.000 | 0.000 | 0.000 | 0.000 | 0.000 | 0.414 | 0.000 | 3600 | 143 |
| 16.4 | 0.000 | 0.000 | 0.000 | 0.000 | 0.000 | 0.000 | 0.000 | 0.018 | 0.000 | 1000 | 39.8 |
| 17.4 | 0.019 | 0.000 | 0.000 | 0.000 | 0.000 | 0.000 | 0.001 | 0.004 | 0.000 | 211 | 6.12 |
| 17.6 | 0.236 | 0.001 | 0.000 | 0.003 | 0.000 | 0.004 | 0.008 | 0.048 | 0.002 | 580 | 17 |
| 17.8 | 0.679 | 0.004 | 0.001 | 0.008 | 0.000 | 0.013 | 0.023 | 0.147 | 0.006 | 949 | 28.1 |
| 18.0 | 0.496 | 0.003 | 0.001 | 0.005 | 0.000 | 0.011 | 0.015 | 0.128 | 0.004 | 1060 | 32.1 |
| 18.2 | 0.292 | 0.002 | 0.000 | 0.002 | 0.000 | 0.009 | 0.005 | 0.112 | 0.001 | 1120 | 35.2 |
| 18.4 | 0.578 | 0.005 | 0.000 | 0.004 | 0.000 | 0.025 | 0.007 | 0.256 | 0.001 | 1220 | 39.5 |
| 18.6 | 0.435 | 0.005 | 0.000 | 0.004 | 0.000 | 0.022 | 0.005 | 0.200 | 0.001 | 998 | 32.6 |
| 18.8 | 0.071 | 0.001 | 0.000 | 0.001 | 0.000 | 0.004 | 0.001 | 0.033 | 0.000 | 493 | 16.1 |
| 19.0 | 0.002 | 0.000 | 0.000 | 0.000 | 0.000 | 0.000 | 0.000 | 0.001 | 0.000 | 138 | 4.52 |
| 29.0 | 0.000 | 0.000 | 0.003 | 0.000 | 0.000 | 0.000 | 0.000 | 0.000 | 0.000 | 119 | 4.73 |
| 29.2 | 0.000 | 0.000 | 0.101 | 0.000 | 0.000 | 0.000 | 0.000 | 0.000 | 0.000 | 422 | 16.8 |
| 29.4 | 0.000 | 0.000 | 0.547 | 0.000 | 0.000 | 0.000 | 0.000 | 0.000 | 0.000 | 890 | 35.4 |
| 29.6 | 0.000 | 0.000 | 0.778 | 0.000 | 0.000 | 0.000 | 0.000 | 0.000 | 0.000 | 1190 | 47.1 |
| 29.8 | 0.000 | 0.000 | 0.698 | 0.000 | 0.000 | 0.000 | 0.000 | 0.000 | 0.000 | 1040 | 41.3 |
| 30.0 | 0.000 | 0.000 | 0.220 | 0.000 | 0.000 | 0.000 | 0.000 | 0.000 | 0.000 | 583 | 23.2 |
| 30.2 | 0.000 | 0.000 | 0.013 | 0.000 | 0.000 | 0.000 | 0.000 | 0.000 | 0.000 | 198 | 7.87 |

The peaks at 1.5 keV are below. A peak's place in LAK is the energy that has the same share of the electrons above it.

| Phase | Binding energy (eV) | In LAK (eV) | Height (b/eV per atom) | Made of |
| --- | --- | --- | --- | --- |
| KPbO2 | 1.2 ± <0.1 | 1.2 | 240 | Pb d 52%, O p 32% |
| KPbO2 | 3.4 ± <0.1 | 3.4 | 112 | Pb p 52%, Pb d 22%, O p 18% |
| KPbO2 | 6.9 ± 0.1 | 6.8 | 176 | Pb s 82% |
| KPbO2 | 12.4 ± 0.3 | 12.7 | 1320 | K p 96% |
| KPbO2 | 14.6 ± 0.3 | 14.9 | 1500 | Pb d 90% |
| KPbO2 | 15.8 ± 0.2 | 16.0 | 9970 | Pb d 100% |
| KPbO2 | 18.4 ± 0.4 | 18.8 | 1220 | Pb d 59%, O s 39% |
| KPbO2 | 29.6 ± 0.6 | 30.2 | 1190 | K s 100% |

### Au, a competing phase

In r²SCAN, on a 16×16×16 mesh, the Fermi level is at 8.4047 eV. The settings and the last cycles are below, and then, as a sample of VASP's projections, those of the highest filled band at the first k-point. The atoms are 1 Au, in that order.

```
ENCUT = 500
ISMEAR = 0
SIGMA = 0.1
METAGGA = R2SCAN
LORBIT = 1
RWIGS = 1.36

       N       E                     dE             d eps       ncg     rms          rms(c)
DAV:   6    -0.498871971854E+02   -0.29804E-05   -0.64011E-07  5946   0.197E-02    0.153E-03
DAV:   7    -0.498871972837E+02   -0.98318E-07   -0.12760E-07  3398   0.582E-03
   1 F= -.49887197E+02 E0= -.49886600E+02  d E =-.119536E-02

band    10 # energy    5.03746334 # occ.  2.00000000
ion      s     py     pz     px    dxy    dyz    dz2    dxz  x2-y2  fy3x2   fxyz   fyz2    fz3   fxz2   fzx2    fx3    tot
    1  0.000  0.000  0.000  0.000  0.000  0.000  0.000  0.000  0.933  0.000  0.000  0.000  0.000  0.000  0.000  0.000  0.933
```

In LAK, on a 16×16×16 mesh, the Fermi level is at 8.8358 eV. The settings and the last cycles are below, and then, as a sample of VASP's projections, those of the highest filled band at the first k-point. The atoms are 1 Au, in that order.

```
ENCUT = 500
ISMEAR = 0
SIGMA = 0.1
METAGGA = LAK
LORBIT = 1
RWIGS = 1.36

       N       E                     dE             d eps       ncg     rms          rms(c)
DAV:   6     0.565319689829E+02   -0.15733E-04   -0.30050E-05  7846   0.782E-02    0.436E-03
DAV:   7     0.565319690933E+02    0.11040E-06   -0.21239E-07  3816   0.165E-02
   1 F= 0.56531969E+02 E0= 0.56532593E+02  d E =-.124794E-02

band    10 # energy    5.32889078 # occ.  2.00000000
ion      s     py     pz     px    dxy    dyz    dz2    dxz  x2-y2  fy3x2   fxyz   fyz2    fz3   fxz2   fzx2    fx3    tot
    1  0.000  0.000  0.000  0.000  0.000  0.000  0.845  0.000  0.089  0.000  0.000  0.000  0.000  0.000  0.000  0.000  0.934
```

The filled states of r²SCAN, per eV and atom, summed from VASP's projections with a Gaussian of standard deviation 0.15 eV, and the two spectra in barns per eV and atom, are below. Rows with next to no filled states are left out.

| Binding energy (eV) | Au s | Au p | Au d | Au f | At 1.5 keV | At 6 keV |
| --- | --- | --- | --- | --- | --- | --- |
| -0.4 | 0.000 | 0.000 | 0.001 | 0.000 | 30.7 | 1.31 |
| -0.2 | 0.004 | 0.003 | 0.014 | 0.000 | 118 | 5.04 |
| 0.0 | 0.022 | 0.018 | 0.077 | 0.000 | 286 | 12.2 |
| 0.2 | 0.049 | 0.044 | 0.183 | 0.001 | 437 | 18.7 |
| 0.4 | 0.044 | 0.042 | 0.156 | 0.001 | 435 | 18.6 |
| 0.6 | 0.021 | 0.024 | 0.072 | 0.001 | 339 | 14.5 |
| 0.8 | 0.014 | 0.013 | 0.058 | 0.000 | 346 | 14.4 |
| 1.0 | 0.032 | 0.022 | 0.167 | 0.001 | 511 | 20.7 |
| 1.2 | 0.046 | 0.028 | 0.290 | 0.001 | 647 | 25.9 |
| 1.4 | 0.027 | 0.021 | 0.193 | 0.000 | 672 | 26.4 |
| 1.6 | 0.009 | 0.010 | 0.121 | 0.000 | 1010 | 38.3 |
| 1.8 | 0.011 | 0.009 | 0.552 | 0.001 | 2240 | 83.3 |
| 2.0 | 0.028 | 0.019 | 1.650 | 0.003 | 4070 | 151 |
| 2.2 | 0.022 | 0.017 | 2.299 | 0.004 | 5300 | 195 |
| 2.4 | 0.009 | 0.013 | 1.968 | 0.005 | 5320 | 196 |
| 2.6 | 0.008 | 0.017 | 1.671 | 0.005 | 4750 | 175 |
| 2.8 | 0.011 | 0.020 | 1.398 | 0.005 | 4360 | 161 |
| 3.0 | 0.017 | 0.028 | 1.611 | 0.007 | 4360 | 161 |
| 3.2 | 0.017 | 0.032 | 1.552 | 0.006 | 4540 | 168 |
| 3.4 | 0.021 | 0.039 | 1.767 | 0.008 | 4740 | 176 |
| 3.6 | 0.019 | 0.038 | 1.814 | 0.008 | 4700 | 174 |
| 3.8 | 0.014 | 0.038 | 1.477 | 0.006 | 4400 | 164 |
| 4.0 | 0.023 | 0.050 | 1.419 | 0.006 | 4310 | 161 |
| 4.2 | 0.036 | 0.058 | 1.544 | 0.006 | 4730 | 177 |
| 4.4 | 0.033 | 0.064 | 2.048 | 0.007 | 5460 | 203 |
| 4.6 | 0.031 | 0.062 | 2.290 | 0.007 | 5820 | 217 |
| 4.8 | 0.038 | 0.060 | 1.992 | 0.006 | 5520 | 206 |
| 5.0 | 0.033 | 0.050 | 1.682 | 0.006 | 4950 | 184 |
| 5.2 | 0.022 | 0.045 | 1.590 | 0.006 | 4490 | 167 |
| 5.4 | 0.016 | 0.048 | 1.501 | 0.005 | 4070 | 152 |
| 5.6 | 0.015 | 0.046 | 1.261 | 0.004 | 3600 | 134 |
| 5.8 | 0.022 | 0.039 | 1.060 | 0.003 | 3230 | 121 |
| 6.0 | 0.039 | 0.034 | 1.058 | 0.003 | 3160 | 119 |
| 6.2 | 0.070 | 0.033 | 1.172 | 0.003 | 3310 | 125 |
| 6.4 | 0.112 | 0.035 | 1.261 | 0.003 | 3420 | 131 |
| 6.6 | 0.145 | 0.033 | 1.204 | 0.003 | 3220 | 124 |
| 6.8 | 0.166 | 0.031 | 0.939 | 0.002 | 2640 | 103 |
| 7.0 | 0.162 | 0.025 | 0.560 | 0.001 | 1860 | 74.8 |
| 7.2 | 0.150 | 0.020 | 0.331 | 0.001 | 1170 | 48.9 |
| 7.4 | 0.112 | 0.013 | 0.168 | 0.000 | 677 | 29.7 |
| 7.6 | 0.096 | 0.012 | 0.063 | 0.000 | 363 | 17.3 |
| 7.8 | 0.080 | 0.010 | 0.026 | 0.000 | 193 | 10.3 |
| 8.0 | 0.052 | 0.006 | 0.010 | 0.000 | 114 | 6.82 |
| 8.2 | 0.060 | 0.006 | 0.008 | 0.000 | 83.1 | 5.41 |
| 8.4 | 0.058 | 0.005 | 0.005 | 0.000 | 67.5 | 4.6 |
| 8.6 | 0.040 | 0.003 | 0.002 | 0.000 | 53.8 | 3.8 |
| 8.8 | 0.042 | 0.003 | 0.001 | 0.000 | 44.6 | 3.25 |
| 9.0 | 0.040 | 0.002 | 0.001 | 0.000 | 37.7 | 2.8 |
| 9.2 | 0.028 | 0.001 | 0.000 | 0.000 | 30.3 | 2.29 |
| 9.4 | 0.027 | 0.001 | 0.000 | 0.000 | 23.4 | 1.78 |
| 9.6 | 0.017 | 0.000 | 0.000 | 0.000 | 16.1 | 1.24 |

The peaks at 1.5 keV are below. A peak's place in LAK is the energy that has the same share of the electrons above it.

| Phase | Binding energy (eV) | In LAK (eV) | Height (b/eV per atom) | Made of |
| --- | --- | --- | --- | --- |
| Au | 2.3 ± 0.1 | 2.4 | 5440 | Au d 99% |
| Au | 3.5 ± 0.1 | 3.6 | 4770 | Au d 99% |
| Au | 4.6 ± 0.1 | 4.7 | 5820 | Au d 98% |

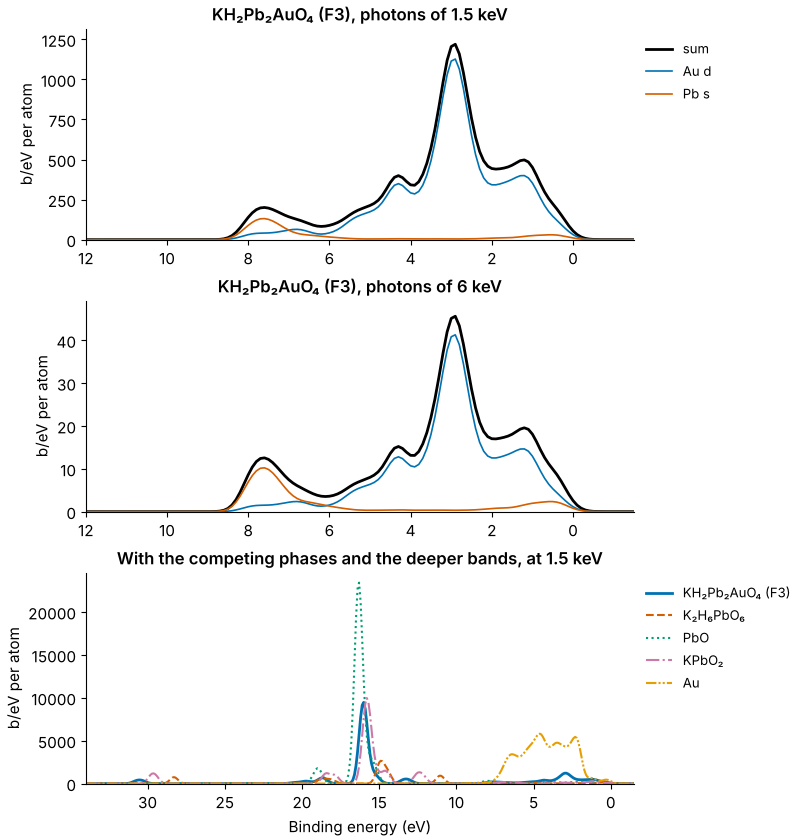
The valence photoemission of KH2Pb2AuO4 (F3) in r²SCAN without spin–orbit coupling, by orbital at two photon energies, and beside its competing phases. Each crystal's energies are counted from its own valence top, or Fermi level if it has no gap, and lines are drawn 0.6 eV wide. The first two panels are scaled to the upper band, so a deeper peak may run off them.

### Wall times

Each is the whole time from the start to the converged result. Like runs can differ several times over from one machine to another.

```
VASP, r²SCAN, valence states, KH2Pb2AuO4 (F3-1), 40 atoms, 500 eV, 6×3×2 k-points: 14.5 min on 16 virtual CPU cores (Intel(R) Xeon(R) Processor)
VASP, LAK, valence states, KH2Pb2AuO4 (F3-1), 40 atoms, 500 eV, 6×3×2 k-points: 13.9 min on 16 virtual CPU cores (Intel(R) Xeon(R) Processor)
VASP, r²SCAN, valence states, K2H6PbO6, 15 atoms, 500 eV, 5×5×5 k-points: 0.80 min on 16 virtual CPU cores (AMD EPYC)
VASP, LAK, valence states, K2H6PbO6, 15 atoms, 500 eV, 5×5×5 k-points: 0.78 min on 16 virtual CPU cores (AMD EPYC)
VASP, r²SCAN, valence states, PbO, 64 atoms, 500 eV, 6×5×1 k-points: 53.2 min on 16 virtual CPU cores (AMD EPYC)
VASP, LAK, valence states, PbO, 64 atoms, 500 eV, 6×5×1 k-points: 67.2 min on 16 virtual CPU cores (AMD EPYC)
VASP, r²SCAN, valence states, KPbO2, 16 atoms, 500 eV, 5×5×4 k-points: 3.8 min on 16 virtual CPU cores (AMD EPYC)
VASP, LAK, valence states, KPbO2, 16 atoms, 500 eV, 5×5×4 k-points: 4.3 min on 16 virtual CPU cores (Intel(R) Xeon(R) Processor)
VASP, r²SCAN, valence states, Au, 1 atoms, 500 eV, 16×16×16 k-points: 0.23 min on 16 virtual CPU cores (AMD EPYC)
VASP, LAK, valence states, Au, 1 atoms, 500 eV, 16×16×16 k-points: 0.47 min on 16 virtual CPU cores (Intel(R) Xeon(R) Processor @ 2.80GHz)
```

## X-ray absorption at the K edges of KH2Pb2AuO4, polymorph F3

At a K edge an X-ray lifts a 1s electron into the empty states that have p character at the same atom. The edge's place follows the atom's charge, and its shape the neighbours' arrangement, so it is a fingerprint of the site that needs no long-range order. An electron-loss spectrum at small angles has the same shape.

The hole pulls those states down, so it is put in. For each absorbing site a supercell is converged in r²SCAN at a cutoff of 450 eV, with the atoms held and one electron taken from that atom's 1s shell. With that density held, many more bands are found on a mesh at least as fine, and VASP sums the dipole transitions into the imaginary permittivity ε₂. It prints that multiplied by the factor CH_AMPLIFICATION, and the cross-section is σ = ωε₂V/c, with V the supercell's volume.

A transition's energy is the cost of making the hole, plus the empty level's own energy, which in a metal is counted from the Fermi level. That holds a constant of the absorber's PAW file, so only differences between crystals have meaning. The absorbing atom can have a fuller PAW file than the others, with its hole or without, so one supercell's energy and count of electrons can differ from one absorbing element to the next. The holes are made on sites that are picked to differ in the ground state's core levels and in neighbours, and each stands for the sites that are most like it in both. Quadrupole transitions, spin–orbit coupling, vibrations, multiplets and the hole's lifetime are left out.

Ordering of polymorph F3: F3-1, P21, 40 atoms, standing for orderings with 100% of the polymorph's weight at 300 K. Taken as metals: Au.

For reference, K2H6PbO6, PbO, KPbO2 and Au are relaxed in the same way and put through the same calculation. They made up the lowest mixture of competing phases at 0 K in the learned potential of the structure search. DFT may favour another mixture, so a sample that split could hold other phases, with other spectra.

### KH2Pb2AuO4, polymorph F3, ordering F3-1

Within 0.02 Å its space group is P21, and its cell of 40 atoms has these vectors in Å, which fix x, y and z: a₁ = (0.0000, -4.7865, 0.0000); a₂ = (-8.7812, 0.0000, -0.0356); a₃ = (0.6338, 0.0000, -15.2152). Each atom's number in VASP's tables for this cell (a supercell has its own), its site and its fractional coordinates are:

(This output is printed above, under “NMR shieldings of KH2Pb2AuO4, polymorph F3”.)

(This table is printed above, under “NMR shieldings of KH2Pb2AuO4, polymorph F3”.)

Its holes are made in a supercell of 80 atoms, in which a hole's images lie at least 9.6 Å away. The electron leaves the cell, whose charge a uniform background cancels.

With this electronic permittivity, from r²SCAN for independent particles, the images' energy is 0.342 eV.

```
  frequency dependent      REAL DIELECTRIC FUNCTION (independent particle, no local field effects) density-density
     E(ev)        X           Y           Z
  ------------------------------------------------
    0.000000    4.865852    5.139619    5.045550
```

Only the diagonal is shown and used.

A hole in O1's 1s shell, on a 2×2×1 mesh. The settings with the hole are below, and then the last cycles without it and with it.

(This output is printed above, under “Core-level photoemission of KH2Pb2AuO4, polymorph F3”.)

The transitions use 928 bands on a 3×3×2 mesh, and are amplified 10000 times. These are VASP's rows round the strongest, with the energy in eV on its own scale and ε₂ along xx, yy and zz, cut of the off-diagonal columns, which aren't used:

```
    519.799361866952      0.233878591123      0.325612506428      0.172032410421
    519.819592838389      0.272832510710      0.371364150417      0.201966249885
    519.839823809826      0.317581020434      0.436200443246      0.272603258024
    519.860054781264      0.381658428059      0.508489398881      0.356264130153
    519.880285752701      0.465540261932      0.580457378391      0.427484267541
    519.900516724138      0.535921152645      0.643476909031      0.469930631786
    519.920747695575      0.547121323074      0.675005063252      0.471290328282
    519.940978667013      0.488468476013      0.643718342700      0.429373898085
    519.961209638450      0.401891164936      0.537779879668      0.370305791935
    519.981440609887      0.349573268098      0.385955420314      0.347262196421
    520.001671581324      0.367080596955      0.247308392779      0.399373398473
    520.021902552762      0.435791438464      0.170801102008      0.498520684389
    520.042133524199      0.503069589886      0.159992625327      0.559913462925
```

In the strongest row the mean of xx, yy and zz is 0.564, so before any further broadening σ = 519.9 eV × (0.564/10000) × 1279 Å³/(ħc = 1973.3 eV Å) = 1.9 Mb, as 1 Å² is 100 Mb. The table's scale differs from the bands' by a constant, and on theirs that row is at 5.22 eV.

With the PAW file's arbitrary constant, the hole changes the energy by (-1820.066) − (-1689.873) = -130.193 eV, and the lowest empty level is at 3.780 eV. So on the scale with that constant, which isn't the photon's energy, the transitions begin at -126.413 eV. This site stands for O1.

A hole in O2's 1s shell, on a 2×2×1 mesh. The settings with the hole are below, and then the last cycles without it and with it.

(This output is printed above, under “Core-level photoemission of KH2Pb2AuO4, polymorph F3”.)

The transitions use 928 bands on a 3×3×2 mesh, and are amplified 10000 times. These are VASP's rows round the strongest, with the energy in eV on its own scale and ε₂ along xx, yy and zz, cut of the off-diagonal columns, which aren't used:

```
    518.417412871843      0.044866803060      0.000171634492      0.008108511002
    518.437760898076      0.197028914464      0.000781231850      0.035267527847
    518.458108924308      0.641942995838      0.002720820836      0.113633279682
    518.478456950541      1.566400406229      0.007541429900      0.273928157877
    518.498804976774      2.892205528557      0.017356138636      0.499531137834
    518.519153003007      4.080252971901      0.033926781697      0.696238059630
    518.539501029240      4.429394765675      0.055671458427      0.746945911812
    518.559849055473      3.710916422187      0.074212398757      0.618033813715
    518.580197081705      2.397274088459      0.078105562859      0.393301445078
    518.600545107938      1.193354106548      0.065037130890      0.192057704070
    518.620893134171      0.467620082124      0.047219931544      0.074521140003
    518.641241160404      0.173533094072      0.039645651711      0.033349812368
    518.661589186637      0.121268138813      0.045417288728      0.044468484022
```

In the strongest row the mean of xx, yy and zz is 1.74, so before any further broadening σ = 518.5 eV × (1.74/10000) × 1279 Å³/(ħc = 1973.3 eV Å) = 5.86 Mb, as 1 Å² is 100 Mb. The table's scale differs from the bands' by a constant, and on theirs that row is at 3.84 eV.

With the PAW file's arbitrary constant, the hole changes the energy by (-1819.467) − (-1689.873) = -129.594 eV, and the lowest empty level is at 3.807 eV. So on the scale with that constant, which isn't the photon's energy, the transitions begin at -125.787 eV. This site stands for O2, O6.

A hole in O3's 1s shell, on a 2×2×1 mesh. The settings with the hole are below, and then the last cycles without it and with it.

(This output is printed above, under “Core-level photoemission of KH2Pb2AuO4, polymorph F3”.)

The transitions use 928 bands on a 3×3×2 mesh, and are amplified 10000 times. These are VASP's rows round the strongest, with the energy in eV on its own scale and ε₂ along xx, yy and zz, cut of the off-diagonal columns, which aren't used:

```
    522.667427627672      0.184884922345      0.529120256173      0.154001513351
    522.688347677619      0.195726513080      0.505488717387      0.150191247559
    522.709267727566      0.213912256652      0.536759221051      0.152421328690
    522.730187777513      0.255985376139      0.654860783140      0.174150568189
    522.751107827460      0.327455361726      0.847616601169      0.220744112646
    522.772027877407      0.402404268608      1.021685525809      0.275072412304
    522.792947927354      0.430889057404      1.061894840014      0.302830490959
    522.813867977301      0.388886248708      0.947882563333      0.282982658580
    522.834788027248      0.311275823445      0.763162504899      0.231738918883
    522.855708077195      0.254952783765      0.595553549590      0.185840682025
    522.876628127141      0.240034167307      0.482900232133      0.166430826484
    522.897548177088      0.245437729941      0.433950496329      0.172555712097
    522.918468227035      0.246413897304      0.436996492833      0.198331871036
```

In the strongest row the mean of xx, yy and zz is 0.599, so before any further broadening σ = 522.8 eV × (0.599/10000) × 1279 Å³/(ħc = 1973.3 eV Å) = 2.03 Mb, as 1 Å² is 100 Mb. The table's scale differs from the bands' by a constant, and on theirs that row is at 8.09 eV.

With the PAW file's arbitrary constant, the hole changes the energy by (-1818.675) − (-1689.892) = -128.782 eV, and the lowest empty level is at 3.647 eV. So on the scale with that constant, which isn't the photon's energy, the transitions begin at -125.135 eV. This site stands for O3.

A hole in O5's 1s shell, on a 2×2×1 mesh. The settings with the hole are below, and then the last cycles without it and with it.

(This output is printed above, under “Core-level photoemission of KH2Pb2AuO4, polymorph F3”.)

The transitions use 928 bands on a 3×3×2 mesh, and are amplified 10000 times. These are VASP's rows round the strongest, with the energy in eV on its own scale and ε₂ along xx, yy and zz, cut of the off-diagonal columns, which aren't used:

```
    520.457849359348      1.168318129207      0.575776697145      0.185754741478
    520.478112915874      1.266653194772      0.421547767363      0.220366730590
    520.498376472401      1.223201218423      0.308951059157      0.243232059825
    520.518640028927      1.152436411096      0.275871292641      0.247046938965
    520.538903585454      1.172686222280      0.330246576026      0.247166202159
    520.559167141980      1.251289457410      0.439346123326      0.271787630991
    520.579430698507      1.237803633238      0.533499843129      0.326475175380
    520.599694255033      1.050535051931      0.551313176339      0.372670148041
    520.619957811560      0.778811199120      0.486569005629      0.359683635771
    520.640221368086      0.575705852159      0.385792198079      0.285244553941
    520.660484924613      0.511661969743      0.305250757904      0.203810645009
    520.680748481140      0.551795813105      0.265049392631      0.164604588157
    520.701012037666      0.608221931934      0.242251700536      0.163490372973
```

In the strongest row the mean of xx, yy and zz is 0.699, so before any further broadening σ = 520.6 eV × (0.699/10000) × 1279 Å³/(ħc = 1973.3 eV Å) = 2.36 Mb, as 1 Å² is 100 Mb. The table's scale differs from the bands' by a constant, and on theirs that row is at 5.88 eV.

With the PAW file's arbitrary constant, the hole changes the energy by (-1819.945) − (-1689.874) = -130.071 eV, and the lowest empty level is at 3.712 eV. So on the scale with that constant, which isn't the photon's energy, the transitions begin at -126.360 eV. This site stands for O5.

A hole in O7's 1s shell, on a 2×2×1 mesh. The settings with the hole are below, and then the last cycles without it and with it.

(This output is printed above, under “Core-level photoemission of KH2Pb2AuO4, polymorph F3”.)

The transitions use 928 bands on a 3×3×2 mesh, and are amplified 10000 times. These are VASP's rows round the strongest, with the energy in eV on its own scale and ε₂ along xx, yy and zz, cut of the off-diagonal columns, which aren't used:

```
    518.331319905321      0.255661110768      0.000111322604      0.355554349866
    518.352293546043      0.176424313979      0.000149821990      0.241390077511
    518.373267186765      0.133390819434      0.000439568809      0.192021433517
    518.394240827487      0.177612470783      0.001219567699      0.285951953679
    518.415214468209      0.340583494121      0.002530912407      0.571768933666
    518.436188108931      0.570337939429      0.003857082884      0.961043127743
    518.457161749653      0.719118654675      0.004345693195      1.206722428149
    518.478135390375      0.668656408020      0.003655304657      1.114942516760
    518.499109031097      0.459202867854      0.002316982245      0.759798412958
    518.520082671819      0.233950007421      0.001113939400      0.383727895095
    518.541056312541      0.088654839009      0.000406630851      0.144091339293
    518.562029953264      0.024958530143      0.000112135905      0.040212737298
    518.583003593986      0.005191977719      0.000023993762      0.008301658579
```

In the strongest row the mean of xx, yy and zz is 0.643, so before any further broadening σ = 518.5 eV × (0.643/10000) × 1279 Å³/(ħc = 1973.3 eV Å) = 2.16 Mb, as 1 Å² is 100 Mb. The table's scale differs from the bands' by a constant, and on theirs that row is at 3.75 eV.

With the PAW file's arbitrary constant, the hole changes the energy by (-1818.562) − (-1689.895) = -128.666 eV, and the lowest empty level is at 3.574 eV. So on the scale with that constant, which isn't the photon's energy, the transitions begin at -125.092 eV. This site stands for O7.

A hole in O8's 1s shell, on a 2×2×1 mesh. The settings with the hole are below, and then the last cycles without it and with it.

(This output is printed above, under “Core-level photoemission of KH2Pb2AuO4, polymorph F3”.)

The transitions use 928 bands on a 3×3×2 mesh, and are amplified 10000 times. These are VASP's rows round the strongest, with the energy in eV on its own scale and ε₂ along xx, yy and zz, cut of the off-diagonal columns, which aren't used:

```
    518.201116470171      0.031092600512      0.004159968585      0.023823920877
    518.222160708586      0.146696335644      0.019545766136      0.111917923771
    518.243204947002      0.498666711094      0.065941890292      0.378697831920
    518.264249185418      1.234556033077      0.161135232721      0.932886499035
    518.285293423833      2.262705675300      0.289154867897      1.700559785249
    518.306337662249      3.135504252025      0.388433267421      2.343107502135
    518.327381900665      3.351892560494      0.398990902208      2.491034334779
    518.348426139080      2.791088179432      0.318118783865      2.064632639665
    518.369470377496      1.798022337153      0.196949996458      1.325593092119
    518.390514615912      0.878866747961      0.093295339550      0.646601632122
    518.411558854327      0.318719989872      0.033083596698      0.234222051563
    518.432603092743      0.084176005338      0.008605379326      0.061824614980
    518.453647331159      0.015987719690      0.001620944754      0.011746695905
```

In the strongest row the mean of xx, yy and zz is 2.08, so before any further broadening σ = 518.3 eV × (2.08/10000) × 1279 Å³/(ħc = 1973.3 eV Å) = 6.99 Mb, as 1 Å² is 100 Mb. The table's scale differs from the bands' by a constant, and on theirs that row is at 3.62 eV.

With the PAW file's arbitrary constant, the hole changes the energy by (-1817.776) − (-1689.892) = -127.885 eV, and the lowest empty level is at 3.589 eV. So on the scale with that constant, which isn't the photon's energy, the transitions begin at -124.296 eV. This site stands for O4, O8.

A hole in K1's 1s shell, on a 2×2×1 mesh. The settings with the hole are below, and then the last cycles without it and with it.

```
ENCUT = 450
LREAL = Auto
NBANDS = 221
ISMEAR = 0
SIGMA = 0.03
NELECT = 418.0
METAGGA = R2SCAN
ICORELEVEL = 2
CLNT = 3
CLN = 1
CLL = 0
CLZ = 1

       N       E                     dE             d eps       ncg     rms          rms(c)
DAV:   8    -0.169240031131E+04    0.15991E-03   -0.26079E-03  2328   0.132E-01    0.112E-01
DAV:   9    -0.169240034902E+04   -0.37713E-04   -0.27084E-04  1376   0.445E-02
   1 F= -.16924003E+04 E0= -.16924003E+04  d E =-.918030E-15
the core state eigenenergies are
  49-  1s  -3552.9722  2s   -357.4730  2p   -284.4273

       N       E                     dE             d eps       ncg     rms          rms(c)
DAV:  16    -0.171003009724E+04   -0.13796E-03   -0.39059E-03  1944   0.148E-01    0.205E-01
DAV:  17    -0.171003002575E+04    0.71489E-04   -0.41256E-04  1696   0.635E-02
   1 F= -.17100300E+04 E0= -.17100300E+04  d E =-.121093E-15
```

The transitions use 928 bands on a 3×3×2 mesh, and are amplified 500000 times. These are VASP's rows round the strongest, with the energy in eV on its own scale and ε₂ along xx, yy and zz, cut of the off-diagonal columns, which aren't used:

```
   3534.923057493134      0.501334979810      0.232045718080      0.230323015520
   3534.947643346707      0.453246388955      0.244725885452      0.255955843123
   3534.972229200278      0.430424710546      0.238027377731      0.241273957177
   3534.996815053851      0.472244383794      0.215998568048      0.218150602722
   3535.021400907423      0.535181638696      0.234700808901      0.217078613680
   3535.045986760995      0.565185275321      0.309195230732      0.235795074415
   3535.070572614567      0.545105079266      0.370843768252      0.251143406802
   3535.095158468139      0.486913332427      0.378775055141      0.256467487279
   3535.119744321711      0.438245892529      0.376228821769      0.280354481217
   3535.144330175283      0.423293332620      0.385545926985      0.326406780051
   3535.168916028855      0.414330616392      0.374030090019      0.360910704260
   3535.193501882427      0.396071316754      0.331070453696      0.383035075491
   3535.218087735999      0.371705868802      0.292451211552      0.419640782770
```

In the strongest row the mean of xx, yy and zz is 0.389, so before any further broadening σ = 3535.1 eV × (0.389/500000) × 1279 Å³/(ħc = 1973.3 eV Å) = 0.178 Mb, as 1 Å² is 100 Mb. The table's scale differs from the bands' by a constant, and on theirs that row is at 10.86 eV.

With the PAW file's arbitrary constant, the hole changes the energy by (-1710.030) − (-1692.400) = -17.630 eV, and the lowest empty level is at 3.815 eV. So on the scale with that constant, which isn't the photon's energy, the transitions begin at -13.815 eV. This site stands for K1.

A hole in K2's 1s shell, on a 2×2×1 mesh. The settings with the hole are below, and then the last cycles without it and with it.

```
ENCUT = 450
LREAL = Auto
NBANDS = 221
ISMEAR = 0
SIGMA = 0.03
NELECT = 418.0
METAGGA = R2SCAN
ICORELEVEL = 2
CLNT = 3
CLN = 1
CLL = 0
CLZ = 1

       N       E                     dE             d eps       ncg     rms          rms(c)
DAV:   8    -0.169242401513E+04    0.14717E-03   -0.22197E-03  2288   0.122E-01    0.119E-01
DAV:   9    -0.169242406631E+04   -0.51182E-04   -0.32995E-04  1555   0.472E-02
   1 F= -.16924241E+04 E0= -.16924241E+04  d E =-.526453E-13
the core state eigenenergies are
  49-  1s  -3552.5131  2s   -357.0275  2p   -283.9804

       N       E                     dE             d eps       ncg     rms          rms(c)
DAV:  18    -0.171051247440E+04    0.28773E-03   -0.11232E-03  2512   0.129E-01    0.757E-02
DAV:  19    -0.171051247176E+04    0.26419E-05   -0.55693E-04  1720   0.604E-02
   1 F= -.17105125E+04 E0= -.17105125E+04  d E =-.150078E-12
```

The transitions use 928 bands on a 3×3×2 mesh, and are amplified 500000 times. These are VASP's rows round the strongest, with the energy in eV on its own scale and ε₂ along xx, yy and zz, cut of the off-diagonal columns, which aren't used:

```
   3534.755430165265      0.528619989359      0.201838587761      0.152035069936
   3534.779994690843      0.527857941688      0.241203591348      0.153568036948
   3534.804559216420      0.491758003029      0.258031870828      0.151352621208
   3534.829123741997      0.451921368702      0.261061064787      0.149125832551
   3534.853688267575      0.458170610132      0.296579689021      0.155719958678
   3534.878252793152      0.467363084499      0.364664390023      0.166541741452
   3534.902817318729      0.429483270876      0.395502134266      0.173793123574
   3534.927381844307      0.374866713132      0.352593208972      0.183120497298
   3534.951946369884      0.330925462322      0.284069596128      0.196682992651
   3534.976510895462      0.296219610414      0.251981794067      0.209598946879
   3535.001075421039      0.293675059915      0.274827738043      0.232518720075
   3535.025639946617      0.322245418032      0.317769160938      0.265550003444
   3535.050204472194      0.337901353546      0.332422347658      0.284318460653
```

In the strongest row the mean of xx, yy and zz is 0.333, so before any further broadening σ = 3534.9 eV × (0.333/500000) × 1279 Å³/(ħc = 1973.3 eV Å) = 0.153 Mb, as 1 Å² is 100 Mb. The table's scale differs from the bands' by a constant, and on theirs that row is at 10.69 eV.

With the PAW file's arbitrary constant, the hole changes the energy by (-1710.512) − (-1692.424) = -18.088 eV, and the lowest empty level is at 3.973 eV. So on the scale with that constant, which isn't the photon's energy, the transitions begin at -14.115 eV. This site stands for K2.

### K2H6PbO6, a competing phase

Within 0.02 Å its space group is R-3, and its cell of 15 atoms has these vectors in Å, which fix x, y and z: a₁ = (3.2885, 1.8986, 4.2522); a₂ = (-3.2885, 1.8986, 4.2522); a₃ = (0.0000, -3.7972, 4.2522). Each atom's number in VASP's tables for this cell (a supercell has its own), its site and its fractional coordinates are:

(This output is printed above, under “Field gradients at the nuclei of KH2Pb2AuO4, polymorph F3”.)

(This table is printed above, under “NMR shieldings of KH2Pb2AuO4, polymorph F3”.)

Its holes are made in a supercell of 60 atoms, in which a hole's images lie at least 8.7 Å away. The electron leaves the cell, whose charge a uniform background cancels.

With this electronic permittivity, from r²SCAN for independent particles, the images' energy is 0.780 eV.

(This output is printed above, under “Core-level photoemission of KH2Pb2AuO4, polymorph F3”.)

A hole in O1's 1s shell, on a 2×2×2 mesh. The settings with the hole are below, and then the last cycles without it and with it.

(This output is printed above, under “Core-level photoemission of KH2Pb2AuO4, polymorph F3”.)

The transitions use 480 bands on a 3×3×3 mesh, and are amplified 10000 times. These are VASP's rows round the strongest, with the energy in eV on its own scale and ε₂ along xx, yy and zz, cut of the off-diagonal columns, which aren't used:

```
    523.392683229031      0.316321705669      0.431703383112      1.111641455524
    523.413681175803      0.358583157754      0.475460683013      1.193308041324
    523.434679122574      0.406631769904      0.648141106564      1.599236221811
    523.455677069346      0.434089282197      0.939266078312      2.269542734400
    523.476675016117      0.460594568985      1.244434003068      2.905870162953
    523.497672962889      0.545790230229      1.430288620635      3.178864889736
    523.518670909661      0.749728398244      1.472308724390      3.054439422191
    523.539668856432      1.062351447872      1.435974984295      2.729527725407
    523.560666803204      1.353211860176      1.345238055953      2.328074485202
    523.581664749976      1.451633885509      1.183173578609      1.875061814430
    523.602662696747      1.313508951846      0.972097725930      1.415575177917
    523.623660643519      1.054765775350      0.773026630731      1.011463964228
    523.644658590290      0.820848903914      0.641640959058      0.718291484663
```

In the strongest row the mean of xx, yy and zz is 1.76, so before any further broadening σ = 523.5 eV × (1.76/10000) × 637 Å³/(ħc = 1973.3 eV Å) = 2.97 Mb, as 1 Å² is 100 Mb. The table's scale differs from the bands' by a constant, and on theirs that row is at 8.81 eV.

With the PAW file's arbitrary constant, the hole changes the energy by (-702.497) − (-575.689) = -126.808 eV, and the lowest empty level is at 0.753 eV. So on the scale with that constant, which isn't the photon's energy, the transitions begin at -126.055 eV. This site stands for O1.

A hole in K1's 1s shell, on a 2×2×2 mesh. The settings with the hole are below, and then the last cycles without it and with it.

```
ENCUT = 450
LREAL = Auto
NBANDS = 130
ISMEAR = 0
SIGMA = 0.03
NELECT = 242.0
METAGGA = R2SCAN
ICORELEVEL = 2
CLNT = 3
CLN = 1
CLL = 0
CLZ = 1

       N       E                     dE             d eps       ncg     rms          rms(c)
DAV:   6    -0.578212529595E+03   -0.11054E-04   -0.80450E-04  2504   0.129E-01    0.725E-02
DAV:   7    -0.578212573080E+03   -0.43485E-04   -0.40457E-04  1872   0.105E-01
   1 F= -.57821257E+03 E0= -.57821257E+03  d E =-.499548E-22
the core state eigenenergies are
  49-  1s  -3553.6259  2s   -358.1432  2p   -285.0959

       N       E                     dE             d eps       ncg     rms          rms(c)
DAV:  17    -0.595272004263E+03    0.94930E-04   -0.39352E-04  2126   0.720E-02    0.138E-01
DAV:  18    -0.595271981076E+03    0.23188E-04   -0.71855E-05  1280   0.410E-02
   1 F= -.59527198E+03 E0= -.59527198E+03  d E =-.123915E-30
```

The transitions use 496 bands on a 3×3×3 mesh, and are amplified 500000 times. These are VASP's rows round the strongest, with the energy in eV on its own scale and ε₂ along xx, yy and zz, cut of the off-diagonal columns, which aren't used:

```
   3531.173261566226      0.652025306771      0.686890202404      0.259534600951
   3531.197876858098      0.529144804173      0.513050394769      0.214903139925
   3531.222492149971      0.441095506142      0.389839516362      0.199515323382
   3531.247107441843      0.437998147597      0.420383957197      0.203632183844
   3531.271722733715      0.553311005118      0.641736301890      0.231412606560
   3531.296338025586      0.774338715324      0.995455492303      0.263796176878
   3531.320953317459      0.975893480521      1.275048020058      0.268537697876
   3531.345568609331      0.979075414273      1.250791505659      0.237826903874
   3531.370183901203      0.772971688282      0.944142754130      0.188414161894
   3531.394799193075      0.585448979674      0.647473372498      0.147043938780
   3531.419414484947      0.632098081882      0.583277751826      0.152516858036
   3531.444029776819      0.860012149214      0.677766114804      0.221644471559
   3531.468645068691      1.016156483635      0.724612089305      0.295606713787
```

In the strongest row the mean of xx, yy and zz is 0.84, so before any further broadening σ = 3531.3 eV × (0.84/500000) × 637 Å³/(ħc = 1973.3 eV Å) = 0.192 Mb, as 1 Å² is 100 Mb. The table's scale differs from the bands' by a constant, and on theirs that row is at 7.11 eV.

With the PAW file's arbitrary constant, the hole changes the energy by (-595.272) − (-578.213) = -17.059 eV, and the lowest empty level is at 1.357 eV. So on the scale with that constant, which isn't the photon's energy, the transitions begin at -15.703 eV. This site stands for K1.

### PbO, a competing phase

It has no runs with a core hole.

### KPbO2, a competing phase

Within 0.02 Å its space group is P-1, and its cell of 16 atoms has these vectors in Å, which fix x, y and z: a₁ = (6.3519, -0.0532, -0.0078); a₂ = (-1.8141, 6.7315, -0.0093); a₃ = (-0.5312, -3.6891, 6.4497). Each atom's number in VASP's tables for this cell (a supercell has its own), its site and its fractional coordinates are:

(This output is printed above, under “NMR shieldings of KH2Pb2AuO4, polymorph F3”.)

(This table is printed above, under “NMR shieldings of KH2Pb2AuO4, polymorph F3”.)

Its holes are made in a supercell of 64 atoms, in which a hole's images lie at least 10.1 Å away. The electron leaves the cell, whose charge a uniform background cancels.

With this electronic permittivity, from r²SCAN for independent particles, the images' energy is 0.409 eV.

(This output is printed above, under “Core-level photoemission of KH2Pb2AuO4, polymorph F3”.)

A hole in O2's 1s shell, on a 3×3×2 mesh. The settings with the hole are below, and then the last cycles without it and with it.

(This output is printed above, under “Core-level photoemission of KH2Pb2AuO4, polymorph F3”.)

The transitions use 800 bands on a 3×3×3 mesh, and are amplified 10000 times. These are VASP's rows round the strongest, with the energy in eV on its own scale and ε₂ along xx, yy and zz, cut of the off-diagonal columns, which aren't used:

```
    516.730798673855      0.017237714785      0.005861089664      0.089821434760
    516.750880217754      0.062179501078      0.021401778318      0.323441622609
    516.770961761652      0.170093688263      0.059513361125      0.882097999551
    516.791043305550      0.356567600900      0.127378671296      1.840969643371
    516.811124849449      0.581511559846      0.212974873977      2.986118043961
    516.831206393347      0.756488963598      0.284854694868      3.865224809995
    516.851287937246      0.818932558942      0.316900170060      4.177002700424
    516.871369481144      0.781256897979      0.308789480765      4.002559057724
    516.891451025043      0.683085566991      0.272919618610      3.532682879718
    516.911532568941      0.536190878695      0.214787703707      2.797907715376
    516.931614112839      0.353794503368      0.141686936561      1.855450434070
    516.951695656738      0.184331883690      0.073813947612      0.968077191165
    516.971777200636      0.072925997093      0.029220941359      0.382702470416
```

In the strongest row the mean of xx, yy and zz is 1.77, so before any further broadening σ = 516.9 eV × (1.77/10000) × 1099 Å³/(ħc = 1973.3 eV Å) = 5.1 Mb, as 1 Å² is 100 Mb. The table's scale differs from the bands' by a constant, and on theirs that row is at 2.15 eV.

With the PAW file's arbitrary constant, the hole changes the energy by (-1406.444) − (-1276.969) = -129.475 eV, and the lowest empty level is at 2.105 eV. So on the scale with that constant, which isn't the photon's energy, the transitions begin at -127.370 eV. This site stands for O2.

A hole in O3's 1s shell, on a 3×3×2 mesh. The settings with the hole are below, and then the last cycles without it and with it.

(This output is printed above, under “Core-level photoemission of KH2Pb2AuO4, polymorph F3”.)

The transitions use 800 bands on a 3×3×3 mesh, and are amplified 10000 times. These are VASP's rows round the strongest, with the energy in eV on its own scale and ε₂ along xx, yy and zz, cut of the off-diagonal columns, which aren't used:

```
    517.144080036593      0.715588665896      0.208328165439      0.003356065352
    517.164136031499      0.375458967412      0.240296067507      0.002133581249
    517.184192026405      0.196989325997      0.543194528411      0.002362226262
    517.204248021312      0.192320827738      1.285749312153      0.004864077919
    517.224304016218      0.304092672130      2.445408082375      0.009611137469
    517.244360011124      0.446356286870      3.647244775512      0.014837789285
    517.264416006031      0.535293448096      4.343612615612      0.017526473821
    517.284472000937      0.527063522875      4.231713422285      0.015969031038
    517.304527995843      0.432319872520      3.434898269676      0.011436830626
    517.324583990749      0.295790750066      2.331857301338      0.006624921024
    517.344639985656      0.166625581434      1.308515537986      0.003202902272
    517.364695980562      0.075725387407      0.594490392585      0.001314076959
    517.384751975468      0.027189615144      0.213863972807      0.000452456943
```

In the strongest row the mean of xx, yy and zz is 1.63, so before any further broadening σ = 517.3 eV × (1.63/10000) × 1099 Å³/(ħc = 1973.3 eV Å) = 4.7 Mb, as 1 Å² is 100 Mb. The table's scale differs from the bands' by a constant, and on theirs that row is at 2.56 eV.

With the PAW file's arbitrary constant, the hole changes the energy by (-1406.339) − (-1276.967) = -129.372 eV, and the lowest empty level is at 2.274 eV. So on the scale with that constant, which isn't the photon's energy, the transitions begin at -127.099 eV. This site stands for O3.

A hole in O4's 1s shell, on a 3×3×2 mesh. The settings with the hole are below, and then the last cycles without it and with it.

(This output is printed above, under “Core-level photoemission of KH2Pb2AuO4, polymorph F3”.)

The transitions use 800 bands on a 3×3×3 mesh, and are amplified 10000 times. These are VASP's rows round the strongest, with the energy in eV on its own scale and ε₂ along xx, yy and zz, cut of the off-diagonal columns, which aren't used:

```
    516.769530445263      0.032115474724      0.000497209499      0.106065420472
    516.789603922847      0.111240687913      0.001675438854      0.366264318602
    516.809677400431      0.289805809938      0.004225866656      0.950779746285
    516.829750878015      0.574995410748      0.008056985301      1.877329383898
    516.849824355599      0.887156846331      0.011758134291      2.872523004046
    516.869897833184      1.105448135382      0.013341411033      3.517503962193
    516.889971310768      1.185416796347      0.012003025754      3.639848492391
    516.910044788352      1.176688298915      0.008791677613      3.413151837382
    516.930118265936      1.104328577033      0.005443540869      3.011523467280
    516.950191743520      0.923632916468      0.002981528418      2.406301935168
    516.970265221104      0.633939269049      0.001482799754      1.609380210366
    516.990338698688      0.337241136176      0.000653707328      0.845388414333
    517.010412176272      0.134986189244      0.000240519149      0.336469512650
```

In the strongest row the mean of xx, yy and zz is 1.61, so before any further broadening σ = 516.9 eV × (1.61/10000) × 1099 Å³/(ħc = 1973.3 eV Å) = 4.64 Mb, as 1 Å² is 100 Mb. The table's scale differs from the bands' by a constant, and on theirs that row is at 2.19 eV.

With the PAW file's arbitrary constant, the hole changes the energy by (-1406.582) − (-1276.970) = -129.612 eV, and the lowest empty level is at 2.144 eV. So on the scale with that constant, which isn't the photon's energy, the transitions begin at -127.468 eV. This site stands for O1, O4.

A hole in K1's 1s shell, on a 3×3×2 mesh. The settings with the hole are below, and then the last cycles without it and with it.

```
ENCUT = 450
LREAL = Auto
NBANDS = 195
ISMEAR = 0
SIGMA = 0.03
NELECT = 370.0
METAGGA = R2SCAN
ICORELEVEL = 2
CLNT = 2
CLN = 1
CLL = 0
CLZ = 1

       N       E                     dE             d eps       ncg     rms          rms(c)
DAV:   7    -0.127954417097E+04    0.13606E-03   -0.17429E-03  4348   0.117E-01    0.198E-01
DAV:   8    -0.127954415951E+04    0.11467E-04   -0.24061E-04  3168   0.611E-02
   1 F= -.12795442E+04 E0= -.12795442E+04  d E =-.634295E-15
the core state eigenenergies are
  33-  1s  -3552.5561  2s   -357.0854  2p   -284.0368

       N       E                     dE             d eps       ncg     rms          rms(c)
DAV:  15    -0.129785053893E+04   -0.12831E-03   -0.13034E-03  4400   0.907E-02    0.158E-01
DAV:  16    -0.129785050410E+04    0.34838E-04   -0.10269E-04  2352   0.475E-02
   1 F= -.12978505E+04 E0= -.12978505E+04  d E =-.590947E-18
```

The transitions use 816 bands on a 3×3×3 mesh, and are amplified 500000 times. These are VASP's rows round the strongest, with the energy in eV on its own scale and ε₂ along xx, yy and zz, cut of the off-diagonal columns, which aren't used:

```
   3537.994045993853      0.305845844233      0.187815770821      0.760483277406
   3538.018518330512      0.306749723004      0.158900743736      0.775807158116
   3538.042990667171      0.290308407899      0.132140221655      0.702594820355
   3538.067463003830      0.280118129910      0.116043939769      0.659927251665
   3538.091935340488      0.292551145794      0.109620140328      0.727105586777
   3538.116407677147      0.314216497764      0.109522706859      0.867363914943
   3538.140880013806      0.324343391409      0.112500968446      0.955147600853
   3538.165352350464      0.314573029946      0.116157861556      0.873757618108
   3538.189824687123      0.298961563151      0.126790647866      0.698014056677
   3538.214297023781      0.287683267086      0.146198428595      0.584835254653
   3538.238769360440      0.271371679666      0.160805458649      0.542965582138
   3538.263241697099      0.257747453914      0.161418288060      0.537089020011
   3538.287714033757      0.263263609755      0.151852347598      0.574828931286
```

In the strongest row the mean of xx, yy and zz is 0.464, so before any further broadening σ = 3538.1 eV × (0.464/500000) × 1099 Å³/(ħc = 1973.3 eV Å) = 0.183 Mb, as 1 Å² is 100 Mb. The table's scale differs from the bands' by a constant, and on theirs that row is at 13.93 eV.

With the PAW file's arbitrary constant, the hole changes the energy by (-1297.851) − (-1279.544) = -18.306 eV, and the lowest empty level is at 2.667 eV. So on the scale with that constant, which isn't the photon's energy, the transitions begin at -15.639 eV. This site stands for K1.

A hole in K2's 1s shell, on a 3×3×2 mesh. The settings with the hole are below, and then the last cycles without it and with it.

```
ENCUT = 450
LREAL = Auto
NBANDS = 195
ISMEAR = 0
SIGMA = 0.03
NELECT = 370.0
METAGGA = R2SCAN
ICORELEVEL = 2
CLNT = 2
CLN = 1
CLL = 0
CLZ = 1

       N       E                     dE             d eps       ncg     rms          rms(c)
DAV:   7    -0.127953632953E+04    0.65328E-04   -0.20138E-03  4708   0.117E-01    0.208E-01
DAV:   8    -0.127953631361E+04    0.15920E-04   -0.18091E-04  2744   0.538E-02
   1 F= -.12795363E+04 E0= -.12795363E+04  d E =-.541939E-13
the core state eigenenergies are
  33-  1s  -3552.8735  2s   -357.3971  2p   -284.3490

       N       E                     dE             d eps       ncg     rms          rms(c)
DAV:  14    -0.129755443538E+04    0.17071E-03   -0.37843E-03  5352   0.172E-01    0.321E-01
DAV:  15    -0.129755442467E+04    0.10707E-04   -0.23373E-04  3168   0.426E-02
   1 F= -.12975544E+04 E0= -.12975544E+04  d E =-.100093E-12
```

The transitions use 816 bands on a 3×3×3 mesh, and are amplified 500000 times. These are VASP's rows round the strongest, with the energy in eV on its own scale and ε₂ along xx, yy and zz, cut of the off-diagonal columns, which aren't used:

```
   3538.919619104140      0.277785873654      0.257477971206      0.540260279117
   3538.944105839208      0.289497749880      0.273676310165      0.488714751839
   3538.968592574276      0.313872696065      0.293946757112      0.432025799637
   3538.993079309343      0.368653110403      0.308415083140      0.401762797628
   3539.017566044411      0.439435946273      0.325936670402      0.412445831473
   3539.042052779479      0.513682153881      0.368859621003      0.455480852983
   3539.066539514547      0.562522594907      0.410463281948      0.489875958736
   3539.091026249614      0.534563156859      0.394877013722      0.463752345354
   3539.115512984682      0.447332116415      0.326277167741      0.389808849489
   3539.139999719750      0.381151980567      0.260218902026      0.349186691956
   3539.164486454818      0.378631153265      0.230534669195      0.380463302862
   3539.188973189885      0.424940612505      0.231684088954      0.428999418949
   3539.213459924953      0.461066807062      0.232933674046      0.419449018259
```

In the strongest row the mean of xx, yy and zz is 0.488, so before any further broadening σ = 3539.1 eV × (0.488/500000) × 1099 Å³/(ħc = 1973.3 eV Å) = 0.192 Mb, as 1 Å² is 100 Mb. The table's scale differs from the bands' by a constant, and on theirs that row is at 14.86 eV.

With the PAW file's arbitrary constant, the hole changes the energy by (-1297.554) − (-1279.536) = -18.018 eV, and the lowest empty level is at 2.673 eV. So on the scale with that constant, which isn't the photon's energy, the transitions begin at -15.345 eV. This site stands for K2.

### Au, a competing phase

Within 0.02 Å its space group is Fm-3m, and its cell of 1 atom has these vectors in Å, which fix x, y and z: a₁ = (0.0000, 2.0514, 2.0514); a₂ = (2.0514, 0.0000, 2.0514); a₃ = (2.0514, 2.0514, 0.0000). Each atom's number in VASP's tables for this cell (a supercell has its own), its site and its fractional coordinates are:

```
  1 Au1   0.00000 0.00000 0.00000
```

| Site | Atoms in the cell | Neighbours (within 1.2 times either atom's nearest, as they are or scaled by covalent radii, with no atom but hydrogen between; a cation among anions lists only those) |
| --- | --- | --- |
| Au1 | 1 | 12 Au at 2.90 Å |

Its holes are made in a supercell of 27 atoms, in which a hole's images lie at least 8.7 Å away. It has no gap, so the electron stays in the cell, at the Fermi level.

### The spectra

Each is the mean over directions and sites, broadened by a Gaussian of 0.7 eV and a Lorentzian of 0.4 eV. Energies are counted from where the reference's curve first reaches half its greatest height. Two crystals' maxima need not be the same features. So the reference's whole curve is moved, in steps of 0.01 eV up to 4 either way, and scaled, until it fits the other best by least squares, leaving out the last 4 eV. The misfit is the root mean square of what is left, as a share of the curve's own, and the shift is given only where that is under 15%. Transitions are kept up to 20 eV above the lowest empty level, or until bands run out, so an edge with weak low states ends soon after its main peak. A charged cell's images would raise a tightly bound final state by their energy and lower a free one by as much, so they aren't corrected for. The error bar is the largest of the difference between two crystals' image energies, the fit's own uncertainty, taken as half the range of shifts whose misfit is within a tenth of the best, and the spectra's step of 0.05 eV. Au's edge in KH2Pb2AuO4 wasn't calculated. Pb's edge in KH2Pb2AuO4 wasn't calculated. O's edge in PbO has no result. In F3-1 these sites' edges stand in for their element's other sites: O1, O2, O3, O5, O7 and O8 (of 8 sites).

#### O

The curves' zero, the half height of K2H6PbO6's, lies at -121.69 eV on the scale with the file's constant. The cross-sections are in Mb per atom.

| Energy (eV) | KH2Pb2AuO4 (F3) | K2H6PbO6 | KPbO2 |
| --- | --- | --- | --- |
| -8.80 | 0.00223 | 0.00158 | 0.00687 |
| -8.55 | 0.00299 | 0.00185 | 0.00824 |
| -8.30 | 0.00376 | 0.00212 | 0.00987 |
| -8.05 | 0.00462 | 0.00241 | 0.012 |
| -7.80 | 0.00553 | 0.00274 | 0.0148 |
| -7.55 | 0.0065 | 0.00312 | 0.0187 |
| -7.30 | 0.00765 | 0.0036 | 0.0244 |
| -7.05 | 0.00901 | 0.00419 | 0.0336 |
| -6.80 | 0.0107 | 0.00494 | 0.0509 |
| -6.55 | 0.0127 | 0.00593 | 0.0897 |
| -6.30 | 0.0153 | 0.00727 | 0.179 |
| -6.05 | 0.0187 | 0.00955 | 0.337 |
| -5.80 | 0.0236 | 0.0129 | 0.503 |
| -5.55 | 0.0312 | 0.0175 | 0.567 |
| -5.30 | 0.0444 | 0.0257 | 0.521 |
| -5.05 | 0.0699 | 0.0426 | 0.442 |
| -4.80 | 0.118 | 0.0815 | 0.369 |
| -4.55 | 0.199 | 0.167 | 0.322 |
| -4.30 | 0.311 | 0.303 | 0.322 |
| -4.05 | 0.427 | 0.411 | 0.37 |
| -3.80 | 0.519 | 0.398 | 0.444 |
| -3.55 | 0.591 | 0.305 | 0.508 |
| -3.30 | 0.661 | 0.242 | 0.536 |
| -3.05 | 0.734 | 0.219 | 0.528 |
| -2.80 | 0.8 | 0.191 | 0.511 |
| -2.55 | 0.828 | 0.15 | 0.503 |
| -2.30 | 0.796 | 0.11 | 0.505 |
| -2.05 | 0.73 | 0.0812 | 0.513 |
| -1.80 | 0.667 | 0.067 | 0.521 |
| -1.55 | 0.622 | 0.0669 | 0.527 |
| -1.30 | 0.597 | 0.0804 | 0.534 |
| -1.05 | 0.586 | 0.116 | 0.542 |
| -0.80 | 0.587 | 0.198 | 0.559 |
| -0.55 | 0.601 | 0.354 | 0.596 |
| -0.30 | 0.627 | 0.549 | 0.649 |
| -0.05 | 0.658 | 0.681 | 0.702 |
| +0.20 | 0.684 | 0.739 | 0.738 |
| +0.45 | 0.696 | 0.831 | 0.744 |
| +0.70 | 0.695 | 0.992 | 0.716 |
| +0.95 | 0.692 | 1.16 | 0.669 |
| +1.20 | 0.703 | 1.3 | 0.627 |
| +1.45 | 0.723 | 1.36 | 0.603 |
| +1.70 | 0.74 | 1.34 | 0.6 |
| +1.95 | 0.752 | 1.25 | 0.618 |
| +2.20 | 0.764 | 1.17 | 0.657 |
| +2.45 | 0.773 | 1.12 | 0.709 |
| +2.70 | 0.781 | 1.1 | 0.758 |
| +2.95 | 0.792 | 1.11 | 0.788 |
| +3.20 | 0.795 | 1.19 | 0.795 |
| +3.45 | 0.766 | 1.3 | 0.784 |
| +3.70 | 0.716 | 1.35 | 0.759 |
| +3.95 | 0.672 | 1.29 | 0.724 |
| +4.20 | 0.647 | 1.15 | 0.682 |
| +4.45 | 0.629 | 1.03 | 0.634 |
| +4.70 | 0.619 | 0.966 | 0.575 |
| +4.95 | 0.618 | 0.913 | 0.511 |
| +5.20 | 0.618 | 0.845 | 0.45 |
| +5.45 | 0.606 | 0.784 | 0.395 |
| +5.70 | 0.579 | 0.752 | 0.35 |
| +5.95 | 0.542 | 0.735 | 0.322 |
| +6.20 | 0.506 | 0.707 | 0.307 |
| +6.45 | 0.477 | 0.662 | 0.302 |
| +6.70 | 0.454 | 0.608 | 0.302 |
| +6.95 | 0.439 | 0.549 | 0.306 |
| +7.20 | 0.427 | 0.489 | 0.314 |
| +7.45 | 0.414 | 0.432 | 0.324 |
| +7.70 | 0.4 | 0.383 | 0.337 |
| +7.95 | 0.387 | 0.342 | 0.346 |
| +8.20 | 0.378 | 0.31 | 0.347 |
| +8.45 | 0.37 | 0.288 | 0.341 |
| +8.70 | 0.363 | 0.276 | 0.328 |
| +8.95 | 0.357 | 0.271 | 0.314 |
| +9.20 | 0.351 | 0.264 | 0.302 |
| +9.45 | 0.348 | 0.251 | 0.292 |
| +9.70 | 0.348 | 0.233 | 0.285 |
| +9.95 | 0.348 | 0.221 | 0.283 |
| +10.20 | 0.349 | 0.221 | 0.289 |
| +10.45 | 0.352 | 0.227 | 0.301 |
| +10.70 | 0.354 | 0.224 | 0.315 |
| +10.95 | 0.356 | 0.216 | 0.321 |
| +11.20 | 0.359 | 0.212 | 0.315 |
| +11.45 | 0.367 | 0.217 | 0.305 |
| +11.70 | 0.377 | 0.229 | 0.299 |
| +11.95 | 0.388 | 0.245 | 0.301 |
| +12.20 | 0.394 | 0.259 | 0.309 |
| +12.45 | 0.399 | 0.265 | 0.321 |
| +12.70 | 0.403 | 0.268 | 0.337 |
| +12.95 | 0.41 | 0.268 | 0.359 |
| +13.20 | 0.416 | 0.264 |  |
| +13.45 | 0.42 | 0.263 |  |
| +13.70 | 0.424 | 0.276 |  |
| +13.95 | 0.43 | 0.304 |  |
| +14.20 |  | 0.337 |  |
| +14.45 |  | 0.365 |  |

#### K

The curves' zero, the half height of K2H6PbO6's, lies at -10.98 eV on the scale with the file's constant. The cross-sections are in Mb per atom.

| Energy (eV) | KH2Pb2AuO4 (F3) | K2H6PbO6 | KPbO2 |
| --- | --- | --- | --- |
| -7.70 | 0 | 0 | 0 |
| -7.45 | 0 | 0 | 0.000128 |
| -7.20 | 0.000124 | 0 | 0.000163 |
| -6.95 | 0.000155 | 0 | 0.0002 |
| -6.70 | 0.000186 | 0 | 0.00024 |
| -6.45 | 0.00022 | 0 | 0.000289 |
| -6.20 | 0.000259 | 0 | 0.000357 |
| -5.95 | 0.00031 | 0 | 0.000438 |
| -5.70 | 0.000372 | 0.000114 | 0.000534 |
| -5.45 | 0.000449 | 0.000181 | 0.000673 |
| -5.20 | 0.000541 | 0.000258 | 0.000897 |
| -4.95 | 0.000658 | 0.000373 | 0.00131 |
| -4.70 | 0.000806 | 0.000554 | 0.00203 |
| -4.45 | 0.001 | 0.000798 | 0.00311 |
| -4.20 | 0.00129 | 0.00112 | 0.0043 |
| -3.95 | 0.00175 | 0.00152 | 0.00528 |
| -3.70 | 0.00259 | 0.00193 | 0.006 |
| -3.45 | 0.00431 | 0.00218 | 0.00679 |
| -3.20 | 0.00754 | 0.00216 | 0.00828 |
| -2.95 | 0.0123 | 0.00204 | 0.0114 |
| -2.70 | 0.0175 | 0.00205 | 0.0167 |
| -2.45 | 0.022 | 0.00242 | 0.0233 |
| -2.20 | 0.026 | 0.00335 | 0.0301 |
| -1.95 | 0.0303 | 0.00492 | 0.0356 |
| -1.70 | 0.0338 | 0.00677 | 0.0386 |
| -1.45 | 0.0347 | 0.0084 | 0.0385 |
| -1.20 | 0.0333 | 0.00968 | 0.0368 |
| -0.95 | 0.0312 | 0.0111 | 0.0362 |
| -0.70 | 0.0302 | 0.0146 | 0.038 |
| -0.45 | 0.0314 | 0.0236 | 0.041 |
| -0.20 | 0.0348 | 0.0404 | 0.0424 |
| +0.05 | 0.039 | 0.0611 | 0.0421 |
| +0.30 | 0.0424 | 0.0776 | 0.0432 |
| +0.55 | 0.0447 | 0.0874 | 0.0473 |
| +0.80 | 0.0464 | 0.0933 | 0.0526 |
| +1.05 | 0.0482 | 0.0954 | 0.0569 |
| +1.30 | 0.0503 | 0.0924 | 0.0595 |
| +1.55 | 0.0527 | 0.0872 | 0.0605 |
| +1.80 | 0.0552 | 0.0836 | 0.0597 |
| +2.05 | 0.058 | 0.0805 | 0.0574 |
| +2.30 | 0.0626 | 0.0764 | 0.055 |
| +2.55 | 0.0708 | 0.0725 | 0.0542 |
| +2.80 | 0.0829 | 0.0709 | 0.0554 |
| +3.05 | 0.0968 | 0.0718 | 0.0581 |
| +3.30 | 0.109 | 0.0741 | 0.0613 |
| +3.55 | 0.117 | 0.0764 | 0.0633 |
| +3.80 | 0.119 | 0.0778 | 0.0631 |
| +4.05 | 0.118 | 0.0796 | 0.0613 |
| +4.30 | 0.115 | 0.0835 | 0.0595 |
| +4.55 | 0.111 | 0.0897 | 0.0589 |
| +4.80 | 0.107 | 0.0958 | 0.0598 |
| +5.05 | 0.101 | 0.0999 | 0.0627 |
| +5.30 | 0.0949 | 0.103 | 0.0685 |
| +5.55 | 0.089 | 0.105 | 0.0774 |
| +5.80 | 0.0839 | 0.106 | 0.0883 |
| +6.05 | 0.0785 | 0.107 | 0.0991 |
| +6.30 | 0.073 | 0.103 | 0.108 |
| +6.55 | 0.0685 | 0.0931 | 0.112 |
| +6.80 | 0.0658 | 0.083 | 0.111 |
| +7.05 | 0.0642 | 0.0789 | 0.107 |
| +7.30 | 0.0627 | 0.0815 | 0.104 |
| +7.55 | 0.0613 | 0.087 | 0.104 |
| +7.80 | 0.06 | 0.0906 | 0.105 |
| +8.05 | 0.0591 | 0.0885 | 0.105 |
| +8.30 | 0.0589 | 0.0807 | 0.103 |
| +8.55 | 0.0593 | 0.0712 | 0.102 |
| +8.80 | 0.0597 | 0.0641 | 0.0995 |
| +9.05 | 0.0592 | 0.0606 | 0.0971 |
| +9.30 | 0.0581 | 0.0591 | 0.0931 |
| +9.55 | 0.0571 | 0.057 | 0.086 |
| +9.80 | 0.0568 | 0.0544 | 0.0775 |
| +10.05 | 0.0569 | 0.0538 | 0.0702 |
| +10.30 | 0.057 | 0.0557 | 0.0651 |
| +10.55 | 0.0571 | 0.058 | 0.0611 |
| +10.80 | 0.0571 | 0.0584 | 0.0577 |
| +11.05 | 0.0563 | 0.0569 | 0.0555 |
| +11.30 | 0.0547 | 0.0541 | 0.0549 |
| +11.55 | 0.0531 | 0.051 | 0.0555 |
| +11.80 | 0.052 | 0.0485 | 0.0562 |
| +12.05 | 0.052 | 0.0472 | 0.0565 |
| +12.30 | 0.0528 | 0.0468 | 0.056 |
| +12.55 | 0.0542 | 0.0465 | 0.0548 |
| +12.80 | 0.0558 | 0.0463 | 0.0527 |
| +13.05 | 0.0571 | 0.046 | 0.0503 |
| +13.30 | 0.0574 | 0.0457 | 0.0486 |
| +13.55 | 0.0569 | 0.047 | 0.0482 |
| +13.80 | 0.0565 | 0.0499 | 0.0485 |
| +14.05 | 0.0566 | 0.0525 | 0.0487 |
| +14.30 | 0.0569 |  |  |
| +14.55 | 0.0565 |  |  |
| +14.80 | 0.0552 |  |  |
| +15.05 | 0.0538 |  |  |
| +15.30 | 0.0532 |  |  |
| +15.55 | 0.0529 |  |  |

| Element | Phase | Reference | Up to five most prominent maxima, in eV (height in Mb) | Misfit to the reference (%) | Shift that aligns them (eV) |
| --- | --- | --- | --- | --- | --- |
| O | KH2Pb2AuO4 (F3) | K2H6PbO6 | -2.5 (0.828), +3.1 (0.796) | 43.9 | shapes differ |
| O | K2H6PbO6 | K2H6PbO6 | -3.9 (0.422), +1.5 (1.37), +3.7 (1.35) | the reference |  |
| O | KPbO2 | K2H6PbO6 | -5.5 (0.567), -3.2 (0.536), +0.3 (0.745), +3.1 (0.796), +8.1 (0.348) | 40.4 | shapes differ |
| K | KH2Pb2AuO4 (F3) | K2H6PbO6 | -1.5 (0.0348), +3.8 (0.119), +13.2 (0.0574) | 30.1 | shapes differ |
| K | K2H6PbO6 | K2H6PbO6 | +1.0 (0.0954), +6.0 (0.107), +7.8 (0.0907), +10.7 (0.0585) | the reference |  |
| K | KPbO2 | K2H6PbO6 | +1.5 (0.0605), +3.6 (0.0635), +6.6 (0.112) | 30.2 | shapes differ |

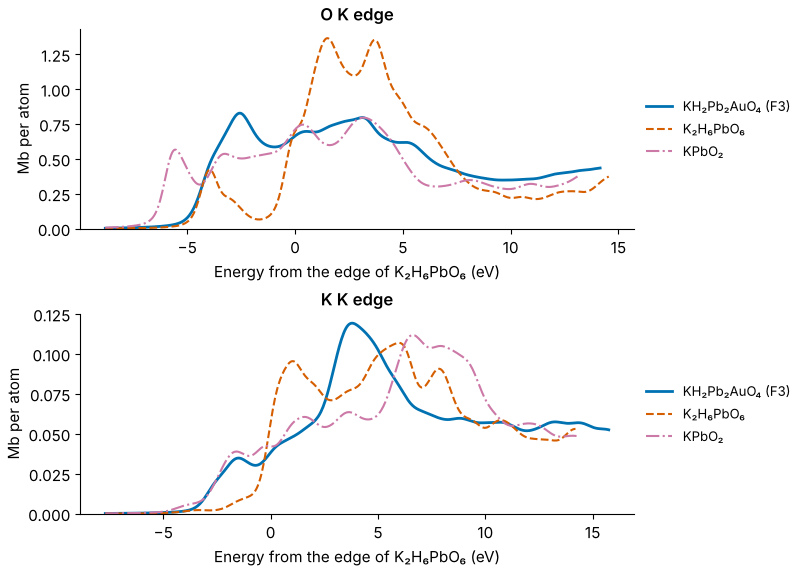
The K edges of a powder of KH2Pb2AuO4 (F3) and of its competing phases, with a whole core hole, in r²SCAN. Lines are broadened by a Gaussian of 0.7 eV and a Lorentzian of 0.4 eV. The hole's lifetime isn't included, and would blur a heavy element's edge much more.

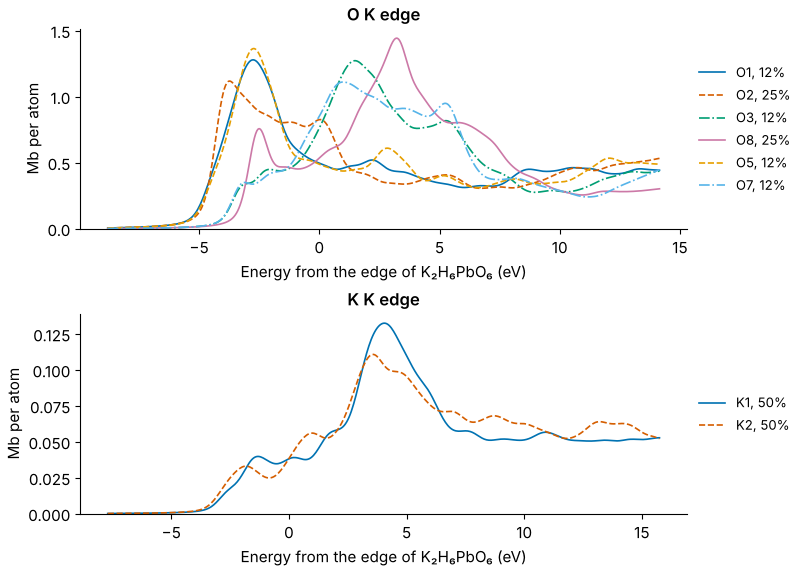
The K edges of single sites of KH2Pb2AuO4 (F3-1), each with the share of the element's atoms that it stands for.

### Wall times

Each is the whole time from the start to the converged result. Like runs can differ several times over from one machine to another.

```
VASP, r²SCAN, ground state, a hole in O1's 1s and its K edge, KH2Pb2AuO4 (F3-1), 80 atoms, 450 eV, 2×2×1 k-points, then 928 bands on 3×3×2: 25.3 min on 16 virtual CPU cores (AMD EPYC)
VASP, r²SCAN, ground state, a hole in O2's 1s and its K edge, KH2Pb2AuO4 (F3-1), 80 atoms, 450 eV, 2×2×1 k-points, then 928 bands on 3×3×2: 17.7 min on 16 virtual CPU cores (Intel(R) Xeon(R) Processor)
VASP, r²SCAN, ground state, a hole in O3's 1s and its K edge, KH2Pb2AuO4 (F3-1), 80 atoms, 450 eV, 2×2×1 k-points, then 928 bands on 3×3×2: 13.2 min on 16 virtual CPU cores (AMD EPYC)
VASP, r²SCAN, ground state, a hole in O5's 1s and its K edge, KH2Pb2AuO4 (F3-1), 80 atoms, 450 eV, 2×2×1 k-points, then 928 bands on 3×3×2: 51.3 min on 16 virtual CPU cores (Intel(R) Xeon(R) Processor @ 2.80GHz)
VASP, r²SCAN, ground state, a hole in O7's 1s and its K edge, KH2Pb2AuO4 (F3-1), 80 atoms, 450 eV, 2×2×1 k-points, then 928 bands on 3×3×2: 17.9 min on 16 virtual CPU cores (AMD EPYC)
VASP, r²SCAN, ground state, a hole in O8's 1s and its K edge, KH2Pb2AuO4 (F3-1), 80 atoms, 450 eV, 2×2×1 k-points, then 928 bands on 3×3×2: 27.1 min on 16 virtual CPU cores (AMD EPYC)
VASP, r²SCAN, ground state, a hole in K1's 1s and its K edge, KH2Pb2AuO4 (F3-1), 80 atoms, 450 eV, 2×2×1 k-points, then 928 bands on 3×3×2: 10.5 min on 16 virtual CPU cores (AMD EPYC)
VASP, r²SCAN, ground state, a hole in K2's 1s and its K edge, KH2Pb2AuO4 (F3-1), 80 atoms, 450 eV, 2×2×1 k-points, then 928 bands on 3×3×2: 19.2 min on 16 virtual CPU cores (Intel(R) Xeon(R) Processor)
VASP, r²SCAN, ground state, a hole in O1's 1s and its K edge, K2H6PbO6, 60 atoms, 450 eV, 2×2×2 k-points, then 480 bands on 3×3×3: 4.1 min on 16 virtual CPU cores (AMD EPYC)
VASP, r²SCAN, ground state, a hole in K1's 1s and its K edge, K2H6PbO6, 60 atoms, 450 eV, 2×2×2 k-points, then 496 bands on 3×3×3: 12.6 min on 16 virtual CPU cores (AMD EPYC)
VASP, r²SCAN, ground state, a hole in O2's 1s and its K edge, KPbO2, 64 atoms, 450 eV, 3×3×2 k-points, then 800 bands on 3×3×3: 25.2 min on 16 virtual CPU cores (AMD EPYC)
VASP, r²SCAN, ground state, a hole in O3's 1s and its K edge, KPbO2, 64 atoms, 450 eV, 3×3×2 k-points, then 800 bands on 3×3×3: 29.8 min on 16 virtual CPU cores (Intel(R) Xeon(R) Processor @ 2.80GHz)
VASP, r²SCAN, ground state, a hole in O4's 1s and its K edge, KPbO2, 64 atoms, 450 eV, 3×3×2 k-points, then 800 bands on 3×3×3: 16.0 min on 16 virtual CPU cores (AMD EPYC)
VASP, r²SCAN, ground state, a hole in K1's 1s and its K edge, KPbO2, 64 atoms, 450 eV, 3×3×2 k-points, then 816 bands on 3×3×3: 34.0 min on 16 virtual CPU cores (AMD EPYC)
VASP, r²SCAN, ground state, a hole in K2's 1s and its K edge, KPbO2, 64 atoms, 450 eV, 3×3×2 k-points, then 816 bands on 3×3×3: 34.4 min on 16 virtual CPU cores (AMD EPYC)
```

## Band edges against the vacuum of KH₂Pb₂AuO₄, polymorph F3

### Set-up

The slabs are cut from polymorph F3, in its state F3-1, as DFT relaxed it. The slabs are those of the surface energies, with the same indices.

A crystal's levels have no zero of their own, so a slab ties them to the vacuum. A thin slab's own levels are moved by its faces and by confinement, so the crystal's edges are carried into it instead, by the potential at the cores of the atoms in its middle. The ionisation energy runs from the valence top to the vacuum, and the electron affinity from the conduction bottom. Both depend on the face, through its dipole.

### The crystal

In r²SCAN+rVV10 on a 5×3×2 mesh, VASP printed the potential at each atom's core, and the levels at the k-points of the two edges:

```
 average (electrostatic) potential at core
       1 -36.1839       2 -35.9179       3 -36.1839       4 -35.9179       5 -36.2303
       6 -36.2081       7 -36.2303       8 -36.2080       9-120.4191      10-120.9152
      11-120.4191      12-120.9152      13-120.7991      14-121.5268      15-120.7991
      16-121.5268      17-120.5332      18-120.9071      19-120.5332      20-120.9071
      21-120.8430      22-121.6027      23-120.8430      24-121.6027      25 -83.4980
      26 -83.4980      27 -83.0916      28 -83.0916      29 -96.4820      30 -96.4820
      31 -96.5020      32 -96.5020      33 -57.6958      34 -57.6904      35 -57.6958
      36 -57.6904      37 -57.6884      38 -57.7929      39 -57.6884      40 -57.7929

 k-point    10 :       0.0000    0.3333    0.5000
  band No.  band energies     occupation 
    170       1.7406      2.00000
    171       2.0796      2.00000
    172       2.3503      2.00000
    173       5.3775      0.00000
    174       5.5847      0.00000
    175       5.7169      0.00000

 k-point     3 :       0.4000    0.0000    0.0000
  band No.  band energies     occupation 
    170       1.8850      2.00000
    171       1.9945      2.00000
    172       2.0151      2.00000
    173       4.6980      0.00000
    174       4.7740      0.00000
    175       4.9215      0.00000
```

The highest filled level is 2.350 eV and the lowest empty one 4.698, on the crystal's own zero. The band structure of this state, which has more k-points and is given with its DFT results, found its top 0.000 eV above the mesh's, so at 2.350 eV, and a gap of 2.351.

### The (001) face

The slab has 40 atoms in 1 repeat of the crystal, and as cut is 15.5 Å thick. No thicker one was run in DFT.

This is VASP's electrostatic energy of an electron, averaged over planes, on the slab's own zero. Each pair is a height above the slab's middle in Å and the energy in eV.

```
−15.02 3.322; −14.52 3.322; −14.02 3.323; −13.52 3.323; −13.02 3.323; −12.52 3.323; −12.02 3.323; −11.52 3.324; −11.02 3.324; −10.52 3.324; −10.02 3.323; −9.52 3.316; −9.02 3.281; −8.52 3.087; −8.02 3.083; −7.52 1.308; −7.02 −0.119; −6.52 −2.977; −6.02 −5.997; −5.52 −6.110; −5.02 −2.861; −4.52 −2.665; −4.02 −4.262; −3.52 −4.653; −3.02 −2.981; −2.52 −1.934; −2.02 −4.679; −1.52 −5.873; −1.02 −4.386; −0.52 −1.199; −0.02 −1.583; 0.48 −3.245; 0.98 −3.088; 1.48 −3.656; 1.98 −4.582; 2.48 −5.064; 2.98 −2.698; 3.48 −3.483; 3.98 −4.451; 4.48 −4.003; 4.98 −3.156; 5.48 −4.662; 5.98 −4.454; 6.48 −4.008; 6.98 −2.931; 7.48 −0.158; 7.98 2.904; 8.48 3.182; 8.98 3.454; 9.48 3.510; 9.98 3.520; 10.48 3.522; 10.98 3.522; 11.48 3.522; 11.98 3.521; 12.48 3.521; 12.98 3.520; 13.48 3.520; 13.98 3.520; 14.48 3.520; 14.98 3.520
```

The vacuum level, read 1.5 Å from the cell's edge, is 3.323 eV below the slab and 3.520 above it. It changes by 0.000 eV over the next 0.7 Å inward.

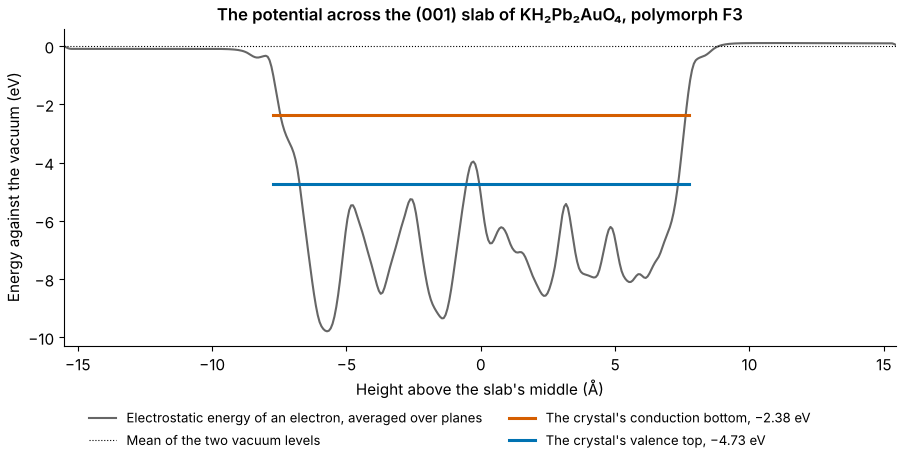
The potential across the (001) slab in r²SCAN+rVV10, with the crystal's band edges placed on it.

VASP printed the potential at each atom's core, and the levels at the k-points of the slab's highest filled one and its lowest empty one:

```
 average (electrostatic) potential at core
       1 -40.0220       2 -39.6491       3 -39.6473       4 -39.8757       5 -39.8351
       6 -39.8943       7 -40.3177       8 -39.9515       9-124.7783      10-124.4397
      11-124.4187      12-124.1211      13-124.0137      14-124.4542      15-124.5182
      16-125.1696      17-125.2556      18-124.4826      19-124.5237      20-124.1276
      21-124.2008      22-124.6696      23-124.4148      24-124.7383      25 -87.0680
      26 -87.1956      27 -86.9586      28 -86.3993      29 -99.7049      30-100.1101
      31-100.1196      32 -99.6964      33 -61.3378      34 -61.3329      35 -61.3396
      36 -61.3101      37 -61.2897      38 -61.4109      39 -61.4084      40 -61.3690

 k-point     4 :       0.0000    0.5000    0.0000
  band No.  band energies     occupation 
    170      -1.8902      2.00000
    171      -1.4894      2.00000
    172      -1.3157      2.00000
    173       1.8597      0.00000
    174       2.1427      0.00000
    175       2.2129      0.00000

 k-point     3 :       0.5000    0.0000    0.0000
  band No.  band energies     occupation 
    170      -1.6295      2.00000
    171      -1.6273      2.00000
    172      -1.6205      2.00000
    173       1.1219      0.00000
    174       1.2114      0.00000
    175       1.4389      0.00000
```

The potential at each atom's core, in eV, is compared with that at the same site of the crystal. The atoms marked as inner give the shift between the two zeros, and the others show how far the face's influence reaches.

| Atom | Height (Å) | In the slab | In the crystal | Shift | Inner |
| --- | --- | --- | --- | --- | --- |
| H 1 | −8.28 | −40.022 | −36.184 | −3.838 |  |
| O 9 | −7.34 | −124.778 | −121.603 | −3.176 |  |
| Au 29 | −6.39 | −99.705 | −96.482 | −3.223 |  |
| K 25 | −5.74 | −87.068 | −83.498 | −3.570 |  |
| Pb 33 | −5.73 | −61.338 | −57.696 | −3.642 |  |
| O 10 | −5.31 | −124.440 | −120.915 | −3.525 |  |
| O 11 | −4.42 | −124.419 | −120.799 | −3.620 |  |
| Pb 34 | −4.29 | −61.333 | −57.690 | −3.643 |  |
| H 2 | −3.98 | −39.649 | −35.918 | −3.731 |  |
| O 12 | −3.88 | −124.121 | −120.419 | −3.702 |  |
| O 13 | −3.54 | −124.014 | −120.419 | −3.595 |  |
| H 3 | −3.38 | −39.647 | −35.918 | −3.729 |  |
| Pb 35 | −3.13 | −61.340 | −57.690 | −3.649 |  |
| O 14 | −2.99 | −124.454 | −120.799 | −3.655 |  |
| O 15 | −2.09 | −124.518 | −120.915 | −3.603 | yes |
| Pb 36 | −1.69 | −61.310 | −57.696 | −3.614 | yes |
| K 26 | −1.53 | −87.196 | −83.498 | −3.698 | yes |
| Au 30 | −0.88 | −100.110 | −96.482 | −3.628 | yes |
| O 16 | 0.14 | −125.170 | −121.527 | −3.643 | yes |
| H 4 | 0.16 | −39.876 | −36.230 | −3.645 | yes |
| H 5 | 0.37 | −39.835 | −36.184 | −3.651 | yes |
| O 17 | 0.40 | −125.256 | −121.603 | −3.653 | yes |
| Au 31 | 1.12 | −100.120 | −96.502 | −3.618 | yes |
| Pb 37 | 1.57 | −61.290 | −57.688 | −3.601 | yes |
| H 6 | 1.89 | −39.894 | −36.208 | −3.686 | yes |
| O 18 | 2.07 | −124.483 | −120.907 | −3.576 | yes |
| K 27 | 2.56 | −86.959 | −83.092 | −3.867 | yes |
| O 19 | 2.65 | −124.524 | −120.843 | −3.681 | yes |
| O 20 | 3.64 | −124.128 | −120.533 | −3.594 |  |
| Pb 38 | 3.70 | −61.411 | −57.793 | −3.618 |  |
| Pb 39 | 4.31 | −61.408 | −57.793 | −3.615 |  |
| O 21 | 4.35 | −124.201 | −120.533 | −3.668 |  |
| K 28 | 5.26 | −86.399 | −83.092 | −3.308 |  |
| O 22 | 5.42 | −124.670 | −120.843 | −3.827 |  |
| O 23 | 5.93 | −124.415 | −120.907 | −3.508 |  |
| H 7 | 6.17 | −40.318 | −36.208 | −4.110 |  |
| Pb 40 | 6.45 | −61.369 | −57.688 | −3.681 |  |
| Au 32 | 6.69 | −99.696 | −96.502 | −3.194 |  |
| O 24 | 7.35 | −124.738 | −121.527 | −3.212 |  |
| H 8 | 8.28 | −39.952 | −36.230 | −3.721 |  |

The 14 inner atoms' mean shift is −3.655 eV, with a scatter of 0.063 about a slope that, if it went on, would drop 0.12 eV from the middle to a side.

So the crystal's valence top lies at 2.350 + (−3.655) = −1.305 eV on the slab's zero. The ionisation energy is 3.421 − (−1.305) = 4.726 eV, as the mean of 4.63 below and 4.82 above. The electron affinity is that less the gap, 4.726 − 2.351 = 2.375 eV.

To test the mesh, the slab's starting geometry is run on 4×2×1 and on 5×3×1. The cores' potentials and the planar averages, on each in turn:

```
 average (electrostatic) potential at core
       1 -40.0006       2 -39.6252       3 -39.5904       4 -39.8898       5 -39.8479
       6 -39.9024       7 -40.3236       8 -39.9748       9-124.7472      10-124.4292
      11-124.4159      12-124.0817      13-123.9953      14-124.4259      15-124.5272
      16-125.1870      17-125.2676      18-124.4997      19-124.5315      20-124.1427
      21-124.2114      22-124.6688      23-124.4353      24-124.7416      25 -87.1112
      26 -87.2274      27 -86.9942      28 -86.4631      29 -99.6795      30-100.1150
      31-100.1357      32 -99.7187      33 -61.3259      34 -61.3344      35 -61.3267
      36 -61.3237      37 -61.3062      38 -61.4177      39 -61.4270      40 -61.3708

−14.02 3.333; −12.52 3.334; −11.02 3.337; −9.52 3.330; −8.02 3.077; −6.52 −3.352; −5.02 −2.388; −3.52 −4.558; −2.02 −4.608; −0.52 −1.214; 0.98 −3.103; 2.48 −5.058; 3.98 −4.391; 5.48 −4.737; 6.98 −2.919; 8.48 3.159; 9.98 3.522; 11.48 3.520; 12.98 3.516; 14.48 3.513

 average (electrostatic) potential at core
       1 -40.0016       2 -39.6265       3 -39.5914       4 -39.8900       5 -39.8481
       6 -39.9028       7 -40.3241       8 -39.9750       9-124.7487      10-124.4294
      11-124.4184      12-124.0849      13-123.9987      14-124.4277      15-124.5244
      16-125.1872      17-125.2679      18-124.4976      19-124.5322      20-124.1453
      21-124.2133      22-124.6698      23-124.4342      24-124.7425      25 -87.1116
      26 -87.2271      27 -86.9941      28 -86.4631      29 -99.6822      30-100.1161
      31-100.1366      32 -99.7204      33 -61.3268      34 -61.3339      35 -61.3265
      36 -61.3232      37 -61.3058      38 -61.4174      39 -61.4263      40 -61.3713

−14.02 3.332; −12.52 3.334; −11.02 3.336; −9.52 3.330; −8.02 3.077; −6.52 −3.352; −5.02 −2.388; −3.52 −4.558; −2.02 −4.607; −0.52 −1.214; 0.98 −3.103; 2.48 −5.057; 3.98 −4.391; 5.48 −4.737; 6.98 −2.919; 8.48 3.160; 9.98 3.523; 11.48 3.520; 12.98 3.516; 14.48 3.514
```

The vacuum level less the inner cores' mean is 3.423 − (−88.625) = 92.048 eV on the first, and 3.423 − (−88.625) = 92.048 on the second.

At each point of the relaxation the driver returned the mean vacuum level and the held cores' mean potential, in eV.

| Point | Vacuum | Cores | Difference |
| --- | --- | --- | --- |
| 1 | 3.423 | −88.625 | 92.048 |
| 2 | 3.421 | −88.610 | 92.031 |

For both energies the error in eV is 0.063 for the inner cores' scatter, 0.122 for the field inside, 0.017 for the last step of the relaxation and 0.000 for the mesh, which combine as √(0.063² + 0.122² + 0.017² + 0.000²) = 0.138. The slab's highest filled level lies 0.01 eV below the crystal's valence top. Within the atoms' spheres it is 58% O p, 20% Pb s and 11% Au d, with 14% on the 22% of the atoms that lie within 2.5 Å of the outermost. The slab's lowest empty level lies 0.08 eV above the crystal's conduction bottom. Within the atoms' spheres it is 35% Pb p, 22% O p and 16% Au p, with 7% on the 22% of the atoms that lie within 2.5 Å of the outermost.

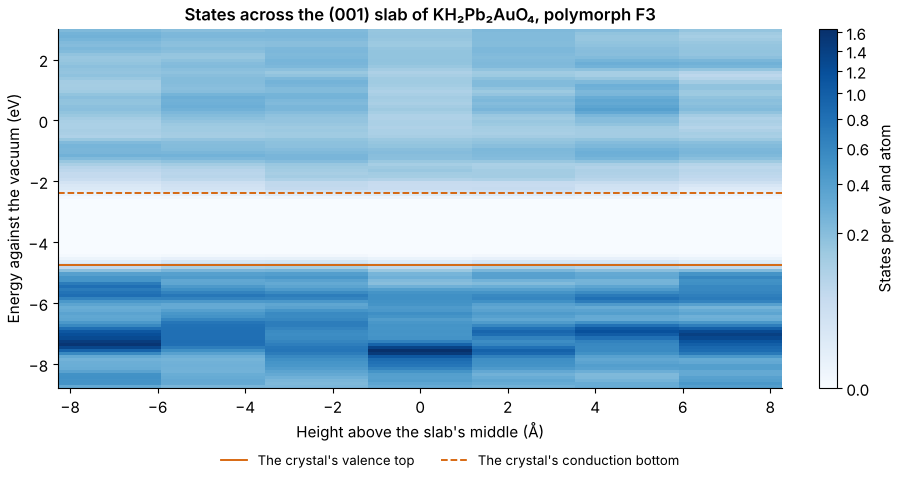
The density of states in slices across the (001) slab in r²SCAN+rVV10, counting only what lies within the atoms' spheres, with each atom shared between its two nearest slices. It comes from a 4×2×1 mesh with each level broadened by a Gaussian of 0.1 eV, so edges are blurred and a wide band can show false dips. The colour scale is stretched at its low end, so that faint states show.

These are the states per eV and atom near the edges, by slices of height in Å. Energies are in eV from the crystal's valence top.

| Energy | −8.3 to −5.9 | −5.9 to −3.5 | −3.5 to −1.2 | −1.2 to 1.2 | 1.2 to 3.5 | 3.5 to 5.9 | 5.9 to 8.3 |
| --- | --- | --- | --- | --- | --- | --- | --- |
| −2.41 | 1.258 | 0.814 | 0.561 | 0.496 | 0.640 | 0.808 | 1.288 |
| −2.21 | 1.094 | 0.815 | 0.564 | 0.490 | 0.910 | 1.173 | 1.278 |
| −2.01 | 0.577 | 0.795 | 0.682 | 0.485 | 0.589 | 0.792 | 0.678 |
| −1.81 | 0.356 | 0.602 | 0.597 | 0.417 | 0.343 | 0.315 | 0.294 |
| −1.61 | 0.365 | 0.466 | 0.569 | 0.526 | 0.425 | 0.399 | 0.353 |
| −1.41 | 0.301 | 0.317 | 0.371 | 0.438 | 0.336 | 0.311 | 0.257 |
| −1.21 | 0.453 | 0.445 | 0.449 | 0.507 | 0.508 | 0.689 | 0.624 |
| −1.01 | 0.823 | 0.733 | 0.686 | 0.523 | 0.574 | 0.718 | 0.664 |
| −0.81 | 0.708 | 0.523 | 0.432 | 0.400 | 0.392 | 0.438 | 0.583 |
| −0.61 | 0.696 | 0.349 | 0.320 | 0.197 | 0.217 | 0.259 | 0.519 |
| −0.41 | 0.478 | 0.427 | 0.465 | 0.278 | 0.386 | 0.344 | 0.596 |
| −0.21 | 0.190 | 0.245 | 0.254 | 0.149 | 0.241 | 0.195 | 0.220 |
| −0.01 | 0.017 | 0.044 | 0.049 | 0.024 | 0.044 | 0.040 | 0.020 |
| 0.19 | 0.001 | 0.003 | 0.004 | 0.002 | 0.004 | 0.003 | 0.002 |
| 0.39 | 0.000 | 0.000 | 0.000 | 0.000 | 0.000 | 0.000 | 0.000 |
| 0.59 | 0.000 | 0.000 | 0.000 | 0.000 | 0.000 | 0.000 | 0.000 |
| 0.79 | 0.000 | 0.000 | 0.000 | 0.000 | 0.000 | 0.000 | 0.000 |
| 0.99 | 0.000 | 0.000 | 0.000 | 0.000 | 0.000 | 0.000 | 0.000 |
| 1.19 | 0.000 | 0.000 | 0.000 | 0.000 | 0.000 | 0.000 | 0.000 |
| 1.39 | 0.000 | 0.000 | 0.000 | 0.000 | 0.000 | 0.000 | 0.000 |
| 1.59 | 0.000 | 0.000 | 0.000 | 0.000 | 0.000 | 0.000 | 0.000 |
| 1.79 | 0.000 | 0.000 | 0.000 | 0.000 | 0.000 | 0.000 | 0.000 |
| 1.99 | 0.000 | 0.000 | 0.000 | 0.000 | 0.000 | 0.000 | 0.000 |
| 2.19 | 0.000 | 0.000 | 0.001 | 0.001 | 0.001 | 0.001 | 0.000 |
| 2.39 | 0.006 | 0.013 | 0.029 | 0.028 | 0.033 | 0.017 | 0.006 |
| 2.59 | 0.015 | 0.030 | 0.060 | 0.046 | 0.046 | 0.031 | 0.017 |
| 2.79 | 0.045 | 0.065 | 0.100 | 0.092 | 0.099 | 0.076 | 0.054 |
| 2.99 | 0.054 | 0.072 | 0.116 | 0.129 | 0.127 | 0.097 | 0.071 |
| 3.19 | 0.081 | 0.096 | 0.139 | 0.141 | 0.112 | 0.092 | 0.069 |
| 3.39 | 0.153 | 0.180 | 0.206 | 0.152 | 0.155 | 0.180 | 0.138 |
| 3.59 | 0.269 | 0.266 | 0.244 | 0.199 | 0.219 | 0.276 | 0.226 |
| 3.79 | 0.239 | 0.215 | 0.208 | 0.196 | 0.230 | 0.268 | 0.234 |
| 3.99 | 0.218 | 0.203 | 0.185 | 0.160 | 0.173 | 0.207 | 0.193 |
| 4.19 | 0.100 | 0.122 | 0.136 | 0.116 | 0.124 | 0.129 | 0.113 |
| 4.39 | 0.115 | 0.136 | 0.147 | 0.106 | 0.118 | 0.128 | 0.104 |
| 4.59 | 0.107 | 0.148 | 0.155 | 0.105 | 0.145 | 0.175 | 0.100 |
| 4.79 | 0.127 | 0.188 | 0.165 | 0.097 | 0.141 | 0.200 | 0.100 |

### The (011) face

The slab has 80 atoms in 2 repeats of the crystal, and as cut is 10.0 Å thick. No thicker one was run in DFT.

This is VASP's electrostatic energy of an electron, averaged over planes, on the slab's own zero. Each pair is a height above the slab's middle in Å and the energy in eV.

```
−12.26 1.954; −11.76 1.955; −11.26 1.955; −10.76 1.955; −10.26 1.955; −9.76 1.956; −9.26 1.956; −8.76 1.957; −8.26 1.958; −7.76 1.958; −7.26 1.958; −6.76 1.956; −6.26 1.944; −5.76 1.888; −5.26 1.641; −4.76 0.827; −4.26 −1.820; −3.76 −3.500; −3.26 −4.906; −2.76 −5.618; −2.26 −4.896; −1.76 −5.635; −1.26 −5.230; −0.76 −4.668; −0.26 −3.909; 0.24 −3.973; 0.74 −4.332; 1.24 −4.459; 1.74 −4.854; 2.24 −3.764; 2.74 −4.350; 3.24 −4.976; 3.74 −4.416; 4.24 −2.532; 4.74 −0.087; 5.24 2.175; 5.74 2.930; 6.24 3.078; 6.74 3.109; 7.24 3.115; 7.74 3.116; 8.24 3.116; 8.74 3.116; 9.24 3.116; 9.74 3.116; 10.24 3.115; 10.74 3.115; 11.24 3.115; 11.74 3.115; 12.24 3.115
```

The vacuum level, read 1.5 Å from the cell's edge, is 1.955 eV below the slab and 3.115 above it. It changes by 0.000 eV over the next 0.7 Å inward.

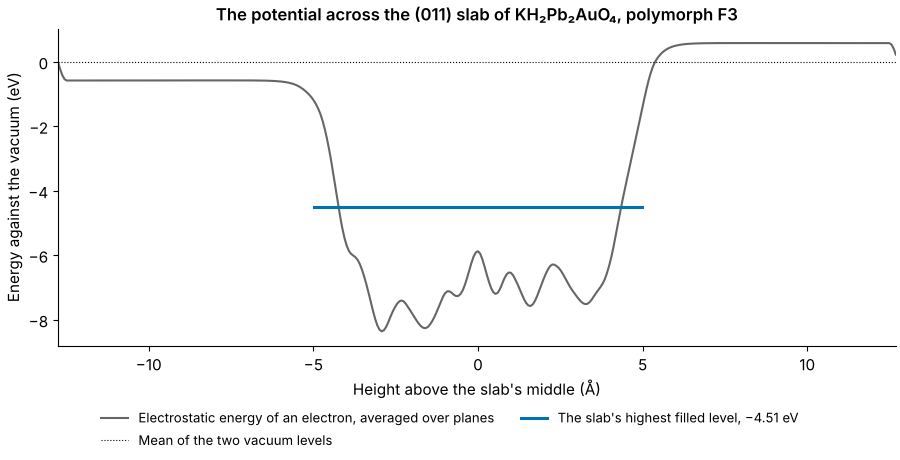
The potential across the (011) slab in r²SCAN+rVV10, with the slab's own highest filled level. The step at the cell's edge is the dipole correction.

VASP printed the potential at each atom's core, and the levels at the k-points of the slab's highest filled one and its lowest empty one:

```
 average (electrostatic) potential at core
       1 -41.6147       2 -41.9852       3 -42.2253       4 -40.8724       5 -41.2722
       6 -40.6136       7 -40.9241       8 -40.9005       9 -40.7343      10 -40.4525
      11 -40.1931      12 -40.2509      13 -40.1075      14 -40.2366      15 -39.8931
      16 -39.6503      17-126.3575      18-125.0776      19-124.9504      20-125.4815
      21-126.4378      22-125.7071      23-125.4774      24-126.9587      25-126.0995
      26-125.2681      27-126.2379      28-125.2620      29-125.6333      30-125.6638
      31-125.6328      32-125.9541      33-126.0294      34-125.6854      35-125.0048
      36-125.1558      37-125.2307      38-124.7897      39-125.6012      40-125.5310
      41-125.3889      42-125.2465      43-124.9837      44-124.7872      45-124.6097
      46-124.8032      47-124.7951      48-124.6522      49 -88.1267      50 -88.5565
      51 -88.7458      52 -87.5097      53 -87.3874      54 -87.7745      55 -87.5932
      56 -87.6542      57-100.6212      58-100.8083      59-101.5542      60-100.9641
      61-101.1468      62-100.8653      63-100.3809      64 -99.8913      65 -63.1880
      66 -62.8640      67 -62.3996      68 -62.5736      69 -62.1504      70 -62.3265
      71 -62.6616      72 -62.4800      73 -62.1615      74 -62.1509      75 -62.1357
      76 -61.8904      77 -62.4474      78 -62.1763      79 -62.1704      80 -62.1903

 k-point     2 :       0.5000    0.0000    0.0000
  band No.  band energies     occupation 
    342      -2.2882      2.00000
    343      -2.1756      2.00000
    344      -1.9766      2.00000
    345       0.1821      0.00000
    346       0.3445      0.00000
    347       0.4197      0.00000
```

The potential at each atom's core, in eV, is compared with that at the same site of the crystal. The atoms marked as inner give the shift between the two zeros, and the others show how far the face's influence reaches.

| Atom | Height (Å) | In the slab | In the crystal | Shift | Inner |
| --- | --- | --- | --- | --- | --- |
| H 1 | −5.06 | −41.615 | −36.230 | −5.384 |  |
| O 17 | −4.19 | −126.358 | −121.527 | −4.831 |  |
| Au 57 | −4.12 | −100.621 | −96.502 | −4.119 |  |
| O 18 | −3.92 | −125.078 | −120.907 | −4.171 |  |
| H 2 | −3.88 | −41.985 | −35.918 | −6.067 |  |
| K 49 | −3.79 | −88.127 | −83.092 | −5.035 |  |
| Pb 65 | −3.64 | −63.188 | −57.696 | −5.492 |  |
| O 19 | −3.22 | −124.950 | −120.533 | −4.417 |  |
| O 20 | −3.20 | −125.481 | −120.419 | −5.062 |  |
| Pb 66 | −3.17 | −62.864 | −57.690 | −5.174 |  |
| Pb 67 | −3.15 | −62.400 | −57.793 | −4.607 |  |
| O 21 | −3.11 | −126.438 | −120.799 | −5.639 |  |
| H 3 | −3.02 | −42.225 | −36.184 | −6.041 |  |
| O 22 | −2.88 | −125.707 | −120.843 | −4.864 |  |
| H 5 | −2.82 | −41.272 | −36.208 | −5.064 |  |
| O 23 | −2.72 | −125.477 | −120.915 | −4.562 |  |
| H 4 | −2.69 | −40.872 | −36.184 | −4.688 |  |
| K 50 | −2.60 | −88.556 | −83.498 | −5.058 |  |
| Pb 68 | −2.55 | −62.574 | −57.688 | −4.885 |  |
| Au 58 | −2.29 | −100.808 | −96.482 | −4.326 |  |
| O 24 | −2.07 | −126.959 | −121.603 | −5.356 |  |
| O 25 | −1.81 | −126.100 | −121.603 | −4.497 | yes |
| Pb 69 | −1.72 | −62.150 | −57.688 | −4.462 | yes |
| Au 59 | −1.69 | −101.554 | −96.482 | −5.072 | yes |
| K 51 | −1.68 | −88.746 | −83.498 | −5.248 | yes |
| H 6 | −1.59 | −40.614 | −36.208 | −4.406 | yes |
| O 26 | −1.42 | −125.268 | −120.843 | −4.425 | yes |
| H 7 | −1.42 | −40.924 | −35.918 | −5.006 | yes |
| O 27 | −1.38 | −126.238 | −120.915 | −5.323 | yes |
| O 28 | −1.16 | −125.262 | −120.533 | −4.729 | yes |
| Pb 70 | −1.11 | −62.327 | −57.793 | −4.534 | yes |
| O 29 | −0.86 | −125.633 | −120.419 | −5.214 | yes |
| Pb 71 | −0.78 | −62.662 | −57.690 | −4.971 | yes |
| K 52 | −0.62 | −87.510 | −83.092 | −4.418 | yes |
| O 30 | −0.52 | −125.664 | −120.907 | −4.757 | yes |
| O 31 | −0.48 | −125.633 | −120.799 | −4.834 | yes |
| H 8 | −0.42 | −40.901 | −36.230 | −4.670 | yes |
| H 9 | −0.41 | −40.734 | −36.230 | −4.504 | yes |
| Pb 72 | −0.29 | −62.480 | −57.696 | −4.784 | yes |
| Au 60 | −0.11 | −100.964 | −96.502 | −4.462 | yes |
| O 32 | 0.41 | −125.954 | −121.527 | −4.427 | yes |
| O 33 | 0.42 | −126.029 | −121.527 | −4.503 | yes |
| Au 61 | 0.48 | −101.147 | −96.502 | −4.645 | yes |
| O 34 | 0.64 | −125.685 | −120.907 | −4.778 | yes |
| H 10 | 0.69 | −40.453 | −35.918 | −4.535 | yes |
| Pb 73 | 0.81 | −62.161 | −57.696 | −4.466 | yes |
| K 53 | 0.84 | −87.387 | −83.092 | −4.296 | yes |
| Pb 74 | 1.14 | −62.151 | −57.690 | −4.461 | yes |
| O 35 | 1.29 | −125.005 | −120.533 | −4.472 | yes |
| O 36 | 1.35 | −125.156 | −120.419 | −4.737 | yes |
| Pb 75 | 1.39 | −62.136 | −57.793 | −4.343 | yes |
| O 37 | 1.41 | −125.231 | −120.799 | −4.432 | yes |
| O 38 | 1.63 | −124.790 | −120.843 | −3.947 | yes |
| H 11 | 1.75 | −40.193 | −36.184 | −4.009 | yes |
| O 39 | 1.85 | −125.601 | −120.915 | −4.686 | yes |
| K 54 | 1.88 | −87.775 | −83.498 | −4.276 | yes |
| H 12 | 1.89 | −40.251 | −36.184 | −4.067 | yes |
| H 13 | 1.92 | −40.108 | −36.208 | −3.899 | yes |
| Pb 76 | 2.10 | −61.890 | −57.688 | −4.202 |  |
| Au 62 | 2.22 | −100.865 | −96.482 | −4.383 |  |
| O 40 | 2.53 | −125.531 | −121.603 | −3.928 |  |
| O 41 | 2.74 | −125.389 | −121.603 | −3.786 |  |
| Pb 77 | 2.82 | −62.447 | −57.688 | −4.759 |  |
| Au 63 | 2.83 | −100.381 | −96.482 | −3.899 |  |
| H 15 | 2.90 | −39.893 | −35.918 | −3.975 |  |
| O 43 | 3.11 | −124.984 | −120.915 | −4.069 |  |
| O 42 | 3.12 | −125.246 | −120.843 | −4.403 |  |
| H 14 | 3.21 | −40.237 | −36.208 | −4.029 |  |
| Pb 78 | 3.30 | −62.176 | −57.793 | −4.383 |  |
| O 44 | 3.35 | −124.787 | −120.533 | −4.254 |  |
| O 45 | 3.52 | −124.610 | −120.419 | −4.191 |  |
| K 55 | 3.59 | −87.593 | −83.498 | −4.095 |  |
| Pb 79 | 3.68 | −62.170 | −57.690 | −4.480 |  |
| O 47 | 3.80 | −124.795 | −120.799 | −3.996 |  |
| H 16 | 3.94 | −39.650 | −36.230 | −3.420 |  |
| O 46 | 4.05 | −124.803 | −120.907 | −3.896 |  |
| K 56 | 4.15 | −87.654 | −83.092 | −4.563 |  |
| Pb 80 | 4.16 | −62.190 | −57.696 | −4.495 |  |
| Au 64 | 4.39 | −99.891 | −96.502 | −3.389 |  |
| O 48 | 4.79 | −124.652 | −121.527 | −3.125 |  |

The 37 inner atoms' mean shift is −4.575 eV, with a scatter of 0.263 about a slope that, if it went on, would drop 0.82 eV from the middle to a side.

No band edges are taken from this face, since its two sides differ, and its middle holds a field of about 0.2 V/Å, in a slab 10 Å thick. Its own highest filled level lies 3.93 and 5.09 eV under the vacuum below and above.

### The (100) face

The slab has 80 atoms in 2 repeats of the crystal, and as cut is 17.5 Å thick. No thicker one was run in DFT.

This is VASP's electrostatic energy of an electron, averaged over planes, on the slab's own zero. Each pair is a height above the slab's middle in Å and the energy in eV.

```
−16.01 3.456; −15.51 3.456; −15.01 3.456; −14.51 3.456; −14.01 3.456; −13.51 3.455; −13.01 3.455; −12.51 3.454; −12.01 3.453; −11.51 3.447; −11.01 3.429; −10.51 3.356; −10.01 3.072; −9.51 2.224; −9.01 1.225; −8.51 −1.271; −8.01 −3.486; −7.51 −3.905; −7.01 −2.999; −6.51 −1.149; −6.01 −0.715; −5.51 −1.871; −5.01 −3.757; −4.51 −4.136; −4.01 −4.362; −3.51 −3.872; −3.01 −1.457; −2.51 −2.013; −2.01 −2.845; −1.51 −3.286; −1.01 −3.327; −0.51 −3.277; −0.01 −3.761; 0.49 −3.281; 0.99 −3.330; 1.49 −3.270; 1.99 −2.883; 2.49 −2.047; 2.99 −1.422; 3.49 −3.792; 3.99 −4.381; 4.49 −4.122; 4.99 −3.796; 5.49 −1.947; 5.99 −0.691; 6.49 −1.160; 6.99 −2.892; 7.49 −3.946; 7.99 −3.486; 8.49 −1.405; 8.99 1.195; 9.49 2.189; 9.99 3.054; 10.49 3.351; 10.99 3.428; 11.49 3.447; 11.99 3.453; 12.49 3.454; 12.99 3.455; 13.49 3.455; 13.99 3.456; 14.49 3.456; 14.99 3.456; 15.49 3.456; 15.99 3.456
```

The vacuum level, read 1.5 Å from the cell's edge, is 3.456 eV. It changes by 0.000 eV over the next 0.7 Å inward.

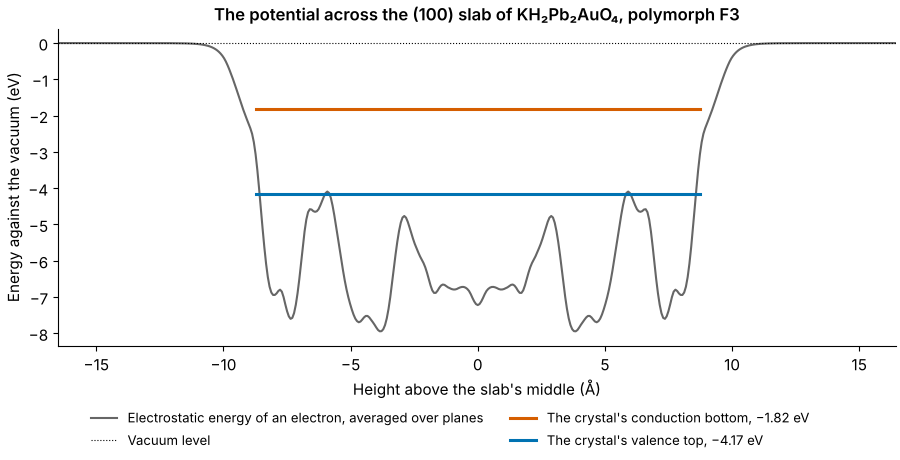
The potential across the (100) slab in r²SCAN+rVV10, with the crystal's band edges placed on it.

VASP printed the potential at each atom's core, and the levels at the k-points of the slab's highest filled one and its lowest empty one:

```
 average (electrostatic) potential at core
       1 -39.4341       2 -39.7220       3 -39.6478       4 -39.4382       5 -39.2271
       6 -39.1642       7 -39.2675       8 -38.9918       9 -38.9918      10 -39.2675
      11 -39.1642      12 -39.2270      13 -39.4382      14 -39.6478      15 -39.7220
      16 -39.4341      17-123.8282      18-124.0739      19-123.1705      20-124.8304
      21-123.8944      22-124.8386      23-123.4918      24-123.8184      25-123.9954
      26-123.5121      27-124.5677      28-123.9903      29-124.5750      30-124.0182
      31-123.5633      32-123.8783      33-123.8783      34-123.5633      35-124.0182
      36-124.5750      37-123.9903      38-124.5677      39-123.5121      40-123.9954
      41-123.8183      42-123.4918      43-124.8386      44-123.8944      45-124.8304
      46-123.1705      47-124.0739      48-123.8282      49 -86.7171      50 -86.0041
      51 -85.9763      52 -86.5726      53 -86.5726      54 -85.9763      55 -86.0041
      56 -86.7171      57 -99.7379      58 -99.3981      59 -99.6188      60 -99.5619
      61 -99.5619      62 -99.6188      63 -99.3981      64 -99.7379      65 -61.2307
      66 -60.7369      67 -60.7327      68 -60.7849      69 -60.7648      70 -60.7777
      71 -60.7927      72 -60.8328      73 -60.8328      74 -60.7927      75 -60.7778
      76 -60.7648      77 -60.7849      78 -60.7327      79 -60.7369      80 -61.2307

 k-point     4 :       0.0000    0.5000    0.0000
  band No.  band energies     occupation 
    342      -1.0170      2.00000
    343      -0.9447      2.00000
    344      -0.7853      2.00000
    345       1.9355      0.00000
    346       1.9359      0.00000
    347       2.2585      0.00000

 k-point     3 :       0.5000    0.0000    0.0000
  band No.  band energies     occupation 
    342      -1.1102      2.00000
    343      -1.0190      2.00000
    344      -1.0190      2.00000
    345       1.0267      0.00000
    346       1.0267      0.00000
    347       1.6850      0.00000
```

The potential at each atom's core, in eV, is compared with that at the same site of the crystal. The atoms marked as inner give the shift between the two zeros, and the others show how far the face's influence reaches.

| Atom | Height (Å) | In the slab | In the crystal | Shift | Inner |
| --- | --- | --- | --- | --- | --- |
| H 1 | −9.07 | −39.434 | −35.918 | −3.516 |  |
| Pb 65 | −8.85 | −61.231 | −57.793 | −3.438 |  |
| O 18 | −8.28 | −124.074 | −120.533 | −3.541 |  |
| O 17 | −8.28 | −123.828 | −120.799 | −3.029 |  |
| K 49 | −7.78 | −86.717 | −83.498 | −3.219 |  |
| Au 57 | −7.77 | −99.738 | −96.502 | −3.236 |  |
| O 19 | −7.18 | −123.171 | −120.907 | −2.263 |  |
| O 20 | −7.17 | −124.830 | −121.527 | −3.304 |  |
| Pb 66 | −6.98 | −60.737 | −57.688 | −3.048 |  |
| Pb 67 | −6.91 | −60.733 | −57.696 | −3.037 |  |
| H 2 | −6.52 | −39.722 | −36.230 | −3.492 |  |
| O 21 | −6.25 | −123.894 | −120.915 | −2.979 |  |
| H 3 | −6.02 | −39.648 | −36.184 | −3.464 |  |
| Pb 68 | −5.59 | −60.785 | −57.690 | −3.095 |  |
| O 22 | −5.56 | −124.839 | −121.603 | −3.236 |  |
| O 23 | −5.37 | −123.492 | −120.419 | −3.073 |  |
| O 24 | −4.96 | −123.818 | −120.843 | −2.975 |  |
| K 50 | −4.72 | −86.004 | −83.092 | −2.912 |  |
| Au 58 | −4.71 | −99.398 | −96.482 | −2.916 |  |
| H 4 | −4.46 | −39.438 | −36.208 | −3.230 |  |
| H 5 | −4.37 | −39.227 | −36.208 | −3.019 |  |
| Au 59 | −4.07 | −99.619 | −96.482 | −3.137 |  |
| K 51 | −3.85 | −85.976 | −83.092 | −2.885 |  |
| O 25 | −3.79 | −123.995 | −120.843 | −3.152 |  |
| O 26 | −3.44 | −123.512 | −120.419 | −3.093 |  |
| Pb 69 | −3.22 | −60.765 | −57.690 | −3.074 |  |
| O 27 | −3.19 | −124.568 | −121.603 | −2.965 |  |
| H 6 | −2.75 | −39.164 | −36.184 | −2.980 | yes |
| O 28 | −2.49 | −123.990 | −120.915 | −3.075 | yes |
| H 7 | −2.36 | −39.267 | −36.230 | −3.037 | yes |
| Pb 70 | −2.06 | −60.778 | −57.696 | −3.082 | yes |
| Pb 71 | −1.91 | −60.793 | −57.688 | −3.104 | yes |
| O 29 | −1.91 | −124.575 | −121.527 | −3.048 | yes |
| O 30 | −1.55 | −124.018 | −120.907 | −3.111 | yes |
| Pb 72 | −1.27 | −60.833 | −57.793 | −3.040 | yes |
| O 31 | −0.93 | −123.563 | −120.533 | −3.030 | yes |
| K 52 | −0.92 | −86.573 | −83.498 | −3.075 | yes |
| O 32 | −0.28 | −123.878 | −120.799 | −3.079 | yes |
| Au 60 | −0.20 | −99.562 | −96.502 | −3.060 | yes |
| H 8 | −0.05 | −38.992 | −35.918 | −3.074 | yes |
| H 9 | 0.05 | −38.992 | −35.918 | −3.074 | yes |
| Au 61 | 0.20 | −99.562 | −96.502 | −3.060 | yes |
| O 33 | 0.28 | −123.878 | −120.799 | −3.079 | yes |
| K 53 | 0.92 | −86.573 | −83.498 | −3.075 | yes |
| O 34 | 0.93 | −123.563 | −120.533 | −3.030 | yes |
| Pb 73 | 1.27 | −60.833 | −57.793 | −3.040 | yes |
| O 35 | 1.55 | −124.018 | −120.907 | −3.111 | yes |
| O 36 | 1.91 | −124.575 | −121.527 | −3.048 | yes |
| Pb 74 | 1.91 | −60.793 | −57.688 | −3.104 | yes |
| Pb 75 | 2.06 | −60.778 | −57.696 | −3.082 | yes |
| H 10 | 2.36 | −39.267 | −36.230 | −3.037 | yes |
| O 37 | 2.49 | −123.990 | −120.915 | −3.075 | yes |
| H 11 | 2.75 | −39.164 | −36.184 | −2.980 | yes |
| O 38 | 3.19 | −124.568 | −121.603 | −2.965 |  |
| Pb 76 | 3.22 | −60.765 | −57.690 | −3.074 |  |
| O 39 | 3.44 | −123.512 | −120.419 | −3.093 |  |
| O 40 | 3.79 | −123.995 | −120.843 | −3.152 |  |
| K 54 | 3.85 | −85.976 | −83.092 | −2.885 |  |
| Au 62 | 4.07 | −99.619 | −96.482 | −3.137 |  |
| H 12 | 4.37 | −39.227 | −36.208 | −3.019 |  |
| H 13 | 4.46 | −39.438 | −36.208 | −3.230 |  |
| Au 63 | 4.71 | −99.398 | −96.482 | −2.916 |  |
| K 55 | 4.72 | −86.004 | −83.092 | −2.912 |  |
| O 41 | 4.96 | −123.818 | −120.843 | −2.975 |  |
| O 42 | 5.37 | −123.492 | −120.419 | −3.073 |  |
| O 43 | 5.56 | −124.839 | −121.603 | −3.236 |  |
| Pb 77 | 5.59 | −60.785 | −57.690 | −3.095 |  |
| H 14 | 6.02 | −39.648 | −36.184 | −3.464 |  |
| O 44 | 6.25 | −123.894 | −120.915 | −2.979 |  |
| H 15 | 6.52 | −39.722 | −36.230 | −3.492 |  |
| Pb 78 | 6.91 | −60.733 | −57.696 | −3.037 |  |
| Pb 79 | 6.98 | −60.737 | −57.688 | −3.048 |  |
| O 45 | 7.17 | −124.830 | −121.527 | −3.304 |  |
| O 46 | 7.18 | −123.171 | −120.907 | −2.263 |  |
| Au 64 | 7.77 | −99.738 | −96.502 | −3.236 |  |
| K 56 | 7.78 | −86.717 | −83.498 | −3.219 |  |
| O 48 | 8.28 | −123.828 | −120.799 | −3.029 |  |
| O 47 | 8.28 | −124.074 | −120.533 | −3.541 |  |
| Pb 80 | 8.85 | −61.231 | −57.793 | −3.438 |  |
| H 16 | 9.07 | −39.434 | −35.918 | −3.516 |  |

The 26 inner atoms' mean shift is −3.061 eV, with a scatter of 0.033.

So the crystal's valence top lies at 2.350 + (−3.061) = −0.711 eV on the slab's zero. The ionisation energy is 3.456 − (−0.711) = 4.167 eV. The electron affinity is that less the gap, 4.167 − 2.351 = 1.816 eV.

At each point of the relaxation the driver returned the mean vacuum level and the held cores' mean potential, in eV.

| Point | Vacuum | Cores | Difference |
| --- | --- | --- | --- |
| 1 | 3.435 | −85.037 | 88.472 |
| 2 | 3.456 | −85.076 | 88.532 |

For both energies the error in eV is 0.033 for the inner cores' scatter, 0.060 for the last step of the relaxation and 0.000 for the mesh, which combine as √(0.033² + 0.060² + 0.000²) = 0.068, with the mesh's taken from (001). The slab's highest filled level lies 0.07 eV below the crystal's valence top. Within the atoms' spheres it is 57% O p, 20% Pb s and 12% Au d, with 3% on the 25% of the atoms that lie within 2.5 Å of the outermost. The slab's lowest empty level lies 0.61 eV below the crystal's conduction bottom. Within the atoms' spheres it is 50% Pb p, 30% O p and 12% Au p, with 97% on the 25% of the atoms that lie within 2.5 Å of the outermost.

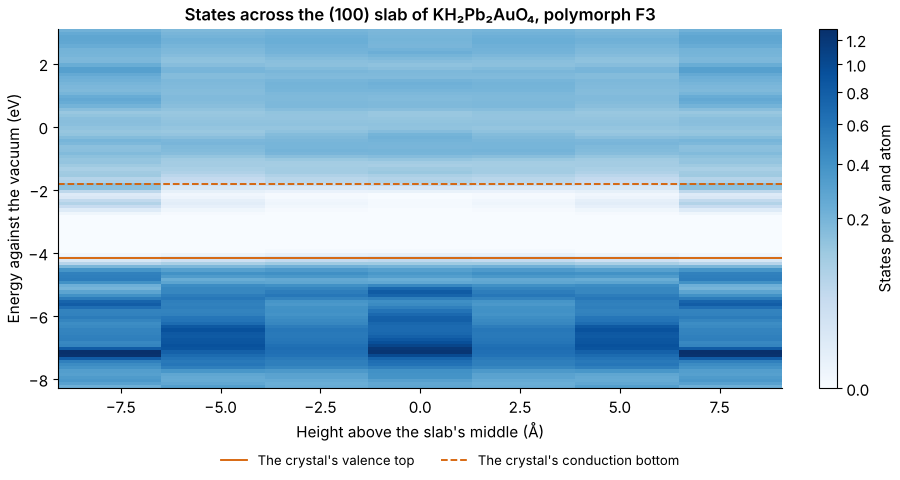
The density of states in slices across the (100) slab in r²SCAN+rVV10, counting only what lies within the atoms' spheres, with each atom shared between its two nearest slices. It comes from a 4×2×1 mesh with each level broadened by a Gaussian of 0.1 eV, so edges are blurred and a wide band can show false dips. The colour scale is stretched at its low end, so that faint states show.

These are the states per eV and atom near the edges, by slices of height in Å, for the upper half of the slab. Energies are in eV from the crystal's valence top.

| Energy | −1.3 to 1.3 | 1.3 to 3.9 | 3.9 to 6.5 | 6.5 to 9.1 |
| --- | --- | --- | --- | --- |
| −2.47 | 0.768 | 0.570 | 0.837 | 0.518 |
| −2.27 | 0.690 | 0.583 | 0.919 | 0.490 |
| −2.07 | 0.716 | 0.472 | 0.671 | 0.428 |
| −1.87 | 0.775 | 0.423 | 0.589 | 0.547 |
| −1.67 | 0.610 | 0.401 | 0.498 | 0.499 |
| −1.47 | 0.441 | 0.357 | 0.510 | 0.801 |
| −1.27 | 0.526 | 0.496 | 0.580 | 0.549 |
| −1.07 | 0.828 | 0.541 | 0.467 | 0.283 |
| −0.87 | 0.462 | 0.402 | 0.427 | 0.221 |
| −0.67 | 0.232 | 0.256 | 0.238 | 0.538 |
| −0.47 | 0.362 | 0.409 | 0.397 | 0.509 |
| −0.27 | 0.207 | 0.219 | 0.184 | 0.190 |
| −0.07 | 0.050 | 0.045 | 0.029 | 0.014 |
| 0.13 | 0.003 | 0.002 | 0.001 | 0.000 |
| 0.33 | 0.000 | 0.000 | 0.000 | 0.000 |
| 0.53 | 0.000 | 0.000 | 0.000 | 0.000 |
| 0.73 | 0.000 | 0.000 | 0.000 | 0.000 |
| 0.93 | 0.000 | 0.000 | 0.000 | 0.000 |
| 1.13 | 0.000 | 0.000 | 0.000 | 0.000 |
| 1.33 | 0.000 | 0.000 | 0.000 | 0.000 |
| 1.53 | 0.000 | 0.000 | 0.000 | 0.007 |
| 1.73 | 0.000 | 0.001 | 0.005 | 0.070 |
| 1.93 | 0.000 | 0.000 | 0.001 | 0.012 |
| 2.13 | 0.002 | 0.001 | 0.003 | 0.052 |
| 2.33 | 0.048 | 0.035 | 0.025 | 0.154 |
| 2.53 | 0.069 | 0.059 | 0.043 | 0.065 |
| 2.73 | 0.120 | 0.103 | 0.076 | 0.106 |
| 2.93 | 0.092 | 0.097 | 0.099 | 0.110 |
| 3.13 | 0.128 | 0.118 | 0.104 | 0.129 |
| 3.33 | 0.196 | 0.194 | 0.159 | 0.168 |
| 3.53 | 0.192 | 0.199 | 0.178 | 0.148 |
| 3.73 | 0.205 | 0.189 | 0.187 | 0.198 |
| 3.93 | 0.203 | 0.165 | 0.132 | 0.134 |
| 4.13 | 0.140 | 0.129 | 0.127 | 0.138 |
| 4.33 | 0.135 | 0.137 | 0.139 | 0.156 |
| 4.53 | 0.123 | 0.130 | 0.127 | 0.134 |
| 4.73 | 0.155 | 0.159 | 0.137 | 0.155 |

### The hybrid's correction

A semilocal functional usually puts a crystal's filled levels too high and its gap too narrow. The effect of the hybrid HSE06 is found on a thin slab of 40 atoms cut on (100) and relaxed in PET-MAD, and on the crystal. Each is run in both functionals at one geometry, cutoff (500 eV) and mesh, so that those errors cancel. The slab gives the move of the valence top against the vacuum, and the crystal the change of the gap.

The thin slab in r²SCAN+rVV10, with its cycles, its levels at the two edges and its planar average:

```
       N       E                     dE             d eps       ncg     rms          rms(c)
DAV:   1    -0.834631740695E+03   -0.83463E+03   -0.72022E+00  1965   0.189E+01    0.678E+00
DAV:   2    -0.834629905411E+03    0.18353E-02   -0.92336E-01  2145   0.588E+00    0.565E+00
DAV:   3    -0.834546010894E+03    0.83895E-01   -0.49991E-01  2205   0.444E+00    0.212E+00
DAV:   4    -0.834558073686E+03   -0.12063E-01   -0.16711E-01  2130   0.183E+00    0.121E+00
DAV:   5    -0.834531877977E+03    0.26196E-01   -0.15126E-01  2295   0.244E+00    0.331E-01
DAV:   6    -0.834532782138E+03   -0.90416E-03   -0.23855E-02  1920   0.612E-01    0.274E-01
DAV:   7    -0.834533049461E+03   -0.26732E-03   -0.34846E-03  2175   0.361E-01    0.191E-01
DAV:   8    -0.834533479686E+03   -0.43022E-03   -0.23678E-03  2175   0.303E-01    0.942E-02
DAV:   9    -0.834533775759E+03   -0.29607E-03   -0.86081E-04  2085   0.155E-01    0.777E-02
DAV:  10    -0.834534593983E+03   -0.81822E-03   -0.13712E-03  1740   0.147E-01    0.430E-02
DAV:  11    -0.834535337193E+03   -0.74321E-03   -0.72330E-04  1860   0.106E-01    0.436E-02
DAV:  12    -0.834536136320E+03   -0.79913E-03   -0.79991E-04  1785   0.869E-02    0.298E-02
DAV:  13    -0.834536551198E+03   -0.41488E-03   -0.32026E-04  1695   0.611E-02    0.193E-02
DAV:  14    -0.834536853654E+03   -0.30246E-03   -0.25170E-04  1680   0.531E-02    0.148E-02
DAV:  15    -0.834536971349E+03   -0.11770E-03   -0.17988E-04  1530   0.387E-02    0.140E-02
DAV:  16    -0.834537065078E+03   -0.93729E-04   -0.50336E-05  1410   0.285E-02    0.960E-03
DAV:  17    -0.834537171087E+03   -0.10601E-03   -0.47043E-05  1365   0.246E-02    0.794E-03
DAV:  18    -0.834537278932E+03   -0.10784E-03   -0.29556E-05  1230   0.226E-02    0.517E-03
DAV:  19    -0.834537306748E+03   -0.27815E-04   -0.11364E-05  1020   0.178E-02    0.504E-03
DAV:  20    -0.834537372402E+03   -0.65654E-04   -0.55381E-06  1020   0.166E-02    0.430E-03
DAV:  21    -0.834537519508E+03   -0.14711E-03   -0.14162E-05   930   0.162E-02    0.409E-03
DAV:  22    -0.834537621605E+03   -0.10210E-03   -0.12563E-05   975   0.182E-02    0.341E-03
DAV:  23    -0.834537696526E+03   -0.74921E-04   -0.92047E-06  1050   0.158E-02    0.297E-03
DAV:  24    -0.834537728478E+03   -0.31952E-04   -0.52274E-06  1005   0.151E-02    0.341E-03
DAV:  25    -0.834537787042E+03   -0.58564E-04   -0.11620E-05   990   0.124E-02    0.254E-03
DAV:  26    -0.834537805807E+03   -0.18765E-04   -0.38512E-06  1035   0.138E-02    0.157E-03
DAV:  27    -0.834537793191E+03    0.12616E-04   -0.29377E-06   975   0.880E-03    0.235E-03
DAV:  28    -0.834537784174E+03    0.90174E-05   -0.21446E-06   990   0.998E-03
   1 F= -.83453778E+03 E0= -.83453778E+03  d E =-.127990E-44

 k-point     1 :       0.0000    0.0000    0.0000
  band No.  band energies     occupation 
    170      -2.3639      2.00000
    171      -2.3459      2.00000
    172      -2.0517      2.00000
    173       0.8774      0.00000
    174       0.8799      0.00000
    175       1.0261      0.00000

 k-point     3 :       0.5000    0.0000    0.0000
  band No.  band energies     occupation 
    170      -2.3790      2.00000
    171      -2.2405      2.00000
    172      -2.2405      2.00000
    173      -0.3523      0.00000
    174      -0.3522      0.00000
    175       0.7402      0.00000

−11.62 2.362; −11.12 2.362; −10.62 2.362; −10.12 2.362; −9.62 2.362; −9.12 2.362; −8.62 2.362; −8.12 2.362; −7.62 2.361; −7.12 2.357; −6.62 2.340; −6.12 2.274; −5.62 2.010; −5.12 1.200; −4.62 0.203; −4.12 −2.053; −3.62 −3.797; −3.12 −6.001; −2.62 −4.437; −2.12 −2.806; −1.62 −0.918; −1.12 −3.835; −0.62 −5.326; −0.12 −5.189; 0.38 −4.910; 0.88 −5.436; 1.38 −1.467; 1.88 −1.796; 2.38 −3.435; 2.88 −5.806; 3.38 −4.728; 3.88 −3.149; 4.38 −0.547; 4.88 0.698; 5.38 1.681; 5.88 2.189; 6.38 2.319; 6.88 2.351; 7.38 2.360; 7.88 2.362; 8.38 2.362; 8.88 2.362; 9.38 2.362; 9.88 2.362; 10.38 2.362; 10.88 2.362; 11.38 2.362
```

The crystal in r²SCAN+rVV10:

```
       N       E                     dE             d eps       ncg     rms          rms(c)
DAV:   1    -0.838910052483E+03   -0.83891E+03   -0.62682E+00  3375   0.166E+01    0.669E+00
DAV:   2    -0.838906035609E+03    0.40169E-02   -0.55047E-01  4335   0.449E+00    0.458E+00
DAV:   3    -0.838908207468E+03   -0.21719E-02   -0.12522E-01  4500   0.244E+00    0.792E-01
DAV:   4    -0.838905041364E+03    0.31661E-02   -0.20260E-02  4185   0.108E+00    0.295E-01
DAV:   5    -0.838904485928E+03    0.55544E-03   -0.45822E-03  4560   0.483E-01    0.999E-02
DAV:   6    -0.838904505155E+03   -0.19227E-04   -0.59874E-04  3900   0.150E-01    0.614E-02
DAV:   7    -0.838904510081E+03   -0.49259E-05   -0.91754E-05  3420   0.670E-02
   1 F= -.83890451E+03 E0= -.83890451E+03  d E =-.115798-113

 k-point     4 :       0.0000    0.5000    0.0000
  band No.  band energies     occupation 
    170       1.7491      2.00000
    171       2.2393      2.00000
    172       2.2400      2.00000
    173       5.4945      0.00000
    174       5.4988      0.00000
    175       5.7708      0.00000

 k-point     3 :       0.5000    0.0000    0.0000
  band No.  band energies     occupation 
    170       1.8939      2.00000
    171       2.0291      2.00000
    172       2.0291      2.00000
    173       4.6727      0.00000
    174       4.6727      0.00000
    175       4.8361      0.00000
```

The thin slab in HSE06, with its cycles, its levels at the two edges and its planar average:

```
       N       E                     dE             d eps       ncg     rms          rms(c)
DAV:   1    -0.235262190641E+03   -0.23526E+03   -0.28258E+01  2000   0.488E+01    0.621E+00
DAV:   2    -0.235156235606E+03    0.10596E+00   -0.18310E+00  2210   0.811E+00    0.502E+00
DAV:   3    -0.234773808265E+03    0.38243E+00   -0.35305E+00  2010   0.170E+01    0.270E+00
DAV:   4    -0.234717550673E+03    0.56258E-01   -0.23097E-01  2070   0.420E+00    0.140E+00
DAV:   5    -0.234707019500E+03    0.10531E-01   -0.23547E-01  2090   0.322E+00    0.117E+00
DAV:   6    -0.234701009200E+03    0.60103E-02   -0.28129E-02  1960   0.124E+00    0.567E-01
DAV:   7    -0.234698074239E+03    0.29350E-02   -0.17400E-02  2180   0.822E-01    0.313E-01
DAV:   8    -0.234703854458E+03   -0.57802E-02   -0.25152E-02  2310   0.578E-01    0.553E-01
DAV:   9    -0.234698780995E+03    0.50735E-02   -0.40728E-03  2170   0.470E-01    0.341E-01
DAV:  10    -0.234698643236E+03    0.13776E-03   -0.21753E-02  2270   0.592E-01    0.205E-01
DAV:  11    -0.234698434068E+03    0.20917E-03   -0.28019E-03  2050   0.383E-01    0.154E-01
DAV:  12    -0.234699432350E+03   -0.99828E-03   -0.60357E-03  2300   0.289E-01    0.258E-01
DAV:  13    -0.234698420461E+03    0.10119E-02   -0.22767E-03  2070   0.294E-01    0.729E-02
DAV:  14    -0.234698655936E+03   -0.23548E-03   -0.70032E-04  2070   0.106E-01    0.441E-02
DAV:  15    -0.234698780918E+03   -0.12498E-03   -0.37852E-04  1830   0.801E-02    0.431E-02
DAV:  16    -0.234698887425E+03   -0.10651E-03   -0.79036E-05  1580   0.537E-02    0.243E-02
DAV:  17    -0.234698971183E+03   -0.83758E-04   -0.79372E-05  1540   0.558E-02    0.404E-02
DAV:  18    -0.234699107547E+03   -0.13636E-03   -0.28419E-05  1450   0.243E-02    0.394E-02
DAV:  19    -0.234699169152E+03   -0.61605E-04   -0.61980E-05  1470   0.400E-02    0.133E-02
DAV:  20    -0.234699191373E+03   -0.22221E-04   -0.31224E-05  1620   0.208E-02    0.608E-03
DAV:  21    -0.234699218310E+03   -0.26937E-04   -0.34240E-06   980   0.104E-02    0.638E-03
DAV:  22    -0.234699245840E+03   -0.27530E-04   -0.15608E-06   930   0.109E-02    0.469E-03
DAV:  23    -0.234699280853E+03   -0.35013E-04   -0.10728E-05  1100   0.227E-02    0.100E-02
DAV:  24    -0.234699288009E+03   -0.71562E-05   -0.44816E-06  1040   0.926E-03    0.141E-02
DAV:  25    -0.234699291014E+03   -0.30044E-05   -0.26169E-06  1030   0.945E-03
   1 F= -.23469929E+03 E0= -.23469929E+03  d E =-.324543E-56

 k-point     1 :       0.0000    0.0000    0.0000
  band No.  band energies     occupation 
    170      -2.8381      2.00000
    171      -2.8040      2.00000
    172      -2.4348      2.00000
    173       1.0738      0.00000
    174       1.0828      0.00000
    175       1.1935      0.00000

 k-point     3 :       0.5000    0.0000    0.0000
  band No.  band energies     occupation 
    170      -2.7923      2.00000
    171      -2.6726      2.00000
    172      -2.6726      2.00000
    173      -0.1269      0.00000
    174      -0.1268      0.00000
    175       1.0119      0.00000

−11.62 2.319; −11.12 2.319; −10.62 2.319; −10.12 2.318; −9.62 2.318; −9.12 2.318; −8.62 2.317; −8.12 2.317; −7.62 2.315; −7.12 2.310; −6.62 2.293; −6.12 2.226; −5.62 1.966; −5.12 1.180; −4.62 0.228; −4.12 −2.017; −3.62 −3.749; −3.12 −5.897; −2.62 −4.326; −2.12 −2.748; −1.62 −0.859; −1.12 −3.757; −0.62 −5.260; −0.12 −5.132; 0.38 −4.851; 0.88 −5.361; 1.38 −1.395; 1.88 −1.746; 2.38 −3.350; 2.88 −5.687; 3.38 −4.654; 3.88 −3.113; 4.38 −0.511; 4.88 0.700; 5.38 1.645; 5.88 2.142; 6.38 2.271; 6.88 2.305; 7.38 2.313; 7.88 2.316; 8.38 2.317; 8.88 2.318; 9.38 2.318; 9.88 2.318; 10.38 2.319; 10.88 2.319; 11.38 2.319
```

The crystal in HSE06:

```
       N       E                     dE             d eps       ncg     rms          rms(c)
DAV:   1    -0.237316939047E+03   -0.23732E+03   -0.27737E+01  4035   0.494E+01    0.628E+00
DAV:   2    -0.237205346383E+03    0.11159E+00   -0.16236E+00  4185   0.808E+00    0.497E+00
DAV:   3    -0.236848920597E+03    0.35643E+00   -0.35533E+00  4035   0.185E+01    0.299E+00
DAV:   4    -0.236779231956E+03    0.69689E-01   -0.27249E-01  4125   0.516E+00    0.132E+00
DAV:   5    -0.236772194981E+03    0.70370E-02   -0.13117E-01  4050   0.289E+00    0.106E+00
DAV:   6    -0.236769203891E+03    0.29911E-02   -0.18192E-02  3840   0.128E+00    0.318E-01
DAV:   7    -0.236769497322E+03   -0.29343E-03   -0.11372E-02  4260   0.804E-01    0.365E-01
DAV:   8    -0.236769483977E+03    0.13345E-04   -0.15177E-03  4320   0.244E-01    0.379E-01
DAV:   9    -0.236768068529E+03    0.14154E-02   -0.41683E-03  4395   0.431E-01    0.574E-02
DAV:  10    -0.236768333786E+03   -0.26526E-03   -0.11622E-03  4305   0.163E-01    0.740E-02
DAV:  11    -0.236768306326E+03    0.27460E-04   -0.55937E-05  3510   0.495E-02    0.690E-02
DAV:  12    -0.236768259391E+03    0.46935E-04   -0.53411E-05  3255   0.468E-02    0.471E-02
DAV:  13    -0.236768228186E+03    0.31205E-04   -0.20172E-04  4155   0.115E-01    0.112E-02
DAV:  14    -0.236768244546E+03   -0.16360E-04   -0.58334E-05  3645   0.318E-02    0.237E-02
DAV:  15    -0.236768233508E+03    0.11038E-04   -0.49898E-06  1935   0.243E-02    0.140E-02
DAV:  16    -0.236768234742E+03   -0.12340E-05   -0.41111E-05  3240   0.295E-02    0.113E-02
DAV:  17    -0.236768237312E+03   -0.25691E-05   -0.12387E-05  2100   0.166E-02
   1 F= -.23676824E+03 E0= -.23676824E+03  d E =-.759026E-37

 k-point     4 :       0.0000    0.5000    0.0000
  band No.  band energies     occupation 
    170       1.2457      2.00000
    171       1.8281      2.00000
    172       1.8418      2.00000
    173       5.7882      0.00000
    174       5.8486      0.00000
    175       6.0565      0.00000

 k-point     3 :       0.5000    0.0000    0.0000
  band No.  band energies     occupation 
    170       1.3903      2.00000
    171       1.6073      2.00000
    172       1.6073      2.00000
    173       4.8143      0.00000
    174       4.8143      0.00000
    175       5.0383      0.00000
```

| eV | r²SCAN+rVV10 | HSE06 |
| --- | --- | --- |
| Slab (4×1×1): vacuum level | 2.362 | 2.319 |
| Slab: highest filled level | −2.052 | −2.435 |
| Slab: their difference | 4.414 | 4.754 |
| Crystal (4×2×1): highest filled level | 2.240 | 1.842 |
| Crystal: lowest empty level | 4.673 | 4.814 |
| Crystal: gap on that mesh | 2.433 | 2.972 |

HSE06 changes the ionisation energy by 4.754 − 4.414 = +0.340 eV, and the gap by +0.539 eV, to 2.89. The electron affinity therefore changes by −0.199 eV. These changes are applied to every face, which assumes that the thin slab's levels respond as the crystal's do. As a test, the thin slab's own gap goes from 1.700 to 2.308 eV, a change that differs from the crystal's by 0.069 eV. That is taken as the error of the shift, though it tests the gap and not the valence top alone.

### The alignment

| Face | Ionisation energy, r²SCAN+rVV10 (eV) | Electron affinity (eV) | Ionisation energy, shifted by HSE06 (eV) | Electron affinity (eV) |
| --- | --- | --- | --- | --- |
| (001) | 4.73 | 2.38 | 5.07 | 2.18 |
| (100) | 4.17 | 1.82 | 4.51 | 1.62 |

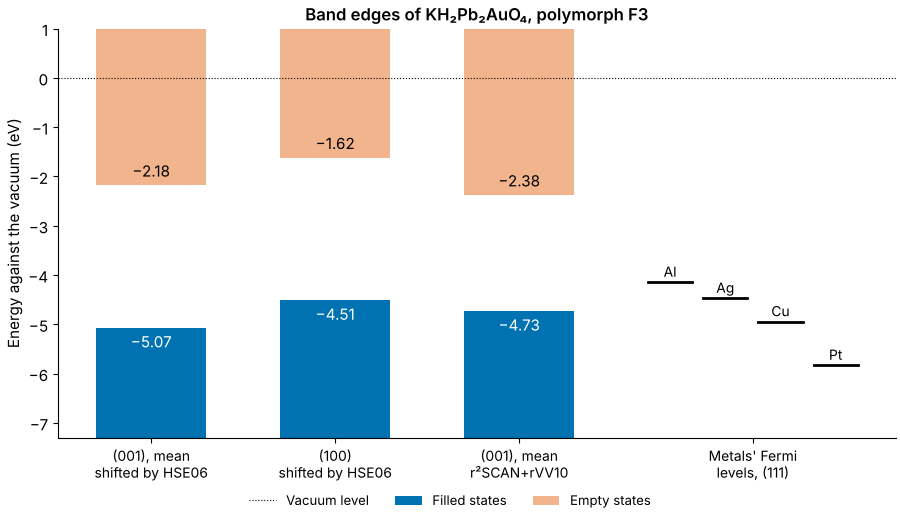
The band edges against the vacuum, face by face, beside the Fermi levels of metals as calculated in r²SCAN+rVV10. A mean is that of a slab's two unlike sides.

In r²SCAN+rVV10 the (001) slab has no state as much as 0.15 eV inside the crystal's gap, on its k-mesh.

By the Schottky–Mott rule a metal of work function Φ has a barrier of Φ less the affinity for electrons, and of the ionisation energy less Φ for holes. A negative barrier means that carriers spill in. Real interfaces have states of their own, which draw the barriers toward a common value. The metals' work functions come from (111) slabs, calculated in r²SCAN+rVV10 by the same method. For each, the Fermi level and the planar average were:

```
Al, 9 layers, 20×20×1 mesh

 E-fermi :   4.0038     XC(G=0):  -7.6679     alpha+bet : -9.9940

−14.64 8.146; −13.14 8.146; −11.64 8.032; −10.14 3.371; −8.64 −3.695; −7.14 −11.490; −5.64 3.044; −4.14 −6.661; −2.64 −9.401; −1.14 3.188; 0.36 −9.142; 1.86 −6.858; 3.36 3.047; 4.86 −11.383; 6.36 −4.547; 7.86 2.814; 9.36 −13.411; 10.86 7.278; 12.36 8.130; 13.86 8.147; 15.36 8.145
```

So Al has 8.146 − (4.004) = 4.14 eV.

```
Ag, 9 layers, 20×20×1 mesh

 E-fermi :   3.0705     XC(G=0):  -8.9833     alpha+bet : -6.3007

−15.12 7.538; −13.62 7.537; −12.12 7.489; −10.62 5.384; −9.12 −10.134; −7.62 −4.396; −6.12 2.654; −4.62 −13.264; −3.12 0.235; −1.62 −0.237; −0.12 −13.071; 1.38 2.918; 2.88 −5.026; 4.38 −9.917; 5.88 3.656; 7.38 −9.875; 8.88 −4.741; 10.38 3.585; 11.88 7.450; 13.38 7.536; 14.88 7.538
```

So Ag has 7.538 − (3.070) = 4.47 eV.

```
Cu, 10 layers, 22×22×1 mesh

 E-fermi :   1.7365     XC(G=0):  -9.4817     alpha+bet : -7.3724

−14.81 6.679; −13.31 6.674; −11.81 6.627; −10.31 4.255; −8.81 −5.879; −7.31 −8.695; −5.81 −1.137; −4.31 0.255; −2.81 −7.567; −1.31 −7.301; 0.19 0.661; 1.69 −1.623; 3.19 −9.003; 4.69 −5.147; 6.19 1.355; 7.69 −3.765; 9.19 −9.046; 10.69 5.743; 12.19 6.656; 13.69 6.675; 15.19 6.680
```

So Cu has 6.679 − (1.736) = 4.94 eV.

```
Pt, 9 layers, 20×20×1 mesh

 E-fermi :   4.3449     XC(G=0): -10.1580     alpha+bet : -9.2344

−14.69 10.172; −13.19 10.170; −11.69 10.127; −10.19 6.765; −8.69 −10.223; −7.19 −10.721; −5.69 3.965; −4.19 −12.144; −2.69 −10.215; −1.19 3.995; 0.31 −12.902; 1.81 −9.117; 3.31 3.831; 4.81 −13.684; 6.31 −8.427; 7.81 4.113; 9.31 −14.334; 10.81 9.616; 12.31 10.164; 13.81 10.171; 15.31 10.172
```

So Pt has 10.172 − (4.345) = 5.83 eV.

The barriers are those on (001), as the mean of its two sides, in the HSE06-shifted levels, whose ionisation energy is 5.07 eV and affinity 2.18 eV. Another face's differ as its edges do.

| Metal | Φ on (111) (eV) | Barrier for electrons (eV) | Barrier for holes (eV) |
| --- | --- | --- | --- |
| Al | 4.14 | 1.97 | 0.92 |
| Ag | 4.47 | 2.29 | 0.60 |
| Cu | 4.94 | 2.77 | 0.12 |
| Pt | 5.83 | 3.65 | −0.76 |

### Wall times

VASP, r²SCAN+rVV10: the crystal of 40 atoms on a 5×3×2 mesh took 6 minutes on a machine with 16 CPU cores. VASP, HSE06 and r²SCAN+rVV10 together: the crystal of 40 atoms on a 4×2×1 mesh took 61 minutes on a machine with 60 CPU cores. VASP, HSE06 and r²SCAN+rVV10 together: the thin slab of 40 atoms on a 4×1×1 mesh took 55 minutes on half of a machine with 60 CPU cores.

### Result

On (001), the lowest of the faces that give band edges in DFT, the ionisation energy is 5.07 ± 0.15 eV and the electron affinity 2.18 ± 0.15 eV in the HSE06-shifted levels, with a gap of 2.89 eV. These are the means of its two unlike sides. The error in eV is 0.063 for the inner cores' scatter, 0.122 for the field inside, 0.017 for the last step of the relaxation, 0.000 for the mesh and 0.069 for the hybrid's shift, which combine as √(0.063² + 0.122² + 0.017² + 0.000² + 0.069²) = 0.155, and leaves out the functional's own. In r²SCAN+rVV10 they are 4.73 and 2.38 eV, which shows how much the functional matters. In the HSE06-shifted levels they are 4.51 and 1.62 eV on (100).

By the Schottky–Mott rule, which ignores the interface's own states, the barrier for electrons from Al is 1.97 eV, and that for holes from Pt is none. Water's redox levels weren't simulated, so nothing is claimed about splitting it.

### Limits

The faces are clean and in vacuum. Water, adsorbates or another termination add dipoles, which would move these levels. Spin–orbit coupling is left out, and would move an edge that lies on a heavy element. (011) gives no band edges, since its two sides differ, and its middle holds a field of about 0.2 V/Å, in a slab 10 Å thick. The (001) slab's lowest empty level is 35% Pb p, so spin–orbit coupling could move that edge, and the gap and barriers that rest on it.

## Dopants in polymorph F3 of KH₂Pb₂AuO₄

### The set-up

A dopant is useful if it takes a site as an ion of another charge, and leaves its spare electron or hole in a band. For each of the crystal's ions, the ion of one charge more or less that is nearest to it in tabulated radius, from a list of common dopants, was tried where one was near enough.

The supercell of 80 atoms, the settings of VASP's r²SCAN+rVV10, the formation energy and the crystal's chemical potentials are those of the native point defects. There the perfect cell's energy was −1670.9540 eV, and HSE06's band edges gave E_v = 2.100 eV and a gap of 2.91 eV.

### The dopants' chemical potentials

Each dopant is as rich as it can be without forming its pure element, or one of a few of its binaries with the crystal's elements. Unlike the crystal's own competing phases, these keep their calculated energies. Its other compounds weren't calculated, and any that form first would raise its formation energy, so these values favour dissolving it. The transition levels don't depend on that. A substitute was tried ionised and neutral, and with one more carrier if the neutral one kept its first, since two carriers together can be cheaper than one.

VASP's last line for each pure dopant is this, with the cell that it's for.

```
Ba2     1 F= -.52395586E+02 E0= -.52390781E+02  d E =-.961062E-02
Ag1     1 F= -.21035940E+02 E0= -.21035164E+02  d E =-.155172E-02
N8      1 F= -.71353963E+02 E0= -.71353963E+02  d E =-.110970E-37
F4      1 F= -.11426469E+02 E0= -.11426469E+02  d E =-.148604E-58
La2     1 F= -.59036755E+02 E0= -.59027918E+02  d E =-.176738E-01
```

So for each atom they have −26.1954 eV for Ba, −21.0352 eV for Ag, −8.9192 eV for N, −2.8566 eV for F and −29.5140 eV for La.

For the binaries it printed these.

```
Ba1O1       1 F= -.37453934E+02 E0= -.37453934E+02  d E =-.368773E-23
Ba1O2       1 F= -.43996353E+02 E0= -.43996353E+02  d E =-.611384E-14
O2Ag4       1 F= -.96500126E+02 E0= -.96500126E+02  d E =-.935247E-18
O2Ag6       1 F= -.13889612E+03 E0= -.13889276E+03  d E =-.672092E-02
Ag2O2       1 F= -.54335470E+02 E0= -.54331093E+02  d E =-.875395E-02
K2N6        1 F= -.66963519E+02 E0= -.66963519E+02  d E =-.483093E-30
H12N4       1 F= -.82471765E+02 E0= -.82471765E+02  d E =-.124775E-30
K1F1        1 F= -.14387787E+02 E0= -.14387787E+02  d E =-.769100E-11
K4F12       1 F= -.82069831E+02 E0= -.82069831E+02  d E =-.781437E-22
F2H2        1 F= -.19069991E+02 E0= -.19069991E+02  d E =-.144227E-22
Pb1F2       1 F= -.69285562E+02 E0= -.69285562E+02  d E =-.120250E-14
Au4F4       1 F= -.21871922E+03 E0= -.21871791E+03  d E =-.261828E-02
La2O3       1 F= -.95201155E+02 E0= -.95201155E+02  d E =-.177122E-37
```

A binary D_m X_n with a formation energy ΔH from the pure elements allows at most Δμ(D) = (ΔH − n Δμ(X))/m.

| Binary | ΔH (eV for its formula) | Most Δμ of the dopant, K-rich (eV) | Most Δμ of the dopant, K-poor (eV) |
|---|---|---|---|
| BaO | −5.58 | −4.63 | −4.71 |
| BaO₂ | −6.45 | −4.54 | −4.71 |
| Ag₂O | −0.50 | 0.22 | 0.18 |
| Ag₃O | −0.66 | 0.10 | 0.07 |
| AgO | −0.45 | 0.50 | 0.42 |
| KN₃ | −1.01 | 0.35 | 0.38 |
| H₃N | −1.47 | 2.31 | 2.43 |
| KF | −5.82 | −3.75 | −3.67 |
| KF₃ | −6.24 | −1.39 | −1.36 |
| HF | −3.27 | −2.01 | −1.97 |
| PbF₂ | −7.67 | −3.06 | −3.02 |
| AuF | −1.44 | −1.50 | −1.50 |
| La₂O₃ | −19.15 | −8.14 | −8.27 |

The lowest limit counts, and the pure element's is 0.

| Dopant | Δμ, K-rich (eV) | Δμ, K-poor (eV) |
|---|---|---|
| Ba | −4.63, by BaO | −4.71, by BaO |
| Ag | 0.00, by Ag | 0.00, by Ag |
| N | 0.00, by N | 0.00, by N |
| F | −3.75, by KF | −3.67, by KF |
| La | −8.14, by La₂O₃ | −8.27, by La₂O₃ |

### Choosing each dopant's site

Each was first relaxed on every distinct site, neutral, in the potential PET-MAD, which returned these energies in eV. A star marks a relaxation that hadn't ended. An element's distinct sites are numbered, and so are the voids between the atoms, the widest first.

| Dopant | Sites |
|---|---|
| Ba-on-Au substitute | Au1 −428.252; Au2 −427.974 |
| Ba-on-K substitute | K1 −429.520; K2 −429.582 |
| Ag-on-Pb substitute | Pb1 −423.921; Pb2 −423.853; Pb3 −423.914; Pb4 −423.807 |
| N-on-O substitute | O1 −425.986; O2 −426.509; O3 −425.820; O4 −426.515; O5 −426.053; O6 −426.488; O7 −425.716; O8 −426.594 |
| F-on-O substitute | O1 −424.683; O2 −424.031; O3 −424.528; O4 −423.720*; O5 −424.565; O6 −424.005; O7 −424.358; O8 −423.699 |
| La-on-Pb substitute | Pb1 −432.721; Pb2 −433.006; Pb3 −432.726; Pb4 −432.365 |

Together these 28 relaxations took 1 min of wall time on 60 CPU cores.

### The dopants, one by one

Each cell's orbitals, correction and error bar are found as for the native defects.

#### The Ba-on-Au substitute, on site Au1

##### Charge +1

VASP printed this energy after each step of the relaxation, in eV, and then these last iterations.

```
   1 F= -.16489272E+04 E0= -.16489272E+04  d E =-.117048E-29
   1 F= -.16519684E+04 E0= -.16519684E+04  d E =-.165197E+04
   2 F= -.16530524E+04 E0= -.16530524E+04  d E =-.165305E+04
   3 F= -.16533819E+04 E0= -.16533819E+04  d E =-.165338E+04
   4 F= -.16534960E+04 E0= -.16534960E+04  d E =-.165350E+04
   5 F= -.16535680E+04 E0= -.16535680E+04  d E =-.165357E+04
   6 F= -.16536144E+04 E0= -.16536144E+04  d E =-.165361E+04
   7 F= -.16536545E+04 E0= -.16536545E+04  d E =-.165365E+04
   8 F= -.16536888E+04 E0= -.16536888E+04  d E =-.165369E+04
   9 F= -.16537127E+04 E0= -.16537127E+04  d E =-.165371E+04
  10 F= -.16537354E+04 E0= -.16537354E+04  d E =-.165374E+04
  11 F= -.16537493E+04 E0= -.16537493E+04  d E =-.165375E+04
  12 F= -.16537559E+04 E0= -.16537559E+04  d E =-.165376E+04
  13 F= -.16537626E+04 E0= -.16537626E+04  d E =-.165376E+04
  14 F= -.16537705E+04 E0= -.16537705E+04  d E =-.165377E+04
  15 F= -.16537747E+04 E0= -.16537747E+04  d E =-.165377E+04
  16 F= -.16537786E+04 E0= -.16537786E+04  d E =-.165378E+04
  17 F= -.16537792E+04 E0= -.16537792E+04  d E =-.165378E+04
  18 F= -.16537807E+04 E0= -.16537807E+04  d E =-.165378E+04
   1 F= -.16537823E+04 E0= -.16537823E+04  d E =-.162234E-22

       N       E                     dE             d eps       ncg     rms          rms(c)
...
DAV:   2    -0.165384225292E+04    0.99721E-01   -0.75206E-01   720   0.257E+00    0.139E+00
DAV:   3    -0.165377977895E+04    0.62474E-01   -0.15539E-01   816   0.196E+00    0.567E-01
DAV:   4    -0.165378370508E+04   -0.39261E-02   -0.13088E-01   904   0.127E+00    0.443E-01
DAV:   5    -0.165378214343E+04    0.15616E-02   -0.30292E-02   888   0.549E-01    0.189E-01
DAV:   6    -0.165378233102E+04   -0.18759E-03   -0.59163E-03   664   0.190E-01    0.120E-01
DAV:   7    -0.165378233141E+04   -0.39022E-06   -0.78987E-04   512   0.137E-01
   1 F= -.16537823E+04 E0= -.16537823E+04  d E =-.162234E-22

  free  energy   TOTEN  =     -1653.78233141 eV
  energy  without entropy=    -1653.78233141  energy(sigma->0) =    -1653.78233141
```

At this charge every ion could keep its nominal one. It started from the perfect crystal's positions, slightly shaken. In 20 steps F fell by 4.86 eV, E0 ended at −1653.7823 eV, and the largest force ended at 0.065 eV/Å. Its electrons are even in number, and this run had no unpaired spins. The relaxation and the second sampling of k took 28 min of wall time on 16 CPU cores.

Its atoms are H 1 to 16, O 17 to 48, K 49 to 56, Ba 57, Au 58 to 64 and Pb 65 to 80. These are the relaxed atoms nearest to the defect, and any others that moved far.

| Atom | From the defect (Å) | Offset x, y, z (Å) | Moved (Å) |
|---|---|---|---|
| Ba57 (the defect's) | 0.00 | 0.00 0.00 0.00 | 0.87 |
| O48 | 2.50 | −1.27 −1.35 1.68 | 0.68 |
| O35 | 2.64 | −0.73 −0.61 −2.46 | 0.31 |
| O18 | 2.65 | 2.32 −0.58 −1.15 | 0.19 |
| O38 | 2.81 | −2.08 1.49 1.17 | 0.24 |
| H9 | 2.91 | −1.95 −0.75 2.02 | 1.19 |
| H14 | 3.12 | −0.09 −0.91 2.98 | 0.38 |
| O33 | 3.15 | 1.15 1.76 −2.34 | 0.24 |
| H7 | 3.19 | −1.72 2.42 1.17 | 0.13 |
| Pb68 | 3.32 | −1.04 2.31 −2.14 | 0.55 |
| Pb75 | 3.38 | 2.74 1.84 −0.75 | 0.20 |
| Pb66 | 3.56 | 1.47 −0.47 −3.21 | 0.15 |
| H15 | 3.59 | −1.98 −2.72 1.26 | 0.44 |
| K53 | 3.62 | −3.55 −0.48 −0.49 | 0.33 |
| O22 | 4.49 | −2.49 −3.56 1.11 | 0.43 |
| K56 | 4.96 | −0.84 −3.15 3.73 | 0.34 |
| O19 | 5.28 | −0.56 4.31 −3.01 | 0.30 |
| K49 | 5.29 | 5.24 −0.58 −0.47 | 0.32 |
| Au64 | 5.30 | 4.59 1.52 2.17 | 0.33 |

VASP's levels round the last filled one were these, in eV.

```
 k-point     1 :       0.1880   -0.1470    0.5000
  band No.  band energies     occupation
    282       1.9366      2.00000
    283       2.0223      2.00000
    284       2.0771      2.00000
    285       2.0870      2.00000
    286       2.1572      2.00000
    287       2.3873      2.00000
    288       4.9019      0.00000
    289       5.0000      0.00000
    290       5.0975      0.00000
    291       5.2581      0.00000
    292       5.4784      0.00000
    293       5.5750      0.00000
```

The mean potential at the atoms differs from the perfect cell's so that −0.066 eV is added to each, and the perfect cell's highest filled level, 2.392 eV, is taken away. The shares are from VASP's projections on the atoms.

| Band | Level (eV) | Filling | Atoms spanned | Largest shares |
|---|---|---|---|---|
| 287 | −0.07 | 1.00 | 35.1 | O26 5%, O44 5%, O42 4% |
| 288 | 2.44 | 0.00 | 41.4 | Au63 4%, Au59 4%, Pb72 4% |

VASP's potentials at the atoms were these, in eV.

```
       1 -37.8301       2 -37.9894       3 -38.0802       4 -38.0980       5 -38.1379
       6 -37.9798       7 -37.9999       8 -37.9868       9 -38.5847      10 -38.0309
      11 -38.1200      12 -38.0039      13 -38.1024      14 -38.1018      15 -37.6229
      16 -38.0317      17 -75.1129      18 -74.7701      19 -75.4786      20 -75.7073
      21 -75.5325      22 -75.8517      23 -75.6653      24 -76.1376      25 -75.1399
      26 -75.4456      27 -75.2631      28 -75.5524      29 -75.4649      30 -76.2021
      31 -75.3785      32 -76.1418      33 -75.0191      34 -75.5307      35 -75.0156
      36 -75.6371      37 -75.5645      38 -76.1082      39 -75.6587      40 -76.1260
      41 -75.0315      42 -75.4797      43 -75.1138      44 -75.4109      45 -75.3747
      46 -76.1729      47 -75.3592      48 -75.4980      49 -13.7723      50 -13.8546
      51 -13.3637      52 -13.3922      53 -14.1524      54 -13.8468      55 -13.3452
      56 -13.1494      57 -41.3250      58 -75.2945      59 -75.3388      60 -75.3578
      61 -75.4261      62 -75.2769      63 -75.3004      64 -75.2347      65 -99.6711
      66 -99.4463      67 -99.4934      68 -99.6308      69 -99.5494      70 -99.5371
      71 -99.3706      72 -99.5327      73 -99.5504      74 -99.5908      75 -99.6065
      76 -99.5403      77 -99.3848      78 -99.4947      79 -99.3511      80 -99.4733
```

The point-charge model gives +0.004 eV for the images. Beyond 4.79 Å the 55 far atoms' potentials differ from the model's by +0.018 V, with a scatter of 0.143 V. So E_corr = 0.004 − (+1)(0.018) = −0.014 eV.

E_defect − E_perfect = −1653.7823 − (−1670.9540) = 17.172 eV.

With the second sampling of k the same atoms gave this.

```
   1 F= -.16537786E+04 E0= -.16537786E+04  d E =-.664646E-33
```

There the difference is −1653.7786 − (−1670.9444) = 17.166 eV. The error bar is √(0.006² + 0.143² + 0.001²), which is rounded to 0.15 eV.

Against the pure elements, with E_F = 0, E_f = 17.172 + (−0.014) + (−50.383) − (−26.195) + (+1)(2.100) = −4.93 ± 0.15 eV. It becomes −4.93 + (0.06) − (−4.63) = −0.24 eV when K-rich and −4.93 + (0.06) − (−4.71) = −0.16 eV when K-poor.

##### Charge 0

VASP printed this energy after each step of the relaxation, in eV, and then these last iterations.

```
   1 F= -.16483426E+04 E0= -.16483426E+04  d E =-.132259E-09  mag=     1.0000
   1 F= -.16487621E+04 E0= -.16487621E+04  d E =-.164876E+04  mag=     1.0000
   2 F= -.16488504E+04 E0= -.16488504E+04  d E =-.164885E+04  mag=     1.0000
   3 F= -.16488998E+04 E0= -.16488998E+04  d E =-.164890E+04  mag=     1.0000
   4 F= -.16489172E+04 E0= -.16489172E+04  d E =-.164892E+04  mag=     1.0000
   5 F= -.16489307E+04 E0= -.16489307E+04  d E =-.164893E+04  mag=     1.0000
   6 F= -.16489401E+04 E0= -.16489401E+04  d E =-.164894E+04  mag=     1.0000
   7 F= -.16489458E+04 E0= -.16489458E+04  d E =-.164895E+04  mag=     1.0000
   8 F= -.16489504E+04 E0= -.16489504E+04  d E =-.164895E+04  mag=     1.0000
   9 F= -.16489526E+04 E0= -.16489526E+04  d E =-.164895E+04  mag=     1.0000
  10 F= -.16489540E+04 E0= -.16489540E+04  d E =-.164895E+04  mag=     1.0000
  11 F= -.16489526E+04 E0= -.16489526E+04  d E =-.164895E+04  mag=     1.0000
  12 F= -.16489531E+04 E0= -.16489531E+04  d E =-.164895E+04  mag=     1.0000
  13 F= -.16489526E+04 E0= -.16489526E+04  d E =-.164895E+04  mag=     1.0000
  14 F= -.16489550E+04 E0= -.16489550E+04  d E =-.164895E+04  mag=     1.0000
   1 F= -.16489550E+04 E0= -.16489550E+04  d E =-.342556E-15  mag=     1.0000

       N       E                     dE             d eps       ncg     rms          rms(c)
...
DAV:   9    -0.164895664777E+04   -0.13889E-02   -0.29076E-02  1360   0.478E-01    0.336E-01
DAV:  10    -0.164895528343E+04    0.13643E-02   -0.14539E-02  1448   0.339E-01    0.154E-01
DAV:  11    -0.164895505193E+04    0.23149E-03   -0.31829E-03  1488   0.160E-01    0.124E-01
DAV:  12    -0.164895519384E+04   -0.14191E-03   -0.34225E-03  1288   0.197E-01    0.107E-01
DAV:  13    -0.164895502834E+04    0.16550E-03   -0.60782E-04   928   0.928E-02    0.781E-02
DAV:  14    -0.164895500395E+04    0.24399E-04   -0.10560E-03  1120   0.690E-02
   1 F= -.16489550E+04 E0= -.16489550E+04  d E =-.342556E-15  mag=     1.0000

  free  energy   TOTEN  =     -1648.95500395 eV
  energy  without entropy=    -1648.95500395  energy(sigma->0) =    -1648.95500395
```

It has 1 electron more than the nominal charges would give. It started from PET-MAD's structure, with the bonds round one or two ions bent to hold the extra charge, slightly shaken. In 16 steps F fell by 0.61 eV, E0 ended at −1648.9550 eV, and the largest force ended at 0.031 eV/Å. The cell's moment is 1.00 μB. The relaxation and the second sampling of k took 35 min of wall time on 16 CPU cores.

Its atoms are H 1 to 16, O 17 to 48, K 49 to 56, Ba 57, Au 58 to 64 and Pb 65 to 80. These are the relaxed atoms nearest to the defect, and any others that moved far or hold much spin, with the moments that VASP found in their spheres.

| Atom | From the defect (Å) | Offset x, y, z (Å) | Moved (Å) | Moment (μB) |
|---|---|---|---|---|
| Ba57 (the defect's) | 0.00 | 0.00 0.00 0.00 | 0.83 | 0.04 |
| O48 | 2.52 | −1.36 −1.22 1.73 | 0.73 | 0.00 |
| O35 | 2.62 | −0.64 −0.55 −2.48 | 0.30 | 0.00 |
| O18 | 2.68 | 2.40 −0.48 −1.11 | 0.21 | 0.01 |
| O38 | 2.84 | −2.06 1.60 1.13 | 0.20 | 0.00 |
| H9 | 2.94 | −2.05 −0.60 2.03 | 1.22 | 0.00 |
| H14 | 3.08 | −0.12 −0.80 2.97 | 0.39 | 0.00 |
| H7 | 3.25 | −1.69 2.53 1.14 | 0.10 | 0.00 |
| O33 | 3.25 | 1.25 1.82 −2.39 | 0.19 | 0.00 |
| Pb68 | 3.34 | −0.90 2.39 −2.15 | 0.52 | 0.01 |
| Pb75 | 3.43 | 2.75 1.92 −0.72 | 0.16 | 0.01 |
| H15 | 3.54 | −2.02 −2.62 1.25 | 0.47 | 0.00 |
| Pb66 | 3.58 | 1.58 −0.46 −3.18 | 0.11 | 0.00 |
| K53 | 3.64 | −3.58 −0.32 −0.52 | 0.42 | 0.01 |
| Pb67 | 3.76 | 2.51 −2.75 −0.49 | 0.30 | 0.09 |
| O22 | 4.43 | −2.51 −3.48 1.11 | 0.47 | 0.00 |
| K56 | 4.86 | −0.84 −3.05 3.69 | 0.34 | 0.00 |
| Au64 | 5.31 | 4.57 1.62 2.17 | 0.36 | 0.00 |
| K49 | 5.33 | 5.28 −0.52 −0.52 | 0.33 | 0.01 |
| O19 | 5.34 | −0.45 4.40 −3.00 | 0.31 | 0.00 |
| Pb74 | 5.89 | 1.81 4.57 −3.24 | 0.38 | 0.01 |

VASP's levels round the last filled one were these, in eV.

```
 spin component 1
 k-point     1 :       0.1880   -0.1470    0.5000
  band No.  band energies     occupation
    283       1.9774      1.00000
    284       2.0331      1.00000
    285       2.0659      1.00000
    286       2.1469      1.00000
    287       2.3638      1.00000
    288       4.5766      1.00000
    289       4.8490      0.00000
    290       5.0284      0.00000
    291       5.1632      0.00000
    292       5.3811      0.00000
    293       5.5370      0.00000
    294       5.5465      0.00000
 spin component 2
 k-point     1 :       0.1880   -0.1470    0.5000
  band No.  band energies     occupation
    282       1.9424      1.00000
    283       1.9930      1.00000
    284       2.0440      1.00000
    285       2.0945      1.00000
    286       2.1624      1.00000
    287       2.3739      1.00000
    288       4.8498      0.00000
    289       4.9730      0.00000
    290       5.0932      0.00000
    291       5.2532      0.00000
    292       5.4525      0.00000
    293       5.5682      0.00000
```

The mean potential at the atoms differs from the perfect cell's so that −0.060 eV is added to each, and the perfect cell's highest filled level, 2.392 eV, is taken away. The shares are from VASP's projections on the atoms.

| Spin | Band | Level (eV) | Filling | Atoms spanned | Largest shares |
|---|---|---|---|---|---|
| up | 288 | 2.13 | 1.00 | 14.2 | Pb67 20%, Ba57 8%, Pb76 7% |
| up | 289 | 2.40 | 0.00 | 37.9 | Pb69 6%, Pb77 5%, Pb78 5% |
| down | 287 | −0.08 | 1.00 | 37.7 | O34 5%, O18 5%, Au64 4% |
| down | 288 | 2.40 | 0.00 | 35.6 | Pb72 5%, Au60 5%, Pb71 5% |

E_defect − E_perfect = −1648.9550 − (−1670.9540) = 21.999 eV.

With the second sampling of k the same atoms gave this.

```
   1 F= -.16489273E+04 E0= -.16489273E+04  d E =-.239253E-15  mag=     1.0001
```

There the difference is −1648.9273 − (−1670.9444) = 22.017 eV. The error bar is √(0.018² + 0.001²), which is rounded to 0.02 eV.

Against the pure elements, with E_F = 0, E_f = 21.999 + (−50.383) − (−26.195) = −2.19 ± 0.02 eV. It becomes −2.19 + (0.06) − (−4.63) = 2.50 eV when K-rich and −2.19 + (0.06) − (−4.71) = 2.58 eV when K-poor.

##### Charge −1

VASP printed this energy after each step of the relaxation, in eV, and then these last iterations.

```
   1 F= -.16440699E+04 E0= -.16440698E+04  d E =-.150428E-03
   1 F= -.16441103E+04 E0= -.16441103E+04  d E =-.164411E+04
   2 F= -.16441312E+04 E0= -.16441312E+04  d E =-.164413E+04
   3 F= -.16441340E+04 E0= -.16441340E+04  d E =-.164413E+04
   4 F= -.16441362E+04 E0= -.16441362E+04  d E =-.164414E+04
   5 F= -.16441382E+04 E0= -.16441382E+04  d E =-.164414E+04
   6 F= -.16441412E+04 E0= -.16441412E+04  d E =-.164414E+04
   7 F= -.16441411E+04 E0= -.16441411E+04  d E =-.164414E+04
   8 F= -.16441516E+04 E0= -.16441516E+04  d E =-.164415E+04
   9 F= -.16441561E+04 E0= -.16441561E+04  d E =-.164416E+04
  10 F= -.16441701E+04 E0= -.16441701E+04  d E =-.164417E+04
  11 F= -.16441302E+04 E0= -.16441302E+04  d E =-.164413E+04
  12 F= -.16441894E+04 E0= -.16441894E+04  d E =-.164419E+04
  13 F= -.16441774E+04 E0= -.16441774E+04  d E =-.164418E+04
  14 F= -.16442068E+04 E0= -.16442068E+04  d E =-.164421E+04
  15 F= -.16442121E+04 E0= -.16442121E+04  d E =-.164421E+04
  16 F= -.16442187E+04 E0= -.16442187E+04  d E =-.164422E+04
  17 F= -.16442201E+04 E0= -.16442201E+04  d E =-.164422E+04
  18 F= -.16442213E+04 E0= -.16442213E+04  d E =-.164422E+04
   1 F= -.16442212E+04 E0= -.16442212E+04  d E =-.338961E-12

       N       E                     dE             d eps       ncg     rms          rms(c)
...
DAV:   7    -0.164422408616E+04   -0.13639E-02   -0.19110E-02   928   0.450E-01    0.356E-01
DAV:   8    -0.164422179382E+04    0.22923E-02   -0.27582E-02   856   0.560E-01    0.202E-01
DAV:   9    -0.164422291953E+04   -0.11257E-02   -0.12774E-02   680   0.259E-01    0.296E-01
DAV:  10    -0.164422162353E+04    0.12960E-02   -0.44680E-03   688   0.174E-01    0.169E-01
DAV:  11    -0.164422123723E+04    0.38630E-03   -0.26803E-03   592   0.116E-01    0.500E-02
DAV:  12    -0.164422122123E+04    0.16001E-04   -0.64642E-04   496   0.662E-02
   1 F= -.16442212E+04 E0= -.16442212E+04  d E =-.338961E-12

  free  energy   TOTEN  =     -1644.22122123 eV
  energy  without entropy=    -1644.22122123  energy(sigma->0) =    -1644.22122123
```

It has 2 electrons more than the nominal charges would give. It started from the neutral state's atoms. In 20 steps F fell by 0.15 eV, E0 ended at −1644.2212 eV, and the largest force ended at 0.041 eV/Å. Its electrons are even in number, and this run had no unpaired spins. The relaxation and the second sampling of k took 40 min of wall time on 16 CPU cores.

Its atoms are H 1 to 16, O 17 to 48, K 49 to 56, Ba 57, Au 58 to 64 and Pb 65 to 80. These are the relaxed atoms nearest to the defect, and any others that moved far.

| Atom | From the defect (Å) | Offset x, y, z (Å) | Moved (Å) |
|---|---|---|---|
| Ba57 (the defect's) | 0.00 | 0.00 0.00 0.00 | 0.96 |
| O48 | 2.53 | −1.40 −1.25 1.70 | 0.83 |
| O35 | 2.59 | −0.47 −0.58 −2.48 | 0.34 |
| O18 | 2.69 | 2.47 −0.47 −0.95 | 0.26 |
| O38 | 2.79 | −2.02 1.61 1.06 | 0.08 |
| H9 | 2.95 | −2.12 −0.65 1.96 | 1.33 |
| H14 | 3.06 | −0.10 −0.82 2.95 | 0.45 |
| H7 | 3.21 | −1.63 2.53 1.12 | 0.02 |
| Pb68 | 3.34 | −0.59 2.43 −2.21 | 0.61 |
| O33 | 3.41 | 1.51 1.79 −2.48 | 0.11 |
| Pb75 | 3.51 | 2.88 1.88 −0.71 | 0.15 |
| H15 | 3.57 | −2.00 −2.70 1.19 | 0.57 |
| Pb66 | 3.60 | 1.78 −0.60 −3.07 | 0.26 |
| Pb67 | 3.60 | 2.39 −2.69 −0.07 | 0.82 |
| K53 | 3.67 | −3.62 −0.16 −0.61 | 0.68 |
| O29 | 3.77 | 0.56 −0.66 3.67 | 0.34 |
| Pb69 | 3.79 | 2.60 −0.75 2.65 | 0.35 |
| O17 | 3.85 | 1.40 −2.81 −2.23 | 0.40 |
| O22 | 4.48 | −2.46 −3.58 1.08 | 0.57 |
| O44 | 4.63 | 2.87 1.80 3.15 | 0.34 |
| K56 | 4.80 | −0.72 −3.10 3.59 | 0.35 |
| O39 | 5.26 | −4.36 1.50 −2.53 | 0.54 |
| Au64 | 5.32 | 4.63 1.52 2.15 | 0.46 |
| O19 | 5.39 | −0.20 4.45 −3.04 | 0.42 |

VASP's levels round the last filled one were these, in eV.

```
 k-point     1 :       0.1880   -0.1470    0.5000
  band No.  band energies     occupation
    283       1.9518      2.00000
    284       2.0553      2.00000
    285       2.0833      2.00000
    286       2.1747      2.00000
    287       2.3998      2.00000
    288       4.3654      2.00000
    289       4.7752      0.00000
    290       4.9834      0.00000
    291       5.2181      0.00000
    292       5.3203      0.00000
    293       5.4543      0.00000
    294       5.5328      0.00000
```

The mean potential at the atoms differs from the perfect cell's so that −0.055 eV is added to each, and the perfect cell's highest filled level, 2.392 eV, is taken away. The shares are from VASP's projections on the atoms.

| Band | Level (eV) | Filling | Atoms spanned | Largest shares |
|---|---|---|---|---|
| 288 | 1.92 | 1.00 | 8.1 | Pb67 32%, Au60 9%, Ba57 7% |
| 289 | 2.33 | 0.00 | 36.4 | Pb79 5%, Pb69 5%, Pb72 5% |

VASP's potentials at the atoms were these, in eV.

```
       1 -37.8372       2 -37.8307       3 -38.3292       4 -37.6416       5 -38.3158
       6 -38.2014       7 -37.9896       8 -38.3377       9 -38.4563      10 -37.4478
      11 -38.4424      12 -37.8240      13 -38.3936      14 -38.2167      15 -37.6836
      16 -38.3507      17 -75.0465      18 -74.6581      19 -75.2191      20 -75.5278
      21 -75.3629      22 -75.8785      23 -75.3991      24 -76.2914      25 -75.3320
      26 -75.6257      27 -75.3545      28 -75.6275      29 -75.5370      30 -76.4238
      31 -75.6253      32 -76.1195      33 -74.7705      34 -75.3610      35 -74.8658
      36 -75.5570      37 -75.2654      38 -76.0514      39 -74.5770      40 -76.3480
      41 -75.2051      42 -75.6717      43 -75.3150      44 -75.5276      45 -75.5270
      46 -76.3659      47 -75.6112      48 -75.3270      49 -13.5630      50 -13.7949
      51 -13.6244      52 -13.5878      53 -13.7200      54 -13.7509      55 -13.6882
      56 -13.3582      57 -41.0240      58 -75.2969      59 -75.5517      60 -75.2764
      61 -75.3758      62 -75.4309      63 -75.5048      64 -75.3044      65 -99.6015
      66 -99.2931      67 -98.9800      68 -99.4451      69 -99.6836      70 -99.7850
      71 -99.6250      72 -99.7226      73 -99.4216      74 -99.3700      75 -99.3982
      76 -99.4189      77 -99.5848      78 -99.7070      79 -99.6108      80 -99.6928
```

The point-charge model gives +0.004 eV for the images. Beyond 4.79 Å the 54 far atoms' potentials differ from the model's by −0.062 V, with a scatter of 0.167 V. So E_corr = 0.004 − (−1)(−0.062) = −0.058 eV.

E_defect − E_perfect = −1644.2212 − (−1670.9540) = 26.733 eV.

With the second sampling of k the same atoms gave this.

```
   1 F= -.16441531E+04 E0= -.16441531E+04  d E =-.646286E-28
```

There the difference is −1644.1531 − (−1670.9444) = 26.791 eV. The error bar is √(0.058² + 0.167² + 0.002²), which is rounded to 0.18 eV.

Against the pure elements, with E_F = 0, E_f = 26.733 + (−0.058) + (−50.383) − (−26.195) + (−1)(2.100) = 0.39 ± 0.18 eV. It becomes 0.39 + (0.06) − (−4.63) = 5.07 eV when K-rich and 0.39 + (0.06) − (−4.71) = 5.15 eV when K-poor.

##### Its transition levels

Its lowest states cross where E_F = (0.39 − (−4.93))/2 = 2.66 eV, from +1 to −1.

#### The Ba-on-K substitute, on site K2

##### Charge +1

VASP printed this energy after each step of the relaxation, in eV, and then these last iterations.

```
   1 F= -.16967532E+04 E0= -.16967532E+04  d E =-.734064E-36
   1 F= -.16970477E+04 E0= -.16970477E+04  d E =-.169705E+04
   2 F= -.16971358E+04 E0= -.16971358E+04  d E =-.169714E+04
   3 F= -.16971557E+04 E0= -.16971557E+04  d E =-.169716E+04
   4 F= -.16971654E+04 E0= -.16971654E+04  d E =-.169717E+04
   5 F= -.16971723E+04 E0= -.16971723E+04  d E =-.169717E+04
   6 F= -.16971781E+04 E0= -.16971781E+04  d E =-.169718E+04
   7 F= -.16971821E+04 E0= -.16971821E+04  d E =-.169718E+04
   8 F= -.16971843E+04 E0= -.16971843E+04  d E =-.169718E+04
   9 F= -.16971893E+04 E0= -.16971893E+04  d E =-.169719E+04
  10 F= -.16971869E+04 E0= -.16971869E+04  d E =-.169719E+04
  11 F= -.16971913E+04 E0= -.16971913E+04  d E =-.169719E+04
  12 F= -.16971876E+04 E0= -.16971876E+04  d E =-.169719E+04
  13 F= -.16971912E+04 E0= -.16971912E+04  d E =-.169719E+04
  14 F= -.16970244E+04 E0= -.16970244E+04  d E =-.169702E+04
  15 F= -.16971924E+04 E0= -.16971924E+04  d E =-.169719E+04
  16 F= -.16971927E+04 E0= -.16971927E+04  d E =-.169719E+04
   1 F= -.16971932E+04 E0= -.16971932E+04  d E =-.433737E-27

       N       E                     dE             d eps       ncg     rms          rms(c)
...
DAV:   2    -0.169722508061E+04    0.72464E-01   -0.40846E-01   744   0.188E+00    0.107E+00
DAV:   3    -0.169718990794E+04    0.35173E-01   -0.12034E-01   768   0.154E+00    0.368E-01
DAV:   4    -0.169719375652E+04   -0.38486E-02   -0.58120E-02   832   0.695E-01    0.303E-01
DAV:   5    -0.169719329405E+04    0.46247E-03   -0.15505E-02   928   0.402E-01    0.142E-01
DAV:   6    -0.169719332985E+04   -0.35799E-04   -0.25118E-03   632   0.123E-01    0.115E-01
DAV:   7    -0.169719322215E+04    0.10770E-03   -0.75457E-04   496   0.962E-02
   1 F= -.16971932E+04 E0= -.16971932E+04  d E =-.433737E-27

  free  energy   TOTEN  =     -1697.19322215 eV
  energy  without entropy=    -1697.19322215  energy(sigma->0) =    -1697.19322215
```

At this charge every ion could keep its nominal one. It started from the perfect crystal's positions, slightly shaken. In 18 steps F fell by 0.44 eV, E0 ended at −1697.1932 eV, and the largest force ended at 0.045 eV/Å. Its electrons are even in number, and this run had no unpaired spins. The relaxation and the second sampling of k took 24 min of wall time on 16 CPU cores.

Its atoms are H 1 to 16, O 17 to 48, K 49 to 55, Ba 56, Au 57 to 64 and Pb 65 to 80. These are the relaxed atoms nearest to the defect, and any others that moved far.

| Atom | From the defect (Å) | Offset x, y, z (Å) | Moved (Å) |
|---|---|---|---|
| Ba56 (the defect's) | 0.00 | 0.00 0.00 0.00 | 0.22 |
| H16 | 2.61 | −0.90 2.32 0.79 | 0.06 |
| O29 | 2.63 | −0.35 0.00 −2.61 | 0.11 |
| O47 | 2.67 | −1.47 −2.23 −0.01 | 0.16 |
| O31 | 2.69 | −1.47 2.25 −0.01 | 0.15 |
| H8 | 2.70 | −0.89 −2.43 0.77 | 0.03 |
| H5 | 2.81 | 1.07 0.48 2.56 | 0.20 |
| O27 | 2.86 | 2.44 0.04 −1.50 | 0.20 |
| O24 | 2.87 | 1.49 −0.40 2.42 | 0.15 |
| O30 | 2.98 | 0.22 2.02 2.18 | 0.13 |
| H3 | 3.01 | 0.64 −1.87 2.27 | 0.13 |
| O46 | 3.49 | 0.15 −2.72 2.18 | 0.08 |
| H14 | 3.52 | −0.95 −0.04 −3.39 | 0.09 |
| Pb80 | 3.55 | 2.23 2.58 −1.00 | 0.20 |

VASP's levels round the last filled one were these, in eV.

```
 k-point     1 :       0.1880   -0.1470    0.5000
  band No.  band energies     occupation
    284       2.1090      2.00000
    285       2.1770      2.00000
    286       2.2765      2.00000
    287       2.3063      2.00000
    288       2.3153      2.00000
    289       2.6020      2.00000
    290       4.9168      0.00000
    291       5.0778      0.00000
    292       5.2803      0.00000
    293       5.3718      0.00000
    294       5.5575      0.00000
    295       5.7074      0.00000
```

The mean potential at the atoms differs from the perfect cell's so that −0.140 eV is added to each, and the perfect cell's highest filled level, 2.392 eV, is taken away. The shares are from VASP's projections on the atoms.

| Band | Level (eV) | Filling | Atoms spanned | Largest shares |
|---|---|---|---|---|
| 289 | 0.07 | 1.00 | 29.3 | O33 6%, O19 6%, O17 6% |
| 290 | 2.38 | 0.00 | 34.4 | Pb79 6%, Pb71 6%, Au63 5% |

VASP's potentials at the atoms were these, in eV.

```
       1 -38.0059       2 -37.6387       3 -38.3741       4 -37.6215       5 -38.4871
       6 -38.0913       7 -38.0348       8 -38.3548       9 -38.0132      10 -37.6442
      11 -38.1425      12 -37.6437      13 -38.1201      14 -38.1025      15 -38.0715
      16 -38.4802      17 -74.7713      18 -75.2954      19 -74.7818      20 -75.3207
      21 -75.1977      22 -76.0041      23 -75.1715      24 -76.3794      25 -75.0895
      26 -75.4592      27 -74.9978      28 -75.4143      29 -75.6215      30 -76.2994
      31 -75.7096      32 -76.0683      33 -74.7598      34 -75.2770      35 -74.7906
      36 -75.3077      37 -75.1997      38 -75.9785      39 -75.1752      40 -76.1127
      41 -75.1240      42 -75.5272      43 -75.3581      44 -75.4184      45 -75.3723
      46 -76.2960      47 -75.6643      48 -76.1023      49 -13.5977      50 -13.6824
      51 -13.4457      52 -13.6093      53 -13.6646      54 -13.5771      55 -13.4823
      56 -41.1004      57 -75.0857      58 -75.1526      59 -75.3280      60 -75.1569
      61 -75.1102      62 -75.1586      63 -75.3584      64 -75.1776      65 -99.2130
      66 -99.1915      67 -99.1973      68 -99.1865      69 -99.4139      70 -99.4948
      71 -99.4641      72 -99.5222      73 -99.2291      74 -99.1818      75 -99.1928
      76 -99.1873      77 -99.4139      78 -99.5841      79 -99.4593      80 -99.5099
```

The point-charge model gives +0.004 eV for the images. Beyond 4.79 Å the 52 far atoms' potentials differ from the model's by −0.151 V, with a scatter of 0.057 V. So E_corr = 0.004 − (+1)(−0.151) = +0.155 eV.

E_defect − E_perfect = −1697.1932 − (−1670.9540) = −26.239 eV.

With the second sampling of k the same atoms gave this.

```
   1 F= -.16971864E+04 E0= -.16971864E+04  d E =-.923027E-13
```

There the difference is −1697.1864 − (−1670.9444) = −26.242 eV. The error bar is √(0.003² + 0.057² + 0.001²), which is rounded to 0.06 eV.

Against the pure elements, with E_F = 0, E_f = −26.239 + (0.155) + (−5.710) − (−26.195) + (+1)(2.100) = −3.50 ± 0.06 eV. It becomes −3.50 + (−2.07) − (−4.63) = −0.94 eV when K-rich and −3.50 + (−2.15) − (−4.71) = −0.94 eV when K-poor.

##### Charge 0

VASP printed this energy after each step of the relaxation, in eV, and then these last iterations.

```
   1 F= -.16911681E+04 E0= -.16911681E+04  d E =-.522289E-05  mag=     0.9998
   1 F= -.16922012E+04 E0= -.16922012E+04  d E =-.169220E+04  mag=     1.0000
   2 F= -.16922755E+04 E0= -.16922755E+04  d E =-.169228E+04  mag=     1.0000
   3 F= -.16923181E+04 E0= -.16923181E+04  d E =-.169232E+04  mag=     1.0000
   4 F= -.16923271E+04 E0= -.16923271E+04  d E =-.169233E+04  mag=     1.0000
   5 F= -.16923337E+04 E0= -.16923337E+04  d E =-.169233E+04  mag=     1.0000
   6 F= -.16923376E+04 E0= -.16923376E+04  d E =-.169234E+04  mag=     1.0000
   7 F= -.16923409E+04 E0= -.16923409E+04  d E =-.169234E+04  mag=     1.0000
   8 F= -.16923433E+04 E0= -.16923433E+04  d E =-.169234E+04  mag=     1.0000
   9 F= -.16923446E+04 E0= -.16923446E+04  d E =-.169234E+04  mag=     1.0000
  10 F= -.16923461E+04 E0= -.16923461E+04  d E =-.169235E+04  mag=     1.0000
  11 F= -.16923448E+04 E0= -.16923448E+04  d E =-.169234E+04  mag=     1.0000
  12 F= -.16923473E+04 E0= -.16923473E+04  d E =-.169235E+04  mag=     1.0000
  13 F= -.16923458E+04 E0= -.16923458E+04  d E =-.169235E+04  mag=     1.0000
  14 F= -.16923484E+04 E0= -.16923484E+04  d E =-.169235E+04  mag=     1.0000
   1 F= -.16923456E+04 E0= -.16923456E+04  d E =-.549332E-11  mag=     1.0000

       N       E                     dE             d eps       ncg     rms          rms(c)
...
DAV:   4    -0.169234769927E+04   -0.40918E-01   -0.57437E-01  1688   0.203E+00    0.901E-01
DAV:   5    -0.169234705243E+04    0.64683E-03   -0.12901E-01  1824   0.123E+00    0.469E-01
DAV:   6    -0.169234647263E+04    0.57980E-03   -0.18318E-02  1368   0.373E-01    0.358E-01
DAV:   7    -0.169234556859E+04    0.90404E-03   -0.12451E-02  1384   0.320E-01    0.951E-02
DAV:   8    -0.169234565121E+04   -0.82613E-04   -0.35818E-03  1432   0.186E-01    0.531E-02
DAV:   9    -0.169234563788E+04    0.13330E-04   -0.40257E-04   800   0.636E-02
   1 F= -.16923456E+04 E0= -.16923456E+04  d E =-.549332E-11  mag=     1.0000

  free  energy   TOTEN  =     -1692.34563788 eV
  energy  without entropy=    -1692.34563788  energy(sigma->0) =    -1692.34563788
```

It started from PET-MAD's structure, with the bonds round one or two ions bent to hold the extra charge, slightly shaken. In 16 steps F fell by 1.18 eV, E0 ended at −1692.3456 eV, and the largest force ended at 0.066 eV/Å. The cell's moment is 1.00 μB. The relaxation and the second sampling of k took 32 min of wall time on 16 CPU cores.

Its atoms are H 1 to 16, O 17 to 48, K 49 to 55, Ba 56, Au 57 to 64 and Pb 65 to 80. These are the relaxed atoms nearest to the defect, and any others that moved far or hold much spin, with the moments that VASP found in their spheres.

| Atom | From the defect (Å) | Offset x, y, z (Å) | Moved (Å) | Moment (μB) |
|---|---|---|---|---|
| Ba56 (the defect's) | 0.00 | 0.00 0.00 0.00 | 0.22 | 0.00 |
| H16 | 2.60 | −0.91 2.32 0.75 | 0.04 | 0.00 |
| O29 | 2.63 | −0.35 −0.01 −2.61 | 0.10 | 0.00 |
| O47 | 2.65 | −1.43 −2.23 −0.05 | 0.17 | 0.02 |
| O31 | 2.66 | −1.44 2.23 −0.07 | 0.19 | 0.03 |
| H8 | 2.68 | −0.89 −2.42 0.75 | 0.02 | 0.00 |
| H5 | 2.81 | 1.06 0.55 2.55 | 0.15 | 0.00 |
| O27 | 2.84 | 2.44 0.01 −1.47 | 0.22 | 0.00 |
| O24 | 2.88 | 1.47 −0.35 2.45 | 0.10 | 0.00 |
| H3 | 2.99 | 0.64 −1.81 2.29 | 0.09 | 0.00 |
| O30 | 3.01 | 0.21 2.05 2.19 | 0.10 | 0.00 |
| O46 | 3.47 | 0.16 −2.68 2.21 | 0.04 | 0.00 |
| H14 | 3.53 | −0.94 −0.06 −3.40 | 0.07 | 0.00 |
| Pb80 | 3.54 | 2.27 2.56 −0.93 | 0.19 | 0.03 |
| K54 | 4.81 | −0.52 4.78 0.12 | 0.32 | 0.00 |

VASP's levels round the last filled one were these, in eV.

```
 spin component 1
 k-point     1 :       0.1880   -0.1470    0.5000
  band No.  band energies     occupation
    285       2.1645      1.00000
    286       2.2147      1.00000
    287       2.2453      1.00000
    288       2.2837      1.00000
    289       2.5429      1.00000
    290       4.7378      1.00000
    291       5.0067      0.00000
    292       5.1892      0.00000
    293       5.2660      0.00000
    294       5.5017      0.00000
    295       5.6683      0.00000
    296       5.7477      0.00000
 spin component 2
 k-point     1 :       0.1880   -0.1470    0.5000
  band No.  band energies     occupation
    284       2.1038      1.00000
    285       2.1750      1.00000
    286       2.2230      1.00000
    287       2.2544      1.00000
    288       2.2970      1.00000
    289       2.5503      1.00000
    290       4.9299      0.00000
    291       5.1059      0.00000
    292       5.2452      0.00000
    293       5.2991      0.00000
    294       5.5652      0.00000
    295       5.6969      0.00000
```

The mean potential at the atoms differs from the perfect cell's so that −0.134 eV is added to each, and the perfect cell's highest filled level, 2.392 eV, is taken away. The shares are from VASP's projections on the atoms.

| Spin | Band | Level (eV) | Filling | Atoms spanned | Largest shares |
|---|---|---|---|---|---|
| up | 290 | 2.21 | 1.00 | 23.1 | Pb79 10%, Pb71 10%, Au63 6% |
| up | 291 | 2.48 | 0.00 | 38 | Pb69 6%, Pb77 5%, Pb70 5% |
| down | 289 | 0.02 | 1.00 | 38.2 | O36 4%, O34 4%, O19 4% |
| down | 290 | 2.40 | 0.00 | 41.1 | Pb69 5%, Pb79 4%, Pb71 4% |

The orbital that holds the electron, or part of it, spans 23.1 atoms and lies near the conduction band's edge, so the electron has gone to the band. From this start the defect doesn't localise that carrier, so this isn't counted as a charge state of its own. The carrier is taken as free, which leaves out any weaker binding.

##### Its transition levels

Only charge +1 counts as a state of its own, so no level is found.

#### The Ag-on-Pb substitute, on site Pb1

##### Charge +1, started with one Pb oxidised by two

VASP printed this energy after each step of the relaxation, in eV, and then these last iterations.

```
   1 F= -.16276718E+04 E0= -.16276718E+04  d E =-.180086E-13
   1 F= -.16300522E+04 E0= -.16300522E+04  d E =-.163005E+04
   2 F= -.16325098E+04 E0= -.16325098E+04  d E =-.163251E+04
   3 F= -.16328214E+04 E0= -.16328214E+04  d E =-.163282E+04
   4 F= -.16332409E+04 E0= -.16332409E+04  d E =-.163324E+04
   5 F= -.16330849E+04 E0= -.16330849E+04  d E =-.163308E+04
   6 F= -.16337853E+04 E0= -.16337853E+04  d E =-.163379E+04
   7 F= -.16343689E+04 E0= -.16343689E+04  d E =-.163437E+04
   8 F= -.16341941E+04 E0= -.16341941E+04  d E =-.163419E+04
   9 F= -.16346100E+04 E0= -.16346100E+04  d E =-.163461E+04
  10 F= -.16347905E+04 E0= -.16347905E+04  d E =-.163479E+04
  11 F= -.16347981E+04 E0= -.16347981E+04  d E =-.163480E+04
  12 F= -.16349142E+04 E0= -.16349142E+04  d E =-.163491E+04
  13 F= -.16349467E+04 E0= -.16349467E+04  d E =-.163495E+04
  14 F= -.16349676E+04 E0= -.16349676E+04  d E =-.163497E+04
  15 F= -.16349826E+04 E0= -.16349826E+04  d E =-.163498E+04
  16 F= -.16349917E+04 E0= -.16349917E+04  d E =-.163499E+04
  17 F= -.16350009E+04 E0= -.16350009E+04  d E =-.163500E+04
  18 F= -.16350138E+04 E0= -.16350138E+04  d E =-.163501E+04
  19 F= -.16350269E+04 E0= -.16350269E+04  d E =-.163503E+04
  20 F= -.16350408E+04 E0= -.16350408E+04  d E =-.163504E+04
  21 F= -.16350602E+04 E0= -.16350602E+04  d E =-.163506E+04
  22 F= -.16350742E+04 E0= -.16350742E+04  d E =-.163507E+04
  23 F= -.16350924E+04 E0= -.16350924E+04  d E =-.163509E+04
  24 F= -.16351046E+04 E0= -.16351046E+04  d E =-.163510E+04
  25 F= -.16351177E+04 E0= -.16351177E+04  d E =-.163512E+04
  26 F= -.16351198E+04 E0= -.16351198E+04  d E =-.163512E+04
  27 F= -.16351263E+04 E0= -.16351263E+04  d E =-.163513E+04
  28 F= -.16351252E+04 E0= -.16351252E+04  d E =-.163513E+04
  29 F= -.16351288E+04 E0= -.16351288E+04  d E =-.163513E+04
  30 F= -.16351147E+04 E0= -.16351147E+04  d E =-.163511E+04
  31 F= -.16351320E+04 E0= -.16351320E+04  d E =-.163513E+04
   1 F= -.16351325E+04 E0= -.16351325E+04  d E =-.130273E-21

       N       E                     dE             d eps       ncg     rms          rms(c)
...
DAV:   6    -0.163513361940E+04    0.45088E-02   -0.65506E-02   736   0.613E-01    0.266E-01
DAV:   7    -0.163513325957E+04    0.35982E-03   -0.12474E-02   760   0.397E-01    0.208E-01
DAV:   8    -0.163513246763E+04    0.79195E-03   -0.54030E-03   952   0.303E-01    0.961E-02
DAV:   9    -0.163513296778E+04   -0.50015E-03   -0.66437E-03   632   0.191E-01    0.163E-01
DAV:  10    -0.163513257086E+04    0.39692E-03   -0.19053E-03   672   0.131E-01    0.894E-02
DAV:  11    -0.163513247603E+04    0.94830E-04   -0.13971E-03   560   0.833E-02
   1 F= -.16351325E+04 E0= -.16351325E+04  d E =-.130273E-21

  free  energy   TOTEN  =     -1635.13247603 eV
  energy  without entropy=    -1635.13247603  energy(sigma->0) =    -1635.13247603
```

It has 2 holes more than the nominal charges would give. It started from the atoms of charge 0, with that cation's neighbours drawn in. In 33 steps F fell by 7.46 eV, E0 ended at −1635.1325 eV, and the largest force ended at 0.076 eV/Å. Its electrons are even in number, and this run had no unpaired spins. The relaxation and the second sampling of k took 40 min of wall time on 16 CPU cores.

Its atoms are H 1 to 16, O 17 to 48, K 49 to 56, Ag 57, Au 58 to 65 and Pb 66 to 80. These are the relaxed atoms nearest to the defect, and any others that moved far.

| Atom | From the defect (Å) | Offset x, y, z (Å) | Moved (Å) |
|---|---|---|---|
| Ag57 (the defect's) | 0.00 | 0.00 0.00 0.00 | 0.36 |
| O36 | 2.37 | 0.58 2.24 0.49 | 0.19 |
| O20 | 2.37 | 0.56 −2.30 0.12 | 0.49 |
| O21 | 2.49 | −2.00 −0.42 1.42 | 0.48 |
| O19 | 2.65 | 1.45 −0.20 2.21 | 0.31 |
| H2 | 2.87 | −2.11 0.42 1.91 | 0.40 |
| H4 | 3.07 | −1.38 −1.61 2.23 | 0.54 |
| Au63 | 3.15 | 2.25 2.10 −0.66 | 0.20 |
| Au60 | 3.19 | −1.79 −0.15 −2.63 | 0.13 |
| K54 | 3.39 | −2.58 2.20 −0.08 | 0.18 |
| Pb68 | 3.41 | 1.10 −2.36 2.20 | 0.59 |
| Au59 | 3.50 | 2.33 −2.46 −0.87 | 0.21 |
| K50 | 3.50 | −2.51 −2.44 −0.19 | 0.18 |
| Pb76 | 3.59 | 1.16 2.09 2.68 | 0.32 |
| O39 | 3.80 | −1.01 −2.42 2.75 | 1.10 |
| H12 | 4.43 | −2.15 3.04 2.40 | 0.31 |
| O33 | 4.67 | 3.26 −2.43 2.30 | 0.34 |
| O35 | 5.13 | 1.29 −4.55 2.00 | 0.47 |

VASP's levels round the last filled one were these, in eV.

```
 k-point     1 :       0.1880   -0.1470    0.5000
  band No.  band energies     occupation
    281       1.7045      2.00000
    282       1.9002      2.00000
    283       1.9941      2.00000
    284       2.0944      2.00000
    285       2.1604      2.00000
    286       2.3211      2.00000
    287       3.3686      0.00000
    288       4.3903      0.00000
    289       4.7298      0.00000
    290       4.8778      0.00000
    291       5.0868      0.00000
    292       5.2550      0.00000
```

The mean potential at the atoms differs from the perfect cell's so that +0.129 eV is added to each, and the perfect cell's highest filled level, 2.392 eV, is taken away. The shares are from VASP's projections on the atoms.

| Band | Level (eV) | Filling | Atoms spanned | Largest shares |
|---|---|---|---|---|
| 286 | 0.06 | 1.00 | 26 | O25 7%, O42 7%, O41 6% |
| 287 | 1.11 | 0.00 | 7.2 | Pb68 28%, O33 13%, O39 12% |
| 288 | 2.13 | 0.00 | 8.2 | Pb67 30%, Au62 11%, Au58 7% |

VASP's potentials at the atoms were these, in eV.

```
       1 -38.1911       2 -37.8974       3 -38.2652       4 -37.7817       5 -38.1798
       6 -38.0876       7 -38.2938       8 -38.0925       9 -38.3735      10 -38.5952
      11 -38.0915      12 -38.2368      13 -38.1726      14 -38.1513      15 -38.3160
      16 -38.1397      17 -75.5954      18 -75.9387      19 -75.8034      20 -76.1433
      21 -75.1651      22 -76.2937      23 -75.7534      24 -76.1329      25 -75.1445
      26 -75.5249      27 -75.1433      28 -75.5933      29 -75.4734      30 -76.2224
      31 -75.3875      32 -76.3278      33 -75.8905      34 -75.8566      35 -75.8335
      36 -76.0762      37 -75.8381      38 -76.2578      39 -76.2919      40 -76.1591
      41 -75.0787      42 -75.4933      43 -75.1751      44 -75.5150      45 -75.4225
      46 -76.3138      47 -75.4064      48 -76.4501      49 -14.0505      50 -13.7339
      51 -13.3530      52 -13.4363      53 -14.0644      54 -13.9312      55 -13.4133
      56 -13.4325      57 -79.4233      58 -75.6149      59 -75.4270      60 -75.4014
      61 -75.3782      62 -75.6295      63 -75.3974      64 -75.4013      65 -75.4123
      66 -99.9669      67-100.3994      68-100.4234      69 -99.4619      70 -99.5245
      71 -99.3544      72 -99.5510      73-100.0433      74 -99.9636      75 -99.9007
      76-100.0992      77 -99.4405      78 -99.5194      79 -99.3715      80 -99.5150
```

The point-charge model gives +0.004 eV for the images. Beyond 4.79 Å the 52 far atoms' potentials differ from the model's by +0.143 V, with a scatter of 0.205 V. So E_corr = 0.004 − (+1)(0.143) = −0.139 eV.

E_defect − E_perfect = −1635.1325 − (−1670.9540) = 35.822 eV.

With the second sampling of k the same atoms gave this.

```
   1 F= -.16351026E+04 E0= -.16351026E+04  d E =-.196463E-14
```

There the difference is −1635.1026 − (−1670.9444) = 35.842 eV. The error bar is √(0.020² + 0.205² + 0.001²), which is rounded to 0.21 eV.

Against the pure elements, with E_F = 0, E_f = 35.822 + (−0.139) + (−55.900) − (−21.035) + (+1)(2.100) = 2.92 ± 0.21 eV. It becomes 2.92 + (−1.55) − (0.00) = 1.37 eV when K-rich and 2.92 + (−1.63) − (0.00) = 1.29 eV when K-poor.

##### Charge +1, another start, with two parallel spins

VASP printed this energy after each step of the relaxation, in eV, and then these last iterations.

```
   1 F= -.16354827E+04 E0= -.16354827E+04  d E =-.204501E-12  mag=     2.0000
   1 F= -.16354957E+04 E0= -.16354957E+04  d E =-.163550E+04  mag=     2.0000
   2 F= -.16354991E+04 E0= -.16354991E+04  d E =-.163550E+04  mag=     2.0000
   3 F= -.16355010E+04 E0= -.16355010E+04  d E =-.163550E+04  mag=     2.0000
   1 F= -.16355024E+04 E0= -.16355024E+04  d E =-.425833E-11  mag=     2.0000

       N       E                     dE             d eps       ncg     rms          rms(c)
...
DAV:   2    -0.163555395622E+04    0.11695E+00   -0.69032E-01  1416   0.263E+00    0.147E+00
DAV:   3    -0.163550336438E+04    0.50592E-01   -0.15882E-01  1512   0.146E+00    0.715E-01
DAV:   4    -0.163550229923E+04    0.10652E-02   -0.85543E-02  1672   0.847E-01    0.375E-01
DAV:   5    -0.163550205094E+04    0.24829E-03   -0.17745E-02  1504   0.447E-01    0.239E-01
DAV:   6    -0.163550245216E+04   -0.40122E-03   -0.64087E-03  1352   0.212E-01    0.155E-01
DAV:   7    -0.163550237968E+04    0.72481E-04   -0.97851E-04  1040   0.140E-01
   1 F= -.16355024E+04 E0= -.16355024E+04  d E =-.425833E-11  mag=     2.0000

  free  energy   TOTEN  =     -1635.50237968 eV
  energy  without entropy=    -1635.50237968  energy(sigma->0) =    -1635.50237968
```

It started from the neutral state's atoms. In 5 steps F fell by 0.02 eV, E0 ended at −1635.5024 eV, and the largest force ended at 0.034 eV/Å. The cell's moment was held at 2.00 μB. The relaxation and the second sampling of k took 16 min of wall time on 16 CPU cores.

Its atoms are H 1 to 16, O 17 to 48, K 49 to 56, Ag 57, Au 58 to 65 and Pb 66 to 80. These are the relaxed atoms nearest to the defect, and any others that moved far or hold much spin, with the moments that VASP found in their spheres.

| Atom | From the defect (Å) | Offset x, y, z (Å) | Moved (Å) | Moment (μB) |
|---|---|---|---|---|
| Ag57 (the defect's) | 0.00 | 0.00 0.00 0.00 | 0.48 | 0.31 |
| O19 | 2.21 | 1.43 0.02 1.69 | 0.34 | 0.24 |
| O20 | 2.23 | 0.32 −2.20 −0.05 | 0.24 | 0.16 |
| O36 | 2.23 | 0.32 2.21 −0.05 | 0.23 | 0.16 |
| O21 | 2.29 | −2.19 −0.11 0.68 | 0.39 | 0.08 |
| H2 | 2.65 | −2.25 0.72 1.21 | 0.21 | 0.00 |
| Au63 | 3.15 | 1.95 2.13 −1.25 | 0.25 | 0.03 |
| H4 | 3.22 | −2.23 −1.62 1.66 | 0.16 | 0.00 |
| Au59 | 3.25 | 1.96 −2.28 −1.24 | 0.22 | 0.04 |
| Pb68 | 3.42 | 1.12 −2.42 2.14 | 0.06 | 0.00 |
| Pb76 | 3.44 | 1.13 2.44 2.15 | 0.06 | 0.00 |
| Pb74 | 3.63 | 3.53 −0.01 0.86 | 0.04 | 0.01 |
| K50 | 3.66 | −2.77 −2.26 −0.77 | 0.21 | 0.00 |
| K54 | 3.74 | −2.79 2.39 −0.70 | 0.18 | 0.00 |

VASP's levels round the last filled one were these, in eV.

```
 spin component 1
 k-point     1 :       0.1880   -0.1470    0.5000
  band No.  band energies     occupation
    282       1.8083      1.00000
    283       1.8811      1.00000
    284       1.9382      1.00000
    285       1.9553      1.00000
    286       2.0916      1.00000
    287       2.2006      1.00000
    288       4.7175      0.00000
    289       4.8282      0.00000
    290       5.0061      0.00000
    291       5.0714      0.00000
    292       5.3082      0.00000
    293       5.4646      0.00000
 spin component 2
 k-point     1 :       0.1880   -0.1470    0.5000
  band No.  band energies     occupation
    280       1.7874      1.00000
    281       1.8357      1.00000
    282       1.8877      1.00000
    283       1.9676      1.00000
    284       2.0214      1.00000
    285       2.1059      1.00000
    286       2.3078      0.00000
    287       2.8107      0.00000
    288       4.7546      0.00000
    289       4.8625      0.00000
    290       5.0353      0.00000
    291       5.1089      0.00000
```

The mean potential at the atoms differs from the perfect cell's so that +0.118 eV is added to each, and the perfect cell's highest filled level, 2.392 eV, is taken away. The shares are from VASP's projections on the atoms.

| Spin | Band | Level (eV) | Filling | Atoms spanned | Largest shares |
|---|---|---|---|---|---|
| up | 287 | −0.07 | 1.00 | 37.1 | Ag57 7%, O20 4%, O36 4% |
| up | 288 | 2.44 | 0.00 | 41.4 | Ag57 5%, Au63 5%, Pb76 4% |
| down | 285 | −0.17 | 1.00 | 28 | O21 9%, Ag57 8%, O19 5% |
| down | 286 | 0.03 | 0.00 | 39.4 | Au62 5%, O21 4%, Pb66 4% |
| down | 287 | 0.54 | 0.00 | 5.7 | Ag57 34%, O19 16%, O36 11% |

The orbital that holds the hole, or part of it, spans 39.4 atoms and lies near the valence band's edge, so the hole has gone to the band. Another start for this charge left no carrier in a band, and that one counts as the defect's own state. Its cell's energy is 0.37 eV higher than this, so in this functional it is only metastable.

##### Charge 0

VASP printed this energy after each step of the relaxation, in eV, and then these last iterations.

```
   1 F= -.16325627E+04 E0= -.16325627E+04  d E =-.263699E-05  mag=     1.0000
   1 F= -.16330035E+04 E0= -.16330035E+04  d E =-.163300E+04  mag=     1.0000
   2 F= -.16331320E+04 E0= -.16331320E+04  d E =-.163313E+04  mag=     1.0000
   3 F= -.16331789E+04 E0= -.16331789E+04  d E =-.163318E+04  mag=     1.0000
   4 F= -.16331909E+04 E0= -.16331909E+04  d E =-.163319E+04  mag=     1.0000
   5 F= -.16331962E+04 E0= -.16331962E+04  d E =-.163320E+04  mag=     1.0000
   6 F= -.16331998E+04 E0= -.16331998E+04  d E =-.163320E+04  mag=     1.0000
   7 F= -.16332013E+04 E0= -.16332013E+04  d E =-.163320E+04  mag=     1.0000
   8 F= -.16331999E+04 E0= -.16331999E+04  d E =-.163320E+04  mag=     1.0000
   9 F= -.16332031E+04 E0= -.16332031E+04  d E =-.163320E+04  mag=     1.0000
  10 F= -.16332025E+04 E0= -.16332025E+04  d E =-.163320E+04  mag=     1.0000
  11 F= -.16332045E+04 E0= -.16332045E+04  d E =-.163320E+04  mag=     1.0000
  12 F= -.16331511E+04 E0= -.16331511E+04  d E =-.163315E+04  mag=     1.0000
  13 F= -.16332048E+04 E0= -.16332048E+04  d E =-.163320E+04  mag=     1.0000
   1 F= -.16332052E+04 E0= -.16332052E+04  d E =-.205382E-20  mag=     1.0000

       N       E                     dE             d eps       ncg     rms          rms(c)
DAV:   1    -0.163324683050E+04   -0.16332E+04   -0.26428E+00  1344   0.392E+00    0.107E+00
DAV:   2    -0.163322042226E+04    0.26408E-01   -0.16188E-01  1400   0.110E+00    0.681E-01
DAV:   3    -0.163320536895E+04    0.15053E-01   -0.35585E-02  1264   0.763E-01    0.275E-01
DAV:   4    -0.163320538253E+04   -0.13574E-04   -0.24201E-02  1656   0.470E-01    0.171E-01
DAV:   5    -0.163320522903E+04    0.15349E-03   -0.36538E-03  1504   0.185E-01    0.110E-01
DAV:   6    -0.163320516518E+04    0.63857E-04   -0.14058E-03  1168   0.994E-02
   1 F= -.16332052E+04 E0= -.16332052E+04  d E =-.205382E-20  mag=     1.0000

  free  energy   TOTEN  =     -1633.20516518 eV
  energy  without entropy=    -1633.20516518  energy(sigma->0) =    -1633.20516518
```

It has 1 hole more than the nominal charges would give. It started from PET-MAD's structure, with the bonds round one or two ions bent to hold the extra charge, slightly shaken. In 15 steps F fell by 0.64 eV, E0 ended at −1633.2052 eV, and the largest force ended at 0.025 eV/Å. The cell's moment is 1.00 μB. The relaxation and the second sampling of k took 27 min of wall time on 16 CPU cores.

Its atoms are H 1 to 16, O 17 to 48, K 49 to 56, Ag 57, Au 58 to 65 and Pb 66 to 80. These are the relaxed atoms nearest to the defect, and any others that moved far or hold much spin, with the moments that VASP found in their spheres.

| Atom | From the defect (Å) | Offset x, y, z (Å) | Moved (Å) | Moment (μB) |
|---|---|---|---|---|
| Ag57 (the defect's) | 0.00 | 0.00 0.00 0.00 | 0.45 | 0.29 |
| O19 | 2.21 | 1.42 0.02 1.69 | 0.31 | 0.19 |
| O20 | 2.22 | 0.31 −2.20 −0.03 | 0.26 | 0.14 |
| O36 | 2.22 | 0.31 2.20 −0.03 | 0.24 | 0.14 |
| O21 | 2.31 | −2.20 −0.12 0.71 | 0.40 | 0.05 |
| H2 | 2.66 | −2.25 0.70 1.24 | 0.20 | 0.00 |
| Au63 | 3.13 | 1.95 2.13 −1.22 | 0.24 | 0.01 |
| H4 | 3.24 | −2.24 −1.63 1.69 | 0.16 | 0.00 |
| Au59 | 3.24 | 1.96 −2.29 −1.21 | 0.22 | 0.02 |
| Pb68 | 3.42 | 1.11 −2.40 2.17 | 0.04 | 0.00 |
| Pb76 | 3.44 | 1.11 2.42 2.18 | 0.04 | 0.00 |
| Pb74 | 3.65 | 3.53 −0.01 0.91 | 0.05 | 0.00 |
| K50 | 3.65 | −2.78 −2.26 −0.74 | 0.21 | 0.00 |
| K54 | 3.73 | −2.79 2.38 −0.66 | 0.18 | 0.00 |

VASP's levels round the last filled one were these, in eV.

```
 spin component 1
 k-point     1 :       0.1880   -0.1470    0.5000
  band No.  band energies     occupation
    282       1.8833      1.00000
    283       1.9548      1.00000
    284       2.0145      1.00000
    285       2.0327      1.00000
    286       2.1641      1.00000
    287       2.2821      1.00000
    288       4.7230      0.00000
    289       4.8245      0.00000
    290       5.0041      0.00000
    291       5.0692      0.00000
    292       5.3169      0.00000
    293       5.4849      0.00000
 spin component 2
 k-point     1 :       0.1880   -0.1470    0.5000
  band No.  band energies     occupation
    281       1.8604      1.00000
    282       1.9169      1.00000
    283       1.9878      1.00000
    284       2.0285      1.00000
    285       2.0940      1.00000
    286       2.2843      1.00000
    287       2.8371      0.00000
    288       4.7461      0.00000
    289       4.8497      0.00000
    290       5.0195      0.00000
    291       5.0968      0.00000
    292       5.3325      0.00000
```

The mean potential at the atoms differs from the perfect cell's so that +0.099 eV is added to each, and the perfect cell's highest filled level, 2.392 eV, is taken away. The shares are from VASP's projections on the atoms.

| Spin | Band | Level (eV) | Filling | Atoms spanned | Largest shares |
|---|---|---|---|---|---|
| up | 287 | −0.01 | 1.00 | 38.4 | Ag57 7%, O21 4%, O20 4% |
| up | 288 | 2.43 | 0.00 | 43.1 | Au63 5%, Ag57 4%, Au62 4% |
| down | 286 | −0.01 | 1.00 | 40.7 | Au62 4%, O19 4%, O42 3% |
| down | 287 | 0.54 | 0.00 | 5.4 | Ag57 36%, O19 16%, O20 12% |

E_defect − E_perfect = −1633.2052 − (−1670.9540) = 37.749 eV.

With the second sampling of k the same atoms gave this.

```
   1 F= -.16331695E+04 E0= -.16331695E+04  d E =-.554325E-16  mag=     1.0000
```

There the difference is −1633.1695 − (−1670.9444) = 37.775 eV. The error bar is √(0.026² + 0.001²), which is rounded to 0.03 eV.

Against the pure elements, with E_F = 0, E_f = 37.749 + (−55.900) − (−21.035) = 2.88 ± 0.03 eV. It becomes 2.88 + (−1.55) − (0.00) = 1.33 eV when K-rich and 2.88 + (−1.63) − (0.00) = 1.25 eV when K-poor.

##### Charge −1

VASP printed this energy after each step of the relaxation, in eV, and then these last iterations.

```
   1 F= -.16298576E+04 E0= -.16298576E+04  d E =-.309241E-28
   1 F= -.16302456E+04 E0= -.16302456E+04  d E =-.163025E+04
   2 F= -.16303861E+04 E0= -.16303861E+04  d E =-.163039E+04
   3 F= -.16304311E+04 E0= -.16304311E+04  d E =-.163043E+04
   4 F= -.16304537E+04 E0= -.16304537E+04  d E =-.163045E+04
   5 F= -.16304619E+04 E0= -.16304619E+04  d E =-.163046E+04
   6 F= -.16304653E+04 E0= -.16304653E+04  d E =-.163047E+04
   7 F= -.16304675E+04 E0= -.16304675E+04  d E =-.163047E+04
   8 F= -.16304687E+04 E0= -.16304687E+04  d E =-.163047E+04
   1 F= -.16304692E+04 E0= -.16304692E+04  d E =-.565452E-13

       N       E                     dE             d eps       ncg     rms          rms(c)
...
DAV:   5    -0.163046957029E+04    0.13893E-02   -0.28533E-02   840   0.531E-01    0.238E-01
DAV:   6    -0.163046942701E+04    0.14328E-03   -0.10981E-02   608   0.252E-01    0.113E-01
DAV:   7    -0.163046942823E+04   -0.12226E-05   -0.19392E-03   744   0.178E-01    0.955E-02
DAV:   8    -0.163046923296E+04    0.19528E-03   -0.16458E-03   704   0.174E-01    0.587E-02
DAV:   9    -0.163046933792E+04   -0.10497E-03   -0.16913E-03   568   0.996E-02    0.915E-02
DAV:  10    -0.163046918979E+04    0.14813E-03   -0.48754E-04   448   0.666E-02
   1 F= -.16304692E+04 E0= -.16304692E+04  d E =-.565452E-13

  free  energy   TOTEN  =     -1630.46918979 eV
  energy  without entropy=    -1630.46918979  energy(sigma->0) =    -1630.46918979
```

At this charge every ion could keep its nominal one. It started from the perfect crystal's positions, slightly shaken. In 10 steps F fell by 0.61 eV, E0 ended at −1630.4692 eV, and the largest force ended at 0.024 eV/Å. Its electrons are even in number, and this run had no unpaired spins. The relaxation and the second sampling of k took 14 min of wall time on 16 CPU cores.

Its atoms are H 1 to 16, O 17 to 48, K 49 to 56, Ag 57, Au 58 to 65 and Pb 66 to 80. These are the relaxed atoms nearest to the defect, and any others that moved far.

| Atom | From the defect (Å) | Offset x, y, z (Å) | Moved (Å) |
|---|---|---|---|
| Ag57 (the defect's) | 0.00 | 0.00 0.00 0.00 | 0.16 |
| O36 | 2.36 | 0.46 2.30 0.23 | 0.17 |
| O20 | 2.36 | 0.49 −2.30 0.22 | 0.17 |
| O21 | 2.39 | −2.07 −0.19 1.18 | 0.34 |
| O19 | 2.46 | 1.49 0.02 1.97 | 0.21 |
| H2 | 2.80 | −2.16 0.67 1.65 | 0.22 |
| Au63 | 3.17 | 2.10 2.18 −0.92 | 0.18 |
| Au59 | 3.32 | 2.15 −2.36 −0.93 | 0.12 |
| H4 | 3.45 | −2.19 −1.63 2.11 | 0.16 |
| Pb68 | 3.48 | 1.11 −2.26 2.41 | 0.17 |
| Au60 | 3.50 | −1.99 0.01 −2.88 | 0.06 |
| K50 | 3.52 | −2.68 −2.26 −0.30 | 0.17 |
| Pb76 | 3.53 | 1.12 2.31 2.43 | 0.15 |
| K54 | 3.59 | −2.69 2.36 −0.24 | 0.18 |

VASP's levels round the last filled one were these, in eV.

```
 k-point     1 :       0.1880   -0.1470    0.5000
  band No.  band energies     occupation
    282       1.9935      2.00000
    283       2.0152      2.00000
    284       2.0599      2.00000
    285       2.1883      2.00000
    286       2.3611      2.00000
    287       2.6624      2.00000
    288       4.6603      0.00000
    289       4.7651      0.00000
    290       5.0123      0.00000
    291       5.1098      0.00000
    292       5.3078      0.00000
    293       5.4845      0.00000
```

The mean potential at the atoms differs from the perfect cell's so that +0.099 eV is added to each, and the perfect cell's highest filled level, 2.392 eV, is taken away. The shares are from VASP's projections on the atoms.

| Band | Level (eV) | Filling | Atoms spanned | Largest shares |
|---|---|---|---|---|
| 287 | 0.37 | 1.00 | 5.7 | Ag57 35%, O20 13%, O36 13% |
| 288 | 2.37 | 0.00 | 31.8 | Pb70 6%, Pb69 6%, Pb77 6% |

VASP's potentials at the atoms were these, in eV.

```
       1 -38.4006       2 -37.6459       3 -38.4376       4 -37.6070       5 -38.3834
       6 -38.4209       7 -38.4355       8 -38.4258       9 -38.4525      10 -38.0210
      11 -38.2487      12 -37.9871      13 -38.3499      14 -38.4331      15 -38.4774
      16 -38.3696      17 -74.9897      18 -75.5484      19 -74.7548      20 -75.5465
      21 -74.7616      22 -76.4060      23 -75.4665      24 -76.3284      25 -75.3713
      26 -75.8054      27 -75.4024      28 -75.7787      29 -75.7568      30 -76.2802
      31 -75.6952      32 -76.4303      33 -74.9767      34 -75.5012      35 -74.8505
      36 -75.6062      37 -75.4872      38 -76.3953      39 -75.3768      40 -76.3090
      41 -75.3788      42 -75.7439      43 -75.4044      44 -75.7751      45 -75.7271
      46 -76.4103      47 -75.7157      48 -76.4632      49 -14.0917      50 -13.8026
      51 -13.7594      52 -13.8154      53 -13.9889      54 -13.8980      55 -13.7716
      56 -13.8152      57 -79.0347      58 -75.4040      59 -75.2979      60 -75.5923
      61 -75.5782      62 -75.3880      63 -75.3430      64 -75.5633      65 -75.5734
      66 -99.3972      67 -99.5069      68 -99.4172      69 -99.7604      70 -99.8772
      71 -99.7054      72 -99.8587      73 -99.5534      74 -99.3838      75 -99.5178
      76 -99.4255      77 -99.7428      78 -99.8595      79 -99.7123      80 -99.8570
```

The point-charge model gives +0.004 eV for the images. Beyond 4.79 Å the 53 far atoms' potentials differ from the model's by +0.096 V, with a scatter of 0.078 V. So E_corr = 0.004 − (−1)(0.096) = +0.100 eV.

E_defect − E_perfect = −1630.4692 − (−1670.9540) = 40.485 eV.

With the second sampling of k the same atoms gave this.

```
   1 F= -.16304568E+04 E0= -.16304568E+04  d E =-.330700E-25
```

There the difference is −1630.4568 − (−1670.9444) = 40.488 eV. The error bar is √(0.003² + 0.078² + 0.001²), which is rounded to 0.08 eV.

Against the pure elements, with E_F = 0, E_f = 40.485 + (0.100) + (−55.900) − (−21.035) + (−1)(2.100) = 3.62 ± 0.08 eV. It becomes 3.62 + (−1.55) − (0.00) = 2.07 eV when K-rich and 3.62 + (−1.63) − (0.00) = 1.99 eV when K-poor.

##### Its transition levels

Its lowest states cross where E_F = (3.62 − (2.88))/1 = 0.74 eV, from 0 to −1.

#### The N-on-O substitute, on site O8

##### Charge +1, started with one Pb oxidised by two

VASP printed this energy after each step of the relaxation, in eV, and then these last iterations.

```
   1 F= -.16594180E+04 E0= -.16594180E+04  d E =-.615358E-29
   1 F= -.16632443E+04 E0= -.16632443E+04  d E =-.166324E+04
   2 F= -.16649819E+04 E0= -.16649819E+04  d E =-.166498E+04
   3 F= -.16661699E+04 E0= -.16661699E+04  d E =-.166617E+04
   4 F= -.16674106E+04 E0= -.16674106E+04  d E =-.166741E+04
   5 F= -.16681232E+04 E0= -.16681232E+04  d E =-.166812E+04
   6 F= -.16685859E+04 E0= -.16685859E+04  d E =-.166859E+04
   7 F= -.16688220E+04 E0= -.16688220E+04  d E =-.166882E+04
   8 F= -.16689474E+04 E0= -.16689474E+04  d E =-.166895E+04
   9 F= -.16690814E+04 E0= -.16690814E+04  d E =-.166908E+04
  10 F= -.16691962E+04 E0= -.16691962E+04  d E =-.166920E+04
  11 F= -.16692861E+04 E0= -.16692861E+04  d E =-.166929E+04
  12 F= -.16694544E+04 E0= -.16694544E+04  d E =-.166945E+04
  13 F= -.16696886E+04 E0= -.16696886E+04  d E =-.166969E+04
  14 F= -.16697850E+04 E0= -.16697850E+04  d E =-.166978E+04
  15 F= -.16700132E+04 E0= -.16700132E+04  d E =-.167001E+04
  16 F= -.16699974E+04 E0= -.16699974E+04  d E =-.167000E+04
  17 F= -.16701854E+04 E0= -.16701854E+04  d E =-.167019E+04
  18 F= -.16702327E+04 E0= -.16702327E+04  d E =-.167023E+04
  19 F= -.16702746E+04 E0= -.16702746E+04  d E =-.167027E+04
  20 F= -.16702887E+04 E0= -.16702887E+04  d E =-.167029E+04
  21 F= -.16703109E+04 E0= -.16703109E+04  d E =-.167031E+04
  22 F= -.16703121E+04 E0= -.16703121E+04  d E =-.167031E+04
  23 F= -.16703231E+04 E0= -.16703231E+04  d E =-.167032E+04
  24 F= -.16703259E+04 E0= -.16703259E+04  d E =-.167033E+04
  25 F= -.16703291E+04 E0= -.16703291E+04  d E =-.167033E+04
  26 F= -.16703293E+04 E0= -.16703293E+04  d E =-.167033E+04
  27 F= -.16703312E+04 E0= -.16703312E+04  d E =-.167033E+04
  28 F= -.16703327E+04 E0= -.16703327E+04  d E =-.167033E+04
   1 F= -.16703337E+04 E0= -.16703337E+04  d E =-.165976E-24

       N       E                     dE             d eps       ncg     rms          rms(c)
...
DAV:   4    -0.167033463553E+04   -0.12704E-02   -0.21546E-01   880   0.168E+00    0.534E-01
DAV:   5    -0.167033405266E+04    0.58287E-03   -0.43087E-02   752   0.659E-01    0.380E-01
DAV:   6    -0.167033392641E+04    0.12625E-03   -0.20451E-02   656   0.332E-01    0.179E-01
DAV:   7    -0.167033380088E+04    0.12553E-03   -0.38160E-03   688   0.214E-01    0.135E-01
DAV:   8    -0.167033361544E+04    0.18544E-03   -0.34857E-03   776   0.217E-01    0.699E-02
DAV:   9    -0.167033368034E+04   -0.64906E-04   -0.12977E-03   536   0.915E-02
   1 F= -.16703337E+04 E0= -.16703337E+04  d E =-.165976E-24

  free  energy   TOTEN  =     -1670.33368034 eV
  energy  without entropy=    -1670.33368034  energy(sigma->0) =    -1670.33368034
```

It has 2 holes more than the nominal charges would give. It started from the atoms of charge 0, with that cation's neighbours drawn in. In 30 steps F fell by 10.92 eV, E0 ended at −1670.3337 eV, and the largest force ended at 0.095 eV/Å. Its electrons are even in number, and this run had no unpaired spins. The relaxation and the second sampling of k took 37 min of wall time on 16 CPU cores.

Its atoms are H 1 to 16, N 17, O 18 to 48, K 49 to 56, Au 57 to 64 and Pb 65 to 80. These are the relaxed atoms nearest to the defect, and any others that moved far.

| Atom | From the defect (Å) | Offset x, y, z (Å) | Moved (Å) |
|---|---|---|---|
| N17 (the defect's) | 0.00 | 0.00 0.00 0.00 | 1.49 |
| Au58 | 1.95 | 0.30 0.01 1.93 | 0.56 |
| Pb71 | 2.15 | −1.85 0.02 −1.08 | 0.39 |
| H11 | 2.22 | 1.76 0.04 1.37 | 1.26 |
| H16 | 2.33 | 0.45 0.05 −2.29 | 1.10 |
| O31 | 2.78 | −0.40 0.06 −2.75 | 0.82 |
| H5 | 3.02 | 2.28 −1.86 0.65 | 0.21 |
| K55 | 3.06 | 1.11 2.33 −1.65 | 0.29 |
| K51 | 3.09 | 0.78 −2.38 −1.81 | 0.31 |
| O21 | 3.17 | −1.66 0.03 2.70 | 0.12 |
| O42 | 3.53 | −2.31 −2.26 −1.43 | 0.22 |
| O27 | 3.63 | −2.47 2.29 −1.37 | 0.24 |
| O25 | 3.82 | 2.67 −2.71 0.39 | 0.20 |
| Pb73 | 3.90 | −2.08 −2.34 2.32 | 0.14 |
| O40 | 3.93 | 3.04 2.38 0.72 | 0.43 |
| O33 | 4.13 | 0.98 0.02 4.01 | 0.45 |
| K54 | 4.60 | 4.04 0.26 2.18 | 0.44 |
| Au63 | 4.67 | −4.08 −2.23 −0.40 | 0.31 |
| K52 | 5.29 | 0.31 0.02 −5.28 | 0.85 |

VASP's levels round the last filled one were these, in eV.

```
 k-point     1 :       0.1880   -0.1470    0.5000
  band No.  band energies     occupation
    282       1.9261      2.00000
    283       1.9963      2.00000
    284       2.0586      2.00000
    285       2.1050      2.00000
    286       2.2791      2.00000
    287       2.3053      2.00000
    288       3.5307      0.00000
    289       4.5476      0.00000
    290       4.9314      0.00000
    291       5.0812      0.00000
    292       5.2091      0.00000
    293       5.3235      0.00000
```

The mean potential at the atoms differs from the perfect cell's so that +0.043 eV is added to each, and the perfect cell's highest filled level, 2.392 eV, is taken away. The shares are from VASP's projections on the atoms.

| Band | Level (eV) | Filling | Atoms spanned | Largest shares |
|---|---|---|---|---|
| 287 | −0.04 | 1.00 | 4.1 | N17 46%, Au58 17%, O36 3% |
| 288 | 1.18 | 0.00 | 6.4 | N17 29%, Pb71 20%, Au58 10% |
| 289 | 2.20 | 0.00 | 10.8 | Au58 24%, N17 12%, Pb75 9% |

VASP's potentials at the atoms were these, in eV.

```
       1 -38.1569       2 -38.0113       3 -38.2347       4 -37.8989       5 -39.1146
       6 -38.1309       7 -38.2694       8 -38.1176       9 -38.3346      10 -37.8742
      11 -36.5902      12 -38.0557      13 -37.9663      14 -38.1284      15 -38.2090
      16 -39.0150      17 -68.4023      18 -75.2659      19 -75.6383      20 -74.9718
      21 -75.5406      22 -75.4752      23 -76.1870      24 -75.6976      25 -76.5768
      26 -75.6913      27 -75.9343      28 -75.1276      29 -75.6375      30 -75.4014
      31 -75.7627      32 -76.2695      33 -75.4600      34 -75.6347      35 -75.0051
      36 -75.4921      37 -75.3801      38 -76.2214      39 -75.4880      40 -75.7868
      41 -75.1612      42 -75.7967      43 -75.0777      44 -75.5398      45 -75.3622
      46 -76.2413      47 -75.4896      48 -76.2930      49 -13.8874      50 -13.8261
      51 -13.4272      52 -13.2152      53 -13.8724      54 -13.7725      55 -13.4582
      56 -13.2836      57 -75.3368      58 -77.0268      59 -75.4669      60 -75.4541
      61 -75.3363      62 -75.4261      63 -75.3457      64 -75.3490      65 -99.4594
      66 -99.4696      67 -99.6460      68 -99.6497      69 -99.4363      70 -99.6776
      71 -99.9693      72 -99.6580      73 -99.4429      74 -99.4520      75 -99.8837
      76 -99.4935      77 -99.4012      78 -99.6262      79 -99.6003      80 -99.5728
```

The point-charge model gives +0.004 eV for the images. Beyond 4.79 Å the 54 far atoms' potentials differ from the model's by +0.071 V, with a scatter of 0.142 V. So E_corr = 0.004 − (+1)(0.071) = −0.067 eV.

E_defect − E_perfect = −1670.3337 − (−1670.9540) = 0.620 eV.

With the second sampling of k the same atoms gave this.

```
   1 F= -.16703269E+04 E0= -.16703269E+04  d E =-.387807E-23
```

There the difference is −1670.3269 − (−1670.9444) = 0.617 eV. The error bar is √(0.003² + 0.142² + 0.004²), which is rounded to 0.14 eV.

Against the pure elements, with E_F = 0, E_f = 0.620 + (−0.067) + (−5.676) − (−8.919) + (+1)(2.100) = 5.90 ± 0.14 eV. It becomes 5.90 + (−0.95) − (0.00) = 4.94 eV when K-rich and 5.90 + (−0.87) − (0.00) = 5.03 eV when K-poor.

##### Charge +1, another start, with two parallel spins

VASP printed this energy after each step of the relaxation, in eV, and then these last iterations.

```
   1 F= -.16726909E+04 E0= -.16726909E+04  d E =-.827488E-16  mag=     2.0000
   1 F= -.16727014E+04 E0= -.16727014E+04  d E =-.167270E+04  mag=     2.0000
   2 F= -.16727035E+04 E0= -.16727035E+04  d E =-.167270E+04  mag=     2.0000
   1 F= -.16727042E+04 E0= -.16727042E+04  d E =-.143266E-13  mag=     2.0000

       N       E                     dE             d eps       ncg     rms          rms(c)
DAV:   1    -0.167272980901E+04   -0.16727E+04   -0.19068E+00  1344   0.324E+00    0.895E-01
DAV:   2    -0.167271236368E+04    0.17445E-01   -0.10594E-01  1472   0.973E-01    0.565E-01
DAV:   3    -0.167270379672E+04    0.85670E-02   -0.35125E-02  1616   0.728E-01    0.225E-01
DAV:   4    -0.167270431176E+04   -0.51504E-03   -0.13862E-02  1632   0.346E-01    0.161E-01
DAV:   5    -0.167270423546E+04    0.76300E-04   -0.32029E-03  1240   0.156E-01    0.729E-02
DAV:   6    -0.167270424536E+04   -0.99016E-05   -0.73900E-04  1008   0.858E-02
   1 F= -.16727042E+04 E0= -.16727042E+04  d E =-.143266E-13  mag=     2.0000

  free  energy   TOTEN  =     -1672.70424536 eV
  energy  without entropy=    -1672.70424536  energy(sigma->0) =    -1672.70424536
```

It started from the neutral state's atoms. In 4 steps F fell by 0.01 eV, E0 ended at −1672.7043 eV, and the largest force ended at 0.021 eV/Å. The cell's moment was held at 2.00 μB. The relaxation and the second sampling of k took 16 min of wall time on 16 CPU cores.

Its atoms are H 1 to 16, N 17, O 18 to 48, K 49 to 56, Au 57 to 64 and Pb 65 to 80. These are the relaxed atoms nearest to the defect, and any others that moved far or hold much spin, with the moments that VASP found in their spheres.

| Atom | From the defect (Å) | Offset x, y, z (Å) | Moved (Å) | Moment (μB) |
|---|---|---|---|---|
| N17 (the defect's) | 0.00 | 0.00 0.00 0.00 | 0.13 | 0.51 |
| H11 | 1.04 | 0.47 0.93 −0.02 | 0.06 | −0.01 |
| H5 | 1.76 | 0.85 −1.53 0.10 | 0.08 | 0.00 |
| H16 | 1.86 | −0.96 0.20 −1.58 | 0.09 | 0.00 |
| Au58 | 1.95 | −1.52 0.15 1.21 | 0.04 | 0.16 |
| O25 | 2.75 | 1.37 −2.38 0.21 | 0.05 | 0.03 |
| O31 | 2.84 | −1.56 0.31 −2.35 | 0.06 | 0.05 |
| O40 | 2.94 | 1.42 2.56 0.26 | 0.17 | 0.01 |
| K54 | 2.97 | 2.29 0.34 1.86 | 0.04 | 0.01 |
| K51 | 3.13 | −0.32 −2.13 −2.27 | 0.07 | 0.00 |
| K55 | 3.52 | −0.28 2.71 −2.23 | 0.04 | 0.00 |
| H13 | 3.54 | 0.92 3.42 0.16 | 0.12 | 0.00 |
| Pb71 | 3.77 | −3.53 0.29 −1.27 | 0.05 | 0.01 |
| H3 | 3.83 | 0.51 −3.80 −0.03 | 0.03 | 0.00 |

VASP's levels round the last filled one were these, in eV.

```
 spin component 1
 k-point     1 :       0.1880   -0.1470    0.5000
  band No.  band energies     occupation
    283       1.8845      1.00000
    284       1.9455      1.00000
    285       1.9837      1.00000
    286       2.0284      1.00000
    287       2.0689      1.00000
    288       2.3094      1.00000
    289       4.8457      0.00000
    290       5.0159      0.00000
    291       5.1325      0.00000
    292       5.1851      0.00000
    293       5.4994      0.00000
    294       5.5681      0.00000
 spin component 2
 k-point     1 :       0.1880   -0.1470    0.5000
  band No.  band energies     occupation
    281       1.8820      1.00000
    282       1.9248      1.00000
    283       1.9966      1.00000
    284       2.0314      1.00000
    285       2.0773      1.00000
    286       2.1665      1.00000
    287       2.4161      0.00000
    288       3.3294      0.00000
    289       4.8626      0.00000
    290       5.0480      0.00000
    291       5.1525      0.00000
    292       5.2000      0.00000
```

The mean potential at the atoms differs from the perfect cell's so that +0.011 eV is added to each, and the perfect cell's highest filled level, 2.392 eV, is taken away. The shares are from VASP's projections on the atoms.

| Spin | Band | Level (eV) | Filling | Atoms spanned | Largest shares |
|---|---|---|---|---|---|
| up | 288 | −0.07 | 1.00 | 43.2 | O29 3%, O34 3%, O42 3% |
| up | 289 | 2.46 | 0.00 | 43.2 | Au64 4%, Au60 4%, Au61 4% |
| down | 286 | −0.22 | 1.00 | 40.8 | O18 5%, O33 5%, O35 4% |
| down | 287 | 0.03 | 0.00 | 42.7 | O34 4%, O36 4%, O42 3% |
| down | 288 | 0.95 | 0.00 | 3.3 | N17 49%, Au58 24%, O31 6% |

The orbital that holds the hole, or part of it, spans 42.7 atoms and lies near the valence band's edge, so the hole has gone to the band. Another start for this charge left no carrier in a band, and that one counts as the defect's own state. Its cell's energy is 2.37 eV higher than this, so in this functional it is only metastable.

##### Charge 0

VASP printed this energy after each step of the relaxation, in eV, and then these last iterations.

```
   1 F= -.16696770E+04 E0= -.16696770E+04  d E =-.223856E-11  mag=     0.9999
   1 F= -.16701784E+04 E0= -.16701784E+04  d E =-.167018E+04  mag=     1.0000
   2 F= -.16702576E+04 E0= -.16702576E+04  d E =-.167026E+04  mag=     1.0000
   3 F= -.16702771E+04 E0= -.16702771E+04  d E =-.167028E+04  mag=     1.0000
   4 F= -.16702850E+04 E0= -.16702850E+04  d E =-.167029E+04  mag=     1.0000
   5 F= -.16702912E+04 E0= -.16702912E+04  d E =-.167029E+04  mag=     1.0000
   6 F= -.16702935E+04 E0= -.16702935E+04  d E =-.167029E+04  mag=     1.0000
   7 F= -.16702946E+04 E0= -.16702946E+04  d E =-.167029E+04  mag=     1.0000
   8 F= -.16702949E+04 E0= -.16702949E+04  d E =-.167029E+04  mag=     1.0000
   9 F= -.16702951E+04 E0= -.16702951E+04  d E =-.167030E+04  mag=     1.0000
  10 F= -.16702955E+04 E0= -.16702955E+04  d E =-.167030E+04  mag=     1.0000
   1 F= -.16702959E+04 E0= -.16702959E+04  d E =-.973456E-18  mag=     1.0000

       N       E                     dE             d eps       ncg     rms          rms(c)
DAV:   1    -0.167033533945E+04   -0.16703E+04   -0.19044E+00  1392   0.328E+00    0.984E-01
DAV:   2    -0.167030863851E+04    0.26701E-01   -0.13802E-01  1440   0.100E+00    0.586E-01
DAV:   3    -0.167029602167E+04    0.12617E-01   -0.40663E-02  1488   0.750E-01    0.243E-01
DAV:   4    -0.167029640997E+04   -0.38830E-03   -0.21913E-02  1680   0.448E-01    0.189E-01
DAV:   5    -0.167029603394E+04    0.37603E-03   -0.48434E-03  1608   0.209E-01    0.807E-02
DAV:   6    -0.167029592998E+04    0.10396E-03   -0.86165E-04  1104   0.866E-02
   1 F= -.16702959E+04 E0= -.16702959E+04  d E =-.973456E-18  mag=     1.0000

  free  energy   TOTEN  =     -1670.29592998 eV
  energy  without entropy=    -1670.29592998  energy(sigma->0) =    -1670.29592998
```

It has 1 hole more than the nominal charges would give. It started from PET-MAD's structure, with the bonds round one or two ions bent to hold the extra charge, slightly shaken. In 12 steps F fell by 0.62 eV, E0 ended at −1670.2959 eV, and the largest force ended at 0.026 eV/Å. The cell's moment is 1.00 μB. The relaxation and the second sampling of k took 31 min of wall time on 16 CPU cores.

Its atoms are H 1 to 16, N 17, O 18 to 48, K 49 to 56, Au 57 to 64 and Pb 65 to 80. These are the relaxed atoms nearest to the defect, and any others that moved far or hold much spin, with the moments that VASP found in their spheres.

| Atom | From the defect (Å) | Offset x, y, z (Å) | Moved (Å) | Moment (μB) |
|---|---|---|---|---|
| N17 (the defect's) | 0.00 | 0.00 0.00 0.00 | 0.13 | 0.50 |
| H11 | 1.04 | 0.46 0.93 −0.03 | 0.05 | −0.01 |
| H5 | 1.75 | 0.84 −1.53 0.11 | 0.07 | 0.00 |
| H16 | 1.87 | −0.97 0.20 −1.58 | 0.08 | 0.00 |
| Au58 | 1.95 | −1.51 0.15 1.22 | 0.03 | 0.15 |
| O25 | 2.74 | 1.36 −2.38 0.21 | 0.05 | 0.02 |
| O31 | 2.84 | −1.56 0.32 −2.35 | 0.06 | 0.04 |
| O40 | 2.93 | 1.40 2.57 0.25 | 0.17 | 0.00 |
| K54 | 2.96 | 2.28 0.35 1.86 | 0.05 | 0.01 |
| K51 | 3.13 | −0.32 −2.13 −2.27 | 0.06 | 0.00 |
| K55 | 3.52 | −0.28 2.71 −2.23 | 0.04 | 0.00 |
| H13 | 3.54 | 0.91 3.42 0.15 | 0.13 | 0.00 |
| Pb71 | 3.78 | −3.55 0.29 −1.27 | 0.04 | 0.00 |
| H3 | 3.83 | 0.51 −3.79 −0.03 | 0.03 | 0.00 |

VASP's levels round the last filled one were these, in eV.

```
 spin component 1
 k-point     1 :       0.1880   -0.1470    0.5000
  band No.  band energies     occupation
    283       1.9577      1.00000
    284       2.0221      1.00000
    285       2.0598      1.00000
    286       2.0948      1.00000
    287       2.1638      1.00000
    288       2.4026      1.00000
    289       4.8404      0.00000
    290       5.0108      0.00000
    291       5.1368      0.00000
    292       5.1788      0.00000
    293       5.5112      0.00000
    294       5.5915      0.00000
 spin component 2
 k-point     1 :       0.1880   -0.1470    0.5000
  band No.  band energies     occupation
    282       1.9586      1.00000
    283       2.0254      1.00000
    284       2.0619      1.00000
    285       2.1010      1.00000
    286       2.1621      1.00000
    287       2.4002      1.00000
    288       3.3013      0.00000
    289       4.8481      0.00000
    290       5.0312      0.00000
    291       5.1411      0.00000
    292       5.1838      0.00000
    293       5.5174      0.00000
```

The mean potential at the atoms differs from the perfect cell's so that −0.009 eV is added to each, and the perfect cell's highest filled level, 2.392 eV, is taken away. The shares are from VASP's projections on the atoms.

| Spin | Band | Level (eV) | Filling | Atoms spanned | Largest shares |
|---|---|---|---|---|---|
| up | 288 | 0.00 | 1.00 | 40.9 | O19 4%, O36 4%, O34 4% |
| up | 289 | 2.44 | 0.00 | 43.3 | Pb77 4%, Au60 4%, Au64 4% |
| down | 287 | 0.00 | 1.00 | 42 | O34 4%, O36 4%, O19 4% |
| down | 288 | 0.90 | 0.00 | 3.3 | N17 48%, Au58 25%, O31 6% |

E_defect − E_perfect = −1670.2959 − (−1670.9540) = 0.658 eV.

With the second sampling of k the same atoms gave this.

```
   1 F= -.16702867E+04 E0= -.16702867E+04  d E =-.963335E-32  mag=     1.0000
```

There the difference is −1670.2867 − (−1670.9444) = 0.658 eV. The error bar is √(0.000² + 0.002²), which is rounded to 0.01 eV.

Against the pure elements, with E_F = 0, E_f = 0.658 + (−5.676) − (−8.919) = 3.90 ± 0.01 eV. It becomes 3.90 + (−0.95) − (0.00) = 2.95 eV when K-rich and 3.90 + (−0.87) − (0.00) = 3.03 eV when K-poor.

##### Charge −1

VASP printed this energy after each step of the relaxation, in eV, and then these last iterations.

```
   1 F= -.16666212E+04 E0= -.16666212E+04  d E =-.137200E-30
   1 F= -.16669748E+04 E0= -.16669748E+04  d E =-.166697E+04
   2 F= -.16670890E+04 E0= -.16670890E+04  d E =-.166709E+04
   3 F= -.16671257E+04 E0= -.16671257E+04  d E =-.166713E+04
   4 F= -.16671452E+04 E0= -.16671452E+04  d E =-.166715E+04
   5 F= -.16671565E+04 E0= -.16671565E+04  d E =-.166716E+04
   6 F= -.16671613E+04 E0= -.16671613E+04  d E =-.166716E+04
   7 F= -.16671644E+04 E0= -.16671644E+04  d E =-.166716E+04
   8 F= -.16671668E+04 E0= -.16671668E+04  d E =-.166717E+04
   9 F= -.16671695E+04 E0= -.16671695E+04  d E =-.166717E+04
  10 F= -.16671726E+04 E0= -.16671726E+04  d E =-.166717E+04
  11 F= -.16671671E+04 E0= -.16671671E+04  d E =-.166717E+04
  12 F= -.16671949E+04 E0= -.16671949E+04  d E =-.166719E+04
  13 F= -.16672502E+04 E0= -.16672502E+04  d E =-.166725E+04
  14 F= -.16672141E+04 E0= -.16672141E+04  d E =-.166721E+04
  15 F= -.16673620E+04 E0= -.16673620E+04  d E =-.166736E+04
  16 F= -.16674469E+04 E0= -.16674469E+04  d E =-.166745E+04
  17 F= -.16674905E+04 E0= -.16674905E+04  d E =-.166749E+04
  18 F= -.16675360E+04 E0= -.16675360E+04  d E =-.166754E+04
  19 F= -.16675341E+04 E0= -.16675341E+04  d E =-.166753E+04
  20 F= -.16675724E+04 E0= -.16675724E+04  d E =-.166757E+04
  21 F= -.16675791E+04 E0= -.16675791E+04  d E =-.166758E+04
  22 F= -.16675880E+04 E0= -.16675880E+04  d E =-.166759E+04
  23 F= -.16675956E+04 E0= -.16675956E+04  d E =-.166760E+04
  24 F= -.16675981E+04 E0= -.16675981E+04  d E =-.166760E+04
  25 F= -.16676030E+04 E0= -.16676030E+04  d E =-.166760E+04
  26 F= -.16675913E+04 E0= -.16675913E+04  d E =-.166759E+04
  27 F= -.16676052E+04 E0= -.16676052E+04  d E =-.166761E+04
  28 F= -.16675616E+04 E0= -.16675616E+04  d E =-.166756E+04
  29 F= -.16676070E+04 E0= -.16676070E+04  d E =-.166761E+04
   1 F= -.16676082E+04 E0= -.16676082E+04  d E =-.567615E-15

       N       E                     dE             d eps       ncg     rms          rms(c)
...
DAV:   5    -0.166760814149E+04    0.12022E-02   -0.17578E-02   944   0.474E-01    0.177E-01
DAV:   6    -0.166760838199E+04   -0.24050E-03   -0.59091E-03   592   0.171E-01    0.114E-01
DAV:   7    -0.166760861269E+04   -0.23070E-03   -0.13532E-03   624   0.158E-01    0.125E-01
DAV:   8    -0.166760822860E+04    0.38409E-03   -0.13059E-03   584   0.143E-01    0.630E-02
DAV:   9    -0.166760826949E+04   -0.40893E-04   -0.17384E-03   592   0.957E-02    0.666E-02
DAV:  10    -0.166760823359E+04    0.35907E-04   -0.21639E-04   320   0.486E-02
   1 F= -.16676082E+04 E0= -.16676082E+04  d E =-.567615E-15

  free  energy   TOTEN  =     -1667.60823359 eV
  energy  without entropy=    -1667.60823359  energy(sigma->0) =    -1667.60823359
```

At this charge every ion could keep its nominal one. It started from the perfect crystal's positions, slightly shaken. In 31 steps F fell by 0.99 eV, E0 ended at −1667.6082 eV, and the largest force ended at 0.022 eV/Å. Its electrons are even in number, and this run had no unpaired spins. The relaxation and the second sampling of k took 40 min of wall time on 16 CPU cores.

Its atoms are H 1 to 16, N 17, O 18 to 48, K 49 to 56, Au 57 to 64 and Pb 65 to 80. These are the relaxed atoms nearest to the defect, and any others that moved far.

| Atom | From the defect (Å) | Offset x, y, z (Å) | Moved (Å) |
|---|---|---|---|
| N17 (the defect's) | 0.00 | 0.00 0.00 0.00 | 0.20 |
| H11 | 1.03 | 0.57 0.85 0.13 | 0.07 |
| H5 | 1.04 | 0.58 −0.85 0.16 | 0.90 |
| H16 | 1.76 | −0.95 0.05 −1.48 | 0.12 |
| Au58 | 2.02 | −1.48 0.03 1.37 | 0.07 |
| O31 | 2.76 | −1.59 0.09 −2.25 | 0.14 |
| O25 | 2.89 | 1.42 −2.48 0.42 | 0.09 |
| O40 | 2.98 | 1.39 2.61 0.42 | 0.36 |
| K51 | 3.03 | −0.25 −2.31 −1.95 | 0.13 |
| K54 | 3.04 | 2.32 0.03 1.97 | 0.12 |
| K55 | 3.18 | −0.29 2.47 −1.98 | 0.12 |
| H13 | 3.62 | 0.95 3.49 0.27 | 0.37 |
| Pb71 | 3.66 | −3.50 0.11 −1.07 | 0.02 |
| H3 | 3.73 | 0.70 −3.65 0.22 | 0.38 |
| O46 | 4.59 | 0.13 −4.58 0.08 | 0.32 |

VASP's levels round the last filled one were these, in eV.

```
 k-point     1 :       0.1880   -0.1470    0.5000
  band No.  band energies     occupation
    283       2.0339      2.00000
    284       2.0992      2.00000
    285       2.1369      2.00000
    286       2.3479      2.00000
    287       2.4223      2.00000
    288       2.5235      2.00000
    289       4.8003      0.00000
    290       4.9898      0.00000
    291       5.0787      0.00000
    292       5.1624      0.00000
    293       5.4495      0.00000
    294       5.5511      0.00000
```

The mean potential at the atoms differs from the perfect cell's so that −0.065 eV is added to each, and the perfect cell's highest filled level, 2.392 eV, is taken away. The shares are from VASP's projections on the atoms.

| Band | Level (eV) | Filling | Atoms spanned | Largest shares |
|---|---|---|---|---|
| 288 | 0.07 | 1.00 | 5.3 | O25 35%, Au59 25%, O27 7% |
| 289 | 2.34 | 0.00 | 41.4 | Pb69 5%, Pb77 4%, Au57 4% |

VASP's potentials at the atoms were these, in eV.

```
       1 -38.3808       2 -38.0022       3 -36.5816       4 -38.0288       5 -37.1448
       6 -38.3124       7 -38.4339       8 -37.8949       9 -38.4075      10 -38.0366
      11 -37.5818      12 -37.9746      13 -37.7865      14 -38.3060      15 -38.4032
      16 -37.5929      17 -67.9078      18 -75.0910      19 -75.5952      20 -75.0985
      21 -75.4153      22 -75.4892      23 -76.3514      24 -75.5581      25 -74.3886
      26 -75.2247      27 -75.3689      28 -75.1984      29 -75.6092      30 -75.5771
      31 -75.1831      32 -76.4252      33 -75.1209      34 -75.6140      35 -75.0820
      36 -75.5108      37 -75.5286      38 -76.3654      39 -75.5772      40 -75.7991
      41 -75.1297      42 -75.4719      43 -75.1919      44 -75.5868      45 -75.5821
      46 -75.5346      47 -75.3561      48 -76.4353      49 -14.1244      50 -13.6232
      51 -13.3596      52 -13.6010      53 -14.1054      54 -14.0547      55 -13.5195
      56 -13.5839      57 -75.4540      58 -75.2171      59 -75.0164      60 -75.4897
      61 -75.4662      62 -75.2186      63 -75.2870      64 -75.4640      65 -99.5510
      66 -99.5576      67 -99.6130      68 -99.5561      69 -99.5831      70 -99.6143
      71 -99.4272      72 -99.6488      73 -99.5607      74 -99.5560      75 -99.6168
      76 -99.5713      77 -99.5806      78 -99.6274      79 -99.4488      80 -99.6353
```

The point-charge model gives +0.004 eV for the images. Beyond 4.79 Å the 55 far atoms' potentials differ from the model's by −0.010 V, with a scatter of 0.046 V. So E_corr = 0.004 − (−1)(−0.010) = −0.006 eV.

E_defect − E_perfect = −1667.6082 − (−1670.9540) = 3.346 eV.

With the second sampling of k the same atoms gave this.

```
   1 F= -.16676008E+04 E0= -.16676008E+04  d E =-.137392E-24
```

There the difference is −1667.6008 − (−1670.9444) = 3.344 eV. The error bar is √(0.002² + 0.046² + 0.000²), which is rounded to 0.05 eV.

Against the pure elements, with E_F = 0, E_f = 3.346 + (−0.006) + (−5.676) − (−8.919) + (−1)(2.100) = 4.48 ± 0.05 eV. It becomes 4.48 + (−0.95) − (0.00) = 3.53 eV when K-rich and 4.48 + (−0.87) − (0.00) = 3.61 eV when K-poor.

##### Its transition levels

Its lowest states cross where E_F = (4.48 − (3.90))/1 = 0.58 eV, from 0 to −1.

#### The F-on-O substitute, on site O1

##### Charge +1

VASP printed this energy after each step of the relaxation, in eV, and then these last iterations.

```
   1 F= -.16723388E+04 E0= -.16723388E+04  d E =-.776406E-19
   1 F= -.16728385E+04 E0= -.16728385E+04  d E =-.167284E+04
   2 F= -.16729453E+04 E0= -.16729453E+04  d E =-.167295E+04
   3 F= -.16729668E+04 E0= -.16729668E+04  d E =-.167297E+04
   4 F= -.16729772E+04 E0= -.16729772E+04  d E =-.167298E+04
   5 F= -.16729828E+04 E0= -.16729828E+04  d E =-.167298E+04
   6 F= -.16729843E+04 E0= -.16729843E+04  d E =-.167298E+04
   7 F= -.16729850E+04 E0= -.16729850E+04  d E =-.167298E+04
   8 F= -.16729858E+04 E0= -.16729858E+04  d E =-.167299E+04
   1 F= -.16729863E+04 E0= -.16729863E+04  d E =-.314644E-29

       N       E                     dE             d eps       ncg     rms          rms(c)
...
DAV:   2    -0.167302133819E+04    0.73300E-01   -0.50542E-01   720   0.211E+00    0.105E+00
DAV:   3    -0.167298551094E+04    0.35827E-01   -0.10391E-01   848   0.161E+00    0.479E-01
DAV:   4    -0.167298700525E+04   -0.14943E-02   -0.80543E-02   864   0.102E+00    0.329E-01
DAV:   5    -0.167298637372E+04    0.63153E-03   -0.18114E-02   896   0.439E-01    0.157E-01
DAV:   6    -0.167298638292E+04   -0.92044E-05   -0.42512E-03   560   0.167E-01    0.929E-02
DAV:   7    -0.167298631536E+04    0.67564E-04   -0.62098E-04   472   0.115E-01
   1 F= -.16729863E+04 E0= -.16729863E+04  d E =-.314644E-29

  free  energy   TOTEN  =     -1672.98631536 eV
  energy  without entropy=    -1672.98631536  energy(sigma->0) =    -1672.98631536
```

At this charge every ion could keep its nominal one. It started from the perfect crystal's positions, slightly shaken. In 10 steps F fell by 0.65 eV, E0 ended at −1672.9863 eV, and the largest force ended at 0.039 eV/Å. Its electrons are even in number, and this run had no unpaired spins. The relaxation and the second sampling of k took 12 min of wall time on 16 CPU cores.

Its atoms are H 1 to 16, O 17 to 47, F 48, K 49 to 56, Au 57 to 64 and Pb 65 to 80. These are the relaxed atoms nearest to the defect, and any others that moved far.

| Atom | From the defect (Å) | Offset x, y, z (Å) | Moved (Å) |
|---|---|---|---|
| F48 (the defect's) | 0.00 | 0.00 0.00 0.00 | 0.02 |
| Pb76 | 2.38 | −2.34 0.02 0.47 | 0.14 |
| Pb67 | 2.41 | 1.33 −0.03 2.01 | 0.14 |
| Pb74 | 2.68 | 0.22 −2.57 −0.73 | 0.20 |
| Pb66 | 2.70 | 0.20 2.59 −0.73 | 0.18 |
| O33 | 2.88 | 0.84 −2.35 1.44 | 0.06 |
| O17 | 2.89 | 0.85 2.35 1.44 | 0.04 |
| O18 | 3.08 | −1.96 −2.37 −0.24 | 0.04 |
| O34 | 3.09 | −1.97 2.37 −0.23 | 0.03 |
| Au62 | 3.11 | −1.26 −0.05 −2.85 | 0.07 |
| O38 | 3.16 | 3.09 −0.18 0.63 | 0.07 |
| K50 | 3.37 | 2.54 0.09 −2.22 | 0.02 |
| O35 | 3.38 | −2.93 0.00 −1.67 | 0.11 |
| H4 | 3.38 | 3.30 0.70 0.22 | 0.06 |

VASP's levels round the last filled one were these, in eV.

```
 k-point     1 :       0.1880   -0.1470    0.5000
  band No.  band energies     occupation
    283       1.9083      2.00000
    284       1.9350      2.00000
    285       2.0032      2.00000
    286       2.1083      2.00000
    287       2.1496      2.00000
    288       2.3995      2.00000
    289       4.7357      0.00000
    290       4.9853      0.00000
    291       5.0599      0.00000
    292       5.1741      0.00000
    293       5.4013      0.00000
    294       5.4614      0.00000
```

The mean potential at the atoms differs from the perfect cell's so that −0.003 eV is added to each, and the perfect cell's highest filled level, 2.392 eV, is taken away. The shares are from VASP's projections on the atoms.

| Band | Level (eV) | Filling | Atoms spanned | Largest shares |
|---|---|---|---|---|
| 288 | 0.01 | 1.00 | 29.3 | O25 6%, O41 6%, O43 5% |
| 289 | 2.34 | 0.00 | 30.7 | Pb67 9%, Pb76 7%, Pb75 5% |

VASP's potentials at the atoms were these, in eV.

```
       1 -38.1714       2 -38.0060       3 -38.1226       4 -38.0029       5 -38.1549
       6 -38.0373       7 -38.2093       8 -38.0303       9 -38.1743      10 -38.0218
      11 -38.1056      12 -37.9678      13 -38.1617      14 -38.0329      15 -38.1892
      16 -38.0283      17 -75.7177      18 -75.1999      19 -75.6944      20 -75.5374
      21 -76.1641      22 -75.6057      23 -76.1164      24 -75.0663      25 -75.4334
      26 -75.0813      27 -75.4598      28 -75.3824      29 -76.2442      30 -75.3543
      31 -76.2528      32 -75.5405      33 -75.7206      34 -75.1721      35 -75.7116
      36 -75.5521      37 -76.1827      38 -75.6908      39 -76.1387      40 -75.0798
      41 -75.4370      42 -75.0857      43 -75.4697      44 -75.3849      45 -76.2465
      46 -75.3687      47 -76.2554      48 -81.2092      49 -13.9709      50 -13.9117
      51 -13.3290      52 -13.3365      53 -13.9569      54 -13.9942      55 -13.3354
      56 -13.3704      57 -75.3553      58 -75.4741      59 -75.2601      60 -75.4115
      61 -75.3613      62 -75.3461      63 -75.2637      64 -75.3108      65 -99.5832
      66 -99.7179      67-100.0296      68 -99.7583      69 -99.3605      70 -99.4473
      71 -99.3468      72 -99.4622      73 -99.5826      74 -99.7338      75 -99.8123
      76-100.0040      77 -99.3664      78 -99.4505      79 -99.3461      80 -99.4672
```

The point-charge model gives +0.004 eV for the images. Beyond 4.79 Å the 53 far atoms' potentials differ from the model's by +0.006 V, with a scatter of 0.048 V. So E_corr = 0.004 − (+1)(0.006) = −0.002 eV.

E_defect − E_perfect = −1672.9863 − (−1670.9540) = −2.032 eV.

With the second sampling of k the same atoms gave this.

```
   1 F= -.16729754E+04 E0= -.16729754E+04  d E =-.900318E-14
```

There the difference is −1672.9754 − (−1670.9444) = −2.031 eV. The error bar is √(0.001² + 0.048² + 0.001²), which is rounded to 0.05 eV.

Against the pure elements, with E_F = 0, E_f = −2.032 + (−0.002) + (−5.676) − (−2.857) + (+1)(2.100) = −2.75 ± 0.05 eV. It becomes −2.75 + (−0.95) − (−3.75) = 0.05 eV when K-rich and −2.75 + (−0.87) − (−3.67) = 0.05 eV when K-poor.

##### Charge 0

VASP printed this energy after each step of the relaxation, in eV, and then these last iterations.

```
   1 F= -.16680246E+04 E0= -.16680246E+04  d E =-.102833E-07  mag=     1.0000
   1 F= -.16682611E+04 E0= -.16682611E+04  d E =-.166826E+04  mag=     1.0000
   2 F= -.16683159E+04 E0= -.16683159E+04  d E =-.166832E+04  mag=     1.0000
   3 F= -.16683247E+04 E0= -.16683247E+04  d E =-.166832E+04  mag=     1.0000
   4 F= -.16683140E+04 E0= -.16683140E+04  d E =-.166831E+04  mag=     1.0000
   5 F= -.16683306E+04 E0= -.16683306E+04  d E =-.166833E+04  mag=     1.0000
   6 F= -.16681024E+04 E0= -.16681024E+04  d E =-.166810E+04  mag=     1.0000
   7 F= -.16683326E+04 E0= -.16683326E+04  d E =-.166833E+04  mag=     1.0000
   8 F= -.16683437E+04 E0= -.16683437E+04  d E =-.166834E+04  mag=     1.0000
   9 F= -.16683227E+04 E0= -.16683227E+04  d E =-.166832E+04  mag=     1.0000
  10 F= -.16683449E+04 E0= -.16683449E+04  d E =-.166834E+04  mag=     1.0000
  11 F= -.16683458E+04 E0= -.16683458E+04  d E =-.166835E+04  mag=     1.0000
  12 F= -.16683467E+04 E0= -.16683467E+04  d E =-.166835E+04  mag=     1.0000
  13 F= -.16683428E+04 E0= -.16683428E+04  d E =-.166834E+04  mag=     1.0000
  14 F= -.16683476E+04 E0= -.16683476E+04  d E =-.166835E+04  mag=     1.0000
  15 F= -.16683038E+04 E0= -.16683038E+04  d E =-.166830E+04  mag=     1.0000
   1 F= -.16683484E+04 E0= -.16683484E+04  d E =-.248819E-16  mag=     1.0000

       N       E                     dE             d eps       ncg     rms          rms(c)
DAV:   1    -0.166834835686E+04   -0.16683E+04   -0.14493E-04   704   0.408E-02    0.105E-02
DAV:   2    -0.166834836185E+04   -0.49907E-05   -0.38466E-05   656   0.252E-02    0.105E-02
DAV:   3    -0.166834836358E+04   -0.17284E-05   -0.16454E-05   656   0.130E-02
   1 F= -.16683484E+04 E0= -.16683484E+04  d E =-.248819E-16  mag=     1.0000

  free  energy   TOTEN  =     -1668.34836358 eV
  energy  without entropy=    -1668.34836358  energy(sigma->0) =    -1668.34836358
```

It started from PET-MAD's structure, with the bonds round one or two ions bent to hold the extra charge, slightly shaken. In 17 steps F fell by 0.32 eV, E0 ended at −1668.3484 eV, and the largest force ended at 0.043 eV/Å. The cell's moment is 1.00 μB. The relaxation and the second sampling of k took 39 min of wall time on 16 CPU cores.

Its atoms are H 1 to 16, O 17 to 47, F 48, K 49 to 56, Au 57 to 64 and Pb 65 to 80. These are the relaxed atoms nearest to the defect, and any others that moved far or hold much spin, with the moments that VASP found in their spheres.

| Atom | From the defect (Å) | Offset x, y, z (Å) | Moved (Å) | Moment (μB) |
|---|---|---|---|---|
| F48 (the defect's) | 0.00 | 0.00 0.00 0.00 | 0.12 | 0.01 |
| Pb76 | 2.40 | −2.31 −0.01 0.66 | 0.09 | 0.05 |
| Pb67 | 2.49 | 1.22 −0.03 2.17 | 0.21 | 0.07 |
| Pb74 | 2.65 | 0.21 −2.57 −0.61 | 0.22 | 0.01 |
| Pb66 | 2.66 | 0.18 2.59 −0.60 | 0.17 | 0.01 |
| O17 | 2.94 | 0.83 2.35 1.56 | 0.08 | 0.01 |
| O33 | 2.97 | 0.82 −2.38 1.57 | 0.05 | 0.01 |
| Au62 | 3.05 | −1.25 −0.04 −2.78 | 0.02 | 0.01 |
| O38 | 3.06 | 2.98 −0.21 0.67 | 0.10 | 0.03 |
| O18 | 3.08 | −1.97 −2.36 −0.10 | 0.08 | 0.00 |
| O34 | 3.11 | −1.99 2.39 −0.08 | 0.09 | 0.00 |
| K50 | 3.26 | 2.49 0.11 −2.10 | 0.04 | 0.00 |
| O35 | 3.27 | −2.88 0.01 −1.55 | 0.03 | 0.01 |
| H4 | 3.30 | 3.22 0.67 0.31 | 0.08 | 0.00 |

VASP's levels round the last filled one were these, in eV.

```
 spin component 1
 k-point     1 :       0.1880   -0.1470    0.5000
  band No.  band energies     occupation
    284       1.9785      1.00000
    285       2.0064      1.00000
    286       2.0423      1.00000
    287       2.0796      1.00000
    288       2.3347      1.00000
    289       4.5033      1.00000
    290       4.9263      0.00000
    291       4.9876      0.00000
    292       5.0790      0.00000
    293       5.3231      0.00000
    294       5.4641      0.00000
    295       5.5378      0.00000
 spin component 2
 k-point     1 :       0.1880   -0.1470    0.5000
  band No.  band energies     occupation
    283       1.8658      1.00000
    284       1.9875      1.00000
    285       2.0163      1.00000
    286       2.0524      1.00000
    287       2.0864      1.00000
    288       2.3410      1.00000
    289       4.7381      0.00000
    290       5.0082      0.00000
    291       5.0255      0.00000
    292       5.1266      0.00000
    293       5.4054      0.00000
    294       5.4936      0.00000
```

The mean potential at the atoms differs from the perfect cell's so that +0.004 eV is added to each, and the perfect cell's highest filled level, 2.392 eV, is taken away. The shares are from VASP's projections on the atoms.

| Spin | Band | Level (eV) | Filling | Atoms spanned | Largest shares |
|---|---|---|---|---|---|
| up | 289 | 2.12 | 1.00 | 18.4 | Pb67 15%, Pb76 10%, Au61 5% |
| up | 290 | 2.54 | 0.00 | 45.1 | Pb69 4%, Pb67 4%, Pb77 4% |
| down | 288 | −0.05 | 1.00 | 35.1 | O25 5%, O41 5%, O43 5% |
| down | 289 | 2.35 | 0.00 | 34.8 | Pb67 8%, Pb76 6%, Au60 5% |

The orbital that holds the electron, or part of it, spans 18.4 atoms and lies near the conduction band's edge, so the electron has gone to the band. From this start the defect doesn't localise that carrier, so this isn't counted as a charge state of its own. The carrier is taken as free, which leaves out any weaker binding.

##### Its transition levels

Only charge +1 counts as a state of its own, so no level is found.

#### The La-on-Pb substitute, on site Pb2

##### Charge +1

VASP printed this energy after each step of the relaxation, in eV, and then these last iterations.

```
   1 F= -.16526986E+04 E0= -.16526986E+04  d E =-.861037E-44
   1 F= -.16529971E+04 E0= -.16529971E+04  d E =-.165300E+04
   2 F= -.16531909E+04 E0= -.16531909E+04  d E =-.165319E+04
   3 F= -.16532669E+04 E0= -.16532669E+04  d E =-.165327E+04
   4 F= -.16533321E+04 E0= -.16533321E+04  d E =-.165333E+04
   5 F= -.16533605E+04 E0= -.16533605E+04  d E =-.165336E+04
   6 F= -.16533826E+04 E0= -.16533826E+04  d E =-.165338E+04
   7 F= -.16533936E+04 E0= -.16533936E+04  d E =-.165339E+04
   8 F= -.16534008E+04 E0= -.16534008E+04  d E =-.165340E+04
   9 F= -.16534031E+04 E0= -.16534031E+04  d E =-.165340E+04
  10 F= -.16534045E+04 E0= -.16534045E+04  d E =-.165340E+04
  11 F= -.16534048E+04 E0= -.16534048E+04  d E =-.165340E+04
  12 F= -.16534053E+04 E0= -.16534053E+04  d E =-.165341E+04
   1 F= -.16534055E+04 E0= -.16534055E+04  d E =-.158105E-36

       N       E                     dE             d eps       ncg     rms          rms(c)
...
DAV:   2    -0.165341542920E+04    0.13769E-01   -0.16051E-01   940   0.135E+00    0.556E-01
DAV:   3    -0.165340622308E+04    0.92061E-02   -0.19459E-02   824   0.775E-01    0.279E-01
DAV:   4    -0.165340561023E+04    0.61285E-03   -0.26373E-02   952   0.674E-01    0.183E-01
DAV:   5    -0.165340562977E+04   -0.19536E-04   -0.64153E-03   792   0.248E-01    0.139E-01
DAV:   6    -0.165340556250E+04    0.67272E-04   -0.34797E-03   656   0.160E-01    0.603E-02
DAV:   7    -0.165340554192E+04    0.20575E-04   -0.61571E-04   492   0.108E-01
   1 F= -.16534055E+04 E0= -.16534055E+04  d E =-.158105E-36

  free  energy   TOTEN  =     -1653.40554192 eV
  energy  without entropy=    -1653.40554192  energy(sigma->0) =    -1653.40554192
```

At this charge every ion could keep its nominal one. It started from the perfect crystal's positions, slightly shaken. In 14 steps F fell by 0.71 eV, E0 ended at −1653.4055 eV, and the largest force ended at 0.065 eV/Å. Its electrons are even in number, and this run had no unpaired spins. The relaxation and the second sampling of k took 49 min of wall time on 16 CPU cores.

Its atoms are H 1 to 16, O 17 to 48, K 49 to 56, La 57, Au 58 to 65 and Pb 66 to 80. These are the relaxed atoms nearest to the defect, and any others that moved far.

| Atom | From the defect (Å) | Offset x, y, z (Å) | Moved (Å) |
|---|---|---|---|
| La57 (the defect's) | 0.00 | 0.00 0.00 0.00 | 0.33 |
| O18 | 2.32 | 0.61 0.00 2.24 | 0.31 |
| O35 | 2.34 | −2.31 0.00 0.33 | 0.29 |
| O33 | 2.42 | −0.34 2.31 0.65 | 0.25 |
| O17 | 2.43 | −0.35 −2.31 0.67 | 0.24 |
| O24 | 2.79 | 0.96 0.06 −2.62 | 0.58 |
| O21 | 2.80 | 2.80 −0.07 −0.03 | 0.35 |
| H2 | 2.97 | 2.83 0.78 0.48 | 0.15 |
| H5 | 3.11 | 0.48 0.87 −2.95 | 0.31 |
| H4 | 3.44 | 2.85 −1.68 0.94 | 0.06 |
| Au58 | 3.52 | −1.13 −0.02 3.33 | 0.23 |
| H3 | 3.59 | 0.29 −1.54 −3.23 | 0.18 |
| Au63 | 3.65 | −1.71 −2.43 −2.12 | 0.02 |
| Pb76 | 3.67 | −2.60 −2.27 1.23 | 0.17 |
| K50 | 3.72 | 2.23 −2.57 −1.50 | 0.34 |
| Au60 | 4.64 | 2.63 0.07 −3.83 | 0.35 |
| O26 | 6.55 | 4.34 0.09 −4.91 | 0.33 |

VASP's levels round the last filled one were these, in eV.

```
 k-point     1 :       0.1880   -0.1470    0.5000
  band No.  band energies     occupation
    281       1.9903      2.00000
    282       2.0042      2.00000
    283       2.0756      2.00000
    284       2.1784      2.00000
    285       2.2609      2.00000
    286       2.4307      2.00000
    287       4.9113      0.00000
    288       5.0489      0.00000
    289       5.1452      0.00000
    290       5.2476      0.00000
    291       5.4920      0.00000
    292       5.5982      0.00000
```

The mean potential at the atoms differs from the perfect cell's so that −0.070 eV is added to each, and the perfect cell's highest filled level, 2.392 eV, is taken away. The shares are from VASP's projections on the atoms.

| Band | Level (eV) | Filling | Atoms spanned | Largest shares |
|---|---|---|---|---|
| 286 | −0.03 | 1.00 | 27.2 | O28 7%, O44 6%, O27 6% |
| 287 | 2.45 | 0.00 | 40.4 | Pb66 5%, Au63 5%, Pb73 5% |

VASP's potentials at the atoms were these, in eV.

```
       1 -38.0076       2 -37.9940       3 -38.4560       4 -38.0419       5 -38.3360
       6 -37.8834       7 -38.0530       8 -38.0829       9 -38.0447      10 -37.9189
      11 -38.1839      12 -37.8801      13 -38.2734      14 -37.9055      15 -38.0824
      16 -38.0156      17 -75.1199      18 -75.4281      19 -75.0407      20 -75.5689
      21 -75.5942      22 -76.0361      23 -75.4761      24 -76.4361      25 -75.0336
      26 -75.4390      27 -75.0011      28 -75.3568      29 -75.2633      30 -76.3128
      31 -75.3440      32 -76.1006      33 -75.0810      34 -75.5976      35 -75.0370
      36 -75.5901      37 -75.4633      38 -76.0056      39 -75.5142      40 -76.2099
      41 -75.0327      42 -75.4102      43 -75.0021      44 -75.3680      45 -75.2694
      46 -76.3742      47 -75.3930      48 -76.1367      49 -13.7262      50 -14.1274
      51 -13.5348      52 -13.2652      53 -13.8542      54 -13.9100      55 -13.3392
      56 -13.3017      57-105.4419      58 -75.3607      59 -75.4180      60 -75.3248
      61 -75.1721      62 -75.1852      63 -75.3979      64 -75.3238      65 -75.1899
      66 -99.6425      67 -99.5613      68 -99.6030      69 -99.2538      70 -99.4102
      71 -99.3285      72 -99.3815      73 -99.5208      74 -99.5832      75 -99.5561
      76 -99.6064      77 -99.2719      78 -99.4162      79 -99.3544      80 -99.3995
```

The point-charge model gives +0.004 eV for the images. Beyond 4.79 Å the 49 far atoms' potentials differ from the model's by −0.068 V, with a scatter of 0.067 V. So E_corr = 0.004 − (+1)(−0.068) = +0.073 eV.

E_defect − E_perfect = −1653.4055 − (−1670.9540) = 17.548 eV.

With the second sampling of k the same atoms gave this.

```
   1 F= -.16534129E+04 E0= -.16534129E+04  d E =-.219392E-44
```

There the difference is −1653.4129 − (−1670.9444) = 17.532 eV. The error bar is √(0.017² + 0.067² + 0.000²), which is rounded to 0.07 eV.

Against the pure elements, with E_F = 0, E_f = 17.548 + (0.073) + (−55.900) − (−29.514) + (+1)(2.100) = −6.66 ± 0.07 eV. It becomes −6.66 + (−1.55) − (−8.14) = −0.07 eV when K-rich and −6.66 + (−1.63) − (−8.27) = −0.03 eV when K-poor.

##### Charge 0

VASP printed this energy after each step of the relaxation, in eV, and then these last iterations.

```
   1 F= -.16479203E+04 E0= -.16479203E+04  d E =-.823335E-05  mag=     1.0002
   1 F= -.16483520E+04 E0= -.16483520E+04  d E =-.164835E+04  mag=     0.9999
   2 F= -.16484991E+04 E0= -.16484991E+04  d E =-.164850E+04  mag=     1.0000
   3 F= -.16485316E+04 E0= -.16485316E+04  d E =-.164853E+04  mag=     1.0000
   4 F= -.16485591E+04 E0= -.16485591E+04  d E =-.164856E+04  mag=     1.0000
   5 F= -.16485824E+04 E0= -.16485824E+04  d E =-.164858E+04  mag=     1.0000
   6 F= -.16486095E+04 E0= -.16486095E+04  d E =-.164861E+04  mag=     1.0000
   7 F= -.16486387E+04 E0= -.16486387E+04  d E =-.164864E+04  mag=     1.0000
   8 F= -.16486678E+04 E0= -.16486678E+04  d E =-.164867E+04  mag=     1.0000
   9 F= -.16486942E+04 E0= -.16486942E+04  d E =-.164869E+04  mag=     1.0000
  10 F= -.16487117E+04 E0= -.16487117E+04  d E =-.164871E+04  mag=     1.0000
  11 F= -.16487245E+04 E0= -.16487245E+04  d E =-.164872E+04  mag=     1.0000
  12 F= -.16487295E+04 E0= -.16487295E+04  d E =-.164873E+04  mag=     1.0000
  13 F= -.16487326E+04 E0= -.16487326E+04  d E =-.164873E+04  mag=     1.0000
   1 F= -.16487346E+04 E0= -.16487346E+04  d E =-.574807E-16  mag=     1.0000

       N       E                     dE             d eps       ncg     rms          rms(c)
...
DAV:   2    -0.164880151228E+04    0.11734E+00   -0.97147E-01  1856   0.329E+00    0.155E+00
DAV:   3    -0.164872909612E+04    0.72416E-01   -0.19827E-01  1616   0.165E+00    0.532E-01
DAV:   4    -0.164873606576E+04   -0.69696E-02   -0.12865E-01  2008   0.104E+00    0.448E-01
DAV:   5    -0.164873431324E+04    0.17525E-02   -0.24117E-02  1744   0.519E-01    0.194E-01
DAV:   6    -0.164873475795E+04   -0.44471E-03   -0.81658E-03  1512   0.229E-01    0.149E-01
DAV:   7    -0.164873464885E+04    0.10911E-03   -0.96536E-04  1176   0.130E-01
   1 F= -.16487346E+04 E0= -.16487346E+04  d E =-.574807E-16  mag=     1.0000

  free  energy   TOTEN  =     -1648.73464885 eV
  energy  without entropy=    -1648.73464885  energy(sigma->0) =    -1648.73464885
```

It has 1 electron more than the nominal charges would give. It started from PET-MAD's structure, with the bonds round one or two ions bent to hold the extra charge, slightly shaken. In 15 steps F fell by 0.81 eV, E0 ended at −1648.7347 eV, and the largest force ended at 0.066 eV/Å. The cell's moment is 1.00 μB. The relaxation and the second sampling of k took 39 min of wall time on 16 CPU cores.

Its atoms are H 1 to 16, O 17 to 48, K 49 to 56, La 57, Au 58 to 65 and Pb 66 to 80. These are the relaxed atoms nearest to the defect, and any others that moved far or hold much spin, with the moments that VASP found in their spheres.

| Atom | From the defect (Å) | Offset x, y, z (Å) | Moved (Å) | Moment (μB) |
|---|---|---|---|---|
| La57 (the defect's) | 0.00 | 0.00 0.00 0.00 | 0.22 | 0.02 |
| O18 | 2.38 | 0.50 0.02 2.32 | 0.10 | 0.00 |
| O35 | 2.39 | −2.33 0.03 0.50 | 0.11 | 0.01 |
| O17 | 2.44 | −0.29 −2.31 0.75 | 0.19 | 0.00 |
| O21 | 2.44 | 2.44 −0.11 0.08 | 0.82 | 0.03 |
| O33 | 2.44 | −0.25 2.33 0.69 | 0.23 | 0.00 |
| H2 | 2.86 | 2.71 0.71 0.55 | 0.33 | 0.00 |
| O24 | 2.93 | 1.10 0.06 −2.72 | 0.44 | 0.00 |
| H5 | 3.20 | 0.64 0.90 −3.00 | 0.26 | 0.00 |
| H4 | 3.36 | 2.78 −1.60 1.00 | 0.20 | 0.00 |
| Au63 | 3.52 | −1.54 −2.38 −2.09 | 0.10 | 0.02 |
| H3 | 3.58 | 0.46 −1.51 −3.21 | 0.18 | 0.00 |
| Au59 | 3.59 | −1.62 2.41 −2.11 | 0.09 | 0.02 |
| Pb76 | 3.64 | −2.53 −2.29 1.29 | 0.13 | 0.00 |
| K50 | 3.75 | 2.50 −2.39 −1.45 | 0.36 | 0.01 |
| Pb66 | 5.49 | 5.32 0.05 −1.37 | 0.26 | 0.17 |

VASP's levels round the last filled one were these, in eV.

```
 spin component 1
 k-point     1 :       0.1880   -0.1470    0.5000
  band No.  band energies     occupation
    282       2.0333      1.00000
    283       2.1053      1.00000
    284       2.1397      1.00000
    285       2.1539      1.00000
    286       2.3528      1.00000
    287       4.2266      1.00000
    288       4.9097      0.00000
    289       5.0773      0.00000
    290       5.1833      0.00000
    291       5.4443      0.00000
    292       5.5886      0.00000
    293       5.6564      0.00000
 spin component 2
 k-point     1 :       0.1880   -0.1470    0.5000
  band No.  band energies     occupation
    281       1.9786      1.00000
    282       2.0407      1.00000
    283       2.1154      1.00000
    284       2.1472      1.00000
    285       2.1636      1.00000
    286       2.3609      1.00000
    287       4.8070      0.00000
    288       4.9499      0.00000
    289       5.0894      0.00000
    290       5.1979      0.00000
    291       5.4824      0.00000
    292       5.6301      0.00000
```

The mean potential at the atoms differs from the perfect cell's so that −0.063 eV is added to each, and the perfect cell's highest filled level, 2.392 eV, is taken away. The shares are from VASP's projections on the atoms.

| Spin | Band | Level (eV) | Filling | Atoms spanned | Largest shares |
|---|---|---|---|---|---|
| up | 287 | 1.77 | 1.00 | 6.9 | Pb66 34%, Au63 10%, Au59 9% |
| up | 288 | 2.45 | 0.00 | 40.9 | Pb70 4%, Pb71 4%, Au61 4% |
| down | 286 | −0.09 | 1.00 | 36.9 | O28 5%, O44 5%, O42 5% |
| down | 287 | 2.35 | 0.00 | 16 | Pb66 20%, Au63 8%, Au59 7% |

E_defect − E_perfect = −1648.7347 − (−1670.9540) = 22.219 eV.

With the second sampling of k the same atoms gave this.

```
   1 F= -.16487015E+04 E0= -.16487015E+04  d E =-.607376E-27  mag=     1.0000
```

There the difference is −1648.7015 − (−1670.9444) = 22.243 eV. The error bar is √(0.024² + 0.001²), which is rounded to 0.03 eV.

Against the pure elements, with E_F = 0, E_f = 22.219 + (−55.900) − (−29.514) = −4.17 ± 0.03 eV. It becomes −4.17 + (−1.55) − (−8.14) = 2.43 eV when K-rich and −4.17 + (−1.63) − (−8.27) = 2.47 eV when K-poor.

##### Charge −1

VASP printed this energy after each step of the relaxation, in eV, and then these last iterations.

```
   1 F= -.16439217E+04 E0= -.16439217E+04  d E =-.500937E-08
   1 F= -.16440121E+04 E0= -.16440121E+04  d E =-.164401E+04
   2 F= -.16440591E+04 E0= -.16440591E+04  d E =-.164406E+04
   3 F= -.16440753E+04 E0= -.16440753E+04  d E =-.164408E+04
   4 F= -.16440870E+04 E0= -.16440870E+04  d E =-.164409E+04
   5 F= -.16440941E+04 E0= -.16440941E+04  d E =-.164409E+04
   6 F= -.16440983E+04 E0= -.16440983E+04  d E =-.164410E+04
   7 F= -.16440997E+04 E0= -.16440997E+04  d E =-.164410E+04
   8 F= -.16441007E+04 E0= -.16441007E+04  d E =-.164410E+04
   9 F= -.16441002E+04 E0= -.16441002E+04  d E =-.164410E+04
  10 F= -.16441018E+04 E0= -.16441018E+04  d E =-.164410E+04
  11 F= -.16440993E+04 E0= -.16440993E+04  d E =-.164410E+04
   1 F= -.16441022E+04 E0= -.16441022E+04  d E =-.308247E-11

       N       E                     dE             d eps       ncg     rms          rms(c)
...
DAV:   6    -0.164410231679E+04    0.15203E-03   -0.48023E-02   856   0.746E-01    0.299E-01
DAV:   7    -0.164410227068E+04    0.46118E-04   -0.10712E-02   872   0.417E-01    0.248E-01
DAV:   8    -0.164410232851E+04   -0.57829E-04   -0.27850E-03   824   0.178E-01    0.135E-01
DAV:   9    -0.164410292138E+04   -0.59288E-03   -0.90153E-03   768   0.249E-01    0.830E-02
DAV:  10    -0.164410214576E+04    0.77562E-03   -0.73728E-03   736   0.207E-01    0.354E-02
DAV:  11    -0.164410216551E+04   -0.19746E-04   -0.43612E-04   488   0.636E-02
   1 F= -.16441022E+04 E0= -.16441022E+04  d E =-.308247E-11

  free  energy   TOTEN  =     -1644.10216551 eV
  energy  without entropy=    -1644.10216551  energy(sigma->0) =    -1644.10216551
```

It has 2 electrons more than the nominal charges would give. It started from the neutral state's atoms. In 13 steps F fell by 0.18 eV, E0 ended at −1644.1022 eV, and the largest force ended at 0.014 eV/Å. Its electrons are even in number, and this run had no unpaired spins. The relaxation and the second sampling of k took 20 min of wall time on 16 CPU cores.

Its atoms are H 1 to 16, O 17 to 48, K 49 to 56, La 57, Au 58 to 65 and Pb 66 to 80. These are the relaxed atoms nearest to the defect, and any others that moved far.

| Atom | From the defect (Å) | Offset x, y, z (Å) | Moved (Å) |
|---|---|---|---|
| La57 (the defect's) | 0.00 | 0.00 0.00 0.00 | 0.15 |
| O35 | 2.38 | −2.31 0.04 0.55 | 0.08 |
| O21 | 2.40 | 2.39 −0.10 0.19 | 0.97 |
| O18 | 2.40 | 0.46 0.03 2.36 | 0.11 |
| O17 | 2.44 | −0.25 −2.31 0.75 | 0.16 |
| O33 | 2.46 | −0.19 2.36 0.68 | 0.22 |
| H2 | 2.87 | 2.71 0.73 0.61 | 0.45 |
| O24 | 3.01 | 1.27 0.03 −2.73 | 0.41 |
| H5 | 3.23 | 0.80 0.87 −3.01 | 0.21 |
| H4 | 3.35 | 2.77 −1.55 1.06 | 0.32 |
| Au63 | 3.46 | −1.41 −2.35 −2.12 | 0.16 |
| Au59 | 3.53 | −1.47 2.38 −2.15 | 0.12 |
| H3 | 3.61 | 0.62 −1.51 −3.21 | 0.22 |
| Pb76 | 3.64 | −2.49 −2.34 1.25 | 0.10 |
| K50 | 3.82 | 2.72 −2.28 −1.39 | 0.48 |
| Pb66 | 5.76 | 5.55 0.07 −1.54 | 0.49 |

VASP's levels round the last filled one were these, in eV.

```
 k-point     1 :       0.1880   -0.1470    0.5000
  band No.  band energies     occupation
    282       2.0163      2.00000
    283       2.0756      2.00000
    284       2.1554      2.00000
    285       2.1949      2.00000
    286       2.3464      2.00000
    287       4.4668      2.00000
    288       4.8551      0.00000
    289       5.0137      0.00000
    290       5.1623      0.00000
    291       5.4156      0.00000
    292       5.5759      0.00000
    293       5.6166      0.00000
```

The mean potential at the atoms differs from the perfect cell's so that −0.051 eV is added to each, and the perfect cell's highest filled level, 2.392 eV, is taken away. The shares are from VASP's projections on the atoms.

| Band | Level (eV) | Filling | Atoms spanned | Largest shares |
|---|---|---|---|---|
| 287 | 2.02 | 1.00 | 8.6 | Pb66 29%, Au63 9%, Au59 8% |
| 288 | 2.41 | 0.00 | 37.1 | Pb69 5%, Pb77 5%, Pb70 5% |

VASP's potentials at the atoms were these, in eV.

```
       1 -38.2444       2 -37.7657       3 -38.1931       4 -37.7385       5 -38.2170
       6 -38.2394       7 -38.2557       8 -38.2826       9 -38.2816      10 -37.7550
      11 -38.1514      12 -37.6663      13 -38.2225      14 -38.2443      15 -38.2910
      16 -38.2709      17 -75.0058      18 -75.1529      19 -74.7944      20 -75.4598
      21 -74.8608      22 -76.2229      23 -75.3256      24 -76.2348      25 -75.2351
      26 -75.5936      27 -75.2283      28 -75.5765      29 -75.5232      30 -76.2551
      31 -75.5583      32 -76.2790      33 -74.9831      34 -75.3170      35 -74.6593
      36 -75.5104      37 -74.8990      38 -76.2106      39 -75.3182      40 -76.1919
      41 -75.2029      42 -75.5556      43 -75.1706      44 -75.5827      45 -75.5345
      46 -76.1574      47 -75.5706      48 -76.2598      49 -13.9535      50 -13.8609
      51 -13.6910      52 -13.6125      53 -13.8186      54 -13.7540      55 -13.5412
      56 -13.6023      57-104.9851      58 -75.2629      59 -75.2926      60 -75.3509
      61 -75.4124      62 -75.2766      63 -75.2687      64 -75.3837      65 -75.3907
      66 -98.9222      67 -99.4935      68 -99.4824      69 -99.5349      70 -99.6648
      71 -99.5690      72 -99.6639      73 -99.1988      74 -99.3111      75 -99.4962
      76 -99.4683      77 -99.5405      78 -99.6482      79 -99.5816      80 -99.6796
```

The point-charge model gives +0.004 eV for the images. Beyond 4.79 Å the 50 far atoms' potentials differ from the model's by −0.078 V, with a scatter of 0.095 V. So E_corr = 0.004 − (−1)(−0.078) = −0.074 eV.

E_defect − E_perfect = −1644.1022 − (−1670.9540) = 26.852 eV.

With the second sampling of k the same atoms gave this.

```
   1 F= -.16440075E+04 E0= -.16440075E+04  d E =-.211216E-22
```

There the difference is −1644.0075 − (−1670.9444) = 26.937 eV. The error bar is √(0.085² + 0.095² + 0.000²), which is rounded to 0.13 eV.

Against the pure elements, with E_F = 0, E_f = 26.852 + (−0.074) + (−55.900) − (−29.514) + (−1)(2.100) = −1.71 ± 0.13 eV. It becomes −1.71 + (−1.55) − (−8.14) = 4.88 eV when K-rich and −1.71 + (−1.63) − (−8.27) = 4.93 eV when K-poor.

##### Its transition levels

Its lowest states cross where E_F = (−1.71 − (−6.66))/2 = 2.48 eV, from +1 to −1.

### All the dopants' energies

| Dopant | Charge | K-rich (eV) | K-poor (eV) | Error bar (eV) |
|---|---|---|---|---|
| Ba-on-Au substitute | +1 | −0.24 | −0.16 | 0.15 |
| Ba-on-Au substitute | 0 | 2.50 | 2.58 | 0.02 |
| Ba-on-Au substitute | −1 | 5.07 | 5.15 | 0.18 |
| Ba-on-K substitute | +1 | −0.94 | −0.94 | 0.06 |
| Ag-on-Pb substitute | +1 | 1.37 | 1.29 | 0.21 |
| Ag-on-Pb substitute | 0 | 1.33 | 1.25 | 0.03 |
| Ag-on-Pb substitute | −1 | 2.07 | 1.99 | 0.08 |
| N-on-O substitute | +1 | 4.94 | 5.03 | 0.14 |
| N-on-O substitute | 0 | 2.95 | 3.03 | 0.01 |
| N-on-O substitute | −1 | 3.53 | 3.61 | 0.05 |
| F-on-O substitute | +1 | 0.05 | 0.05 | 0.05 |
| La-on-Pb substitute | +1 | −0.07 | −0.03 | 0.07 |
| La-on-Pb substitute | 0 | 2.43 | 2.47 | 0.03 |
| La-on-Pb substitute | −1 | 4.88 | 4.93 | 0.13 |

These are for a Fermi level at the valence band's top. A value that stays negative at the crystal's own Fermi level means that the dopant would alloy with it, or form a compound that wasn't counted.

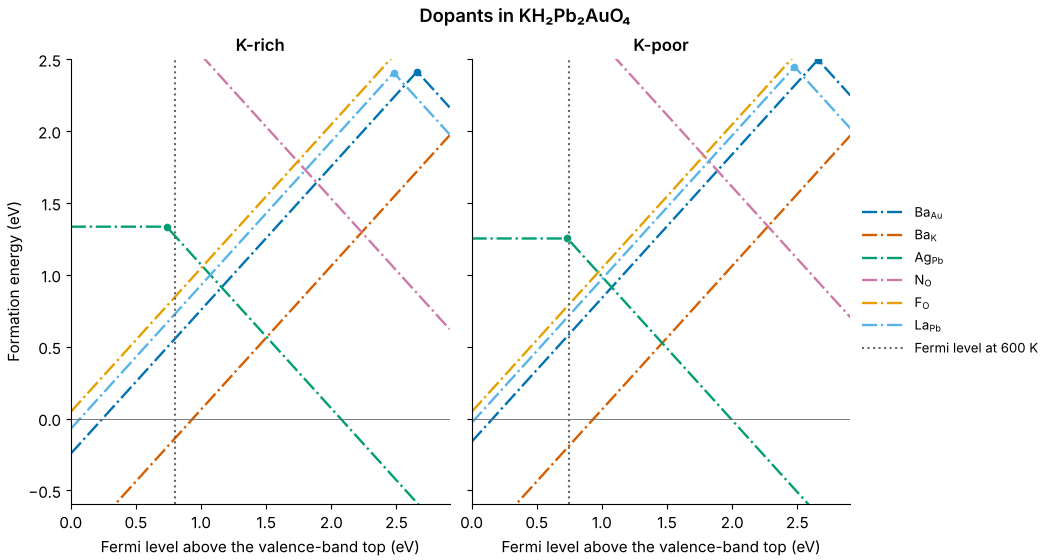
Each dopant's formation energy against the Fermi level, in the lowest of the charge states that gave an energy, under K-rich and K-poor conditions. A line's slope is the charge, and a dot is a transition level. Each dopant is as rich as its element and the binaries that were calculated allow, and its subscript is the site that it takes, or i between the sites. The dotted line is the Fermi level at which the undoped crystal is neutral at 600 K. Lines above 2.5 eV or below −0.6 eV are cut off.

| Dopant | Transition levels (eV above the valence band's top) |
|---|---|
| Ba-on-Au substitute | (+1/−1) at 2.66 ± 0.11 |
| Ba-on-K substitute | +1 throughout, of the charges tried |
| Ag-on-Pb substitute | (0/−1) at 0.74 ± 0.08 |
| N-on-O substitute | (0/−1) at 0.58 ± 0.05 |
| F-on-O substitute | +1 throughout, of the charges tried |
| La-on-Pb substitute | (+1/−1) at 2.48 ± 0.08 |

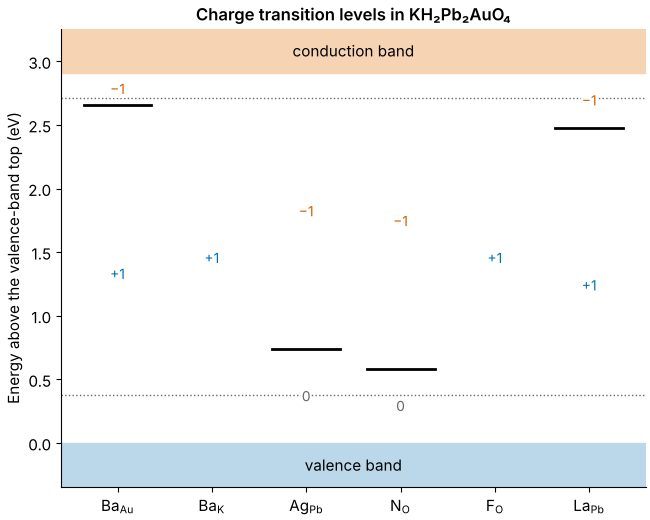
Each dopant's transition levels in the gap, as black bars, with the charge that it takes for a Fermi level between them. Only some charges were tried, so a level can be missing, most of all for a dear defect. One without a bar keeps one of those charges across the gap, and a range too narrow for a label has none. The band edges are HSE06's, and the dotted lines are those of r²SCAN+rVV10.

### What doping would give

For each dopant the neutrality of the crystal was solved again, with 1.0×10¹⁸ of its atoms per cm³ put in whether or not they would dissolve. The native defects reach equilibrium with them at 600 K, and all are then frozen and cooled to 300 K. Where native defects are cheap they take up a dopant's charge, and the carriers stay near the undoped crystal's, which has 8.7×10⁸ holes and under 1 electrons per cm³ when K-rich and 3.8×10⁹ holes and under 1 electrons per cm³ when K-poor.

| Dopant | Condition | Fermi level at 600 K (eV) | Commonest native defect (cm⁻³) | Fermi level at 300 K (eV) | Free holes (cm⁻³) | Free electrons (cm⁻³) | Self-trapped carriers (cm⁻³) | The sought free carrier, middle 68% of 150 draws from the error bars |
|---|---|---|---|---|---|---|---|---|
| Ba-on-Au substitute | K-rich | 0.91 | H-on-Au antisite, 4.3×10¹⁹ | 0.70 | 7.0×10⁷ | under 1 | under 1 | electrons, under 1 |
| Ba-on-Au substitute | K-poor | 0.89 | H-on-Au antisite, 2.0×10¹⁹ | 0.69 | 1.1×10⁸ | under 1 | under 1 | electrons, under 1 |
| Ba-on-K substitute | K-rich | 0.91 | H-on-Au antisite, 4.3×10¹⁹ | 0.70 | 7.0×10⁷ | under 1 | under 1 | electrons, under 1 |
| Ba-on-K substitute | K-poor | 0.89 | H-on-Au antisite, 2.0×10¹⁹ | 0.69 | 1.1×10⁸ | under 1 | under 1 | electrons, under 1 |
| Ag-on-Pb substitute | K-rich | 0.73 | H-on-Au antisite, 4.3×10¹⁹ | 0.73 | 2.2×10⁷ | under 1 | under 1 | holes, 1.6×10⁶ to 2.1×10⁸ |
| Ag-on-Pb substitute | K-poor | 0.68 | H-on-Au antisite, 2.0×10¹⁹ | 0.71 | 5.7×10⁷ | under 1 | under 1 | holes, 4.1×10⁶ to 6.2×10⁸ |
| N-on-O substitute | K-rich | 0.69 | H-on-Au antisite, 4.3×10¹⁹ | 0.64 | 8.2×10⁸ | under 1 | under 1 | holes, 1.0×10⁸ to 4.1×10⁹ |
| N-on-O substitute | K-poor | 0.62 | H-on-Au antisite, 2.0×10¹⁹ | 0.60 | 3.1×10⁹ | under 1 | under 1 | holes, 4.0×10⁸ to 1.3×10¹⁰ |
| F-on-O substitute | K-rich | 0.91 | H-on-Au antisite, 4.3×10¹⁹ | 0.70 | 7.0×10⁷ | under 1 | under 1 | electrons, under 1 |
| F-on-O substitute | K-poor | 0.89 | H-on-Au antisite, 2.0×10¹⁹ | 0.69 | 1.1×10⁸ | under 1 | under 1 | electrons, under 1 |
| La-on-Pb substitute | K-rich | 0.91 | H-on-Au antisite, 4.3×10¹⁹ | 0.70 | 7.0×10⁷ | under 1 | under 1 | electrons, under 1 |
| La-on-Pb substitute | K-poor | 0.89 | H-on-Au antisite, 2.0×10¹⁹ | 0.69 | 1.1×10⁸ | under 1 | under 1 | electrons, under 1 |

### Limits

Each dopant was tried on one site, from one start for each charge, or from two spin states for a second carrier on an anion or in a d shell. One that would rather sit elsewhere, or pair with a native defect, could compensate itself, and that wasn't tested. The error bars leave out the cell's size and the functional.

